# Simulated properties of PoPtO3, polymorph S1

The nominal charges in PoPtO3 are Po +2, Pt +4 and O -2. A structure search gave the polymorphs and their orderings their names. “The learned potential” is the interatomic potential of that search. PET-MAD and PET-OMat are open learned potentials, and are named wherever they're used. Our DFT code, like VASP, is a plane-wave DFT code. These logs supplement a report on the compound, whose other calculations supply the inputs that aren't derived here.

S1, an ordered state, as relaxed in r²SCAN+rVV10 with no U, in fractional coordinates:
Pnma; a 9.890, b 6.335, c 4.588, α 90.0, β 90.0, γ 90.0
Po 4c 0.705 0.750 0.420
Pt 4b 0.000 0.500 0.500
O 4c 0.398 0.750 0.848
O 8d 0.339 0.490 0.263
Po has 5 O at 2.15–2.27 Å; Pt has 4 O at 2.00 Å.
By those neighbours, the Po polyhedra share corners with one another and form sheets; the Pt polyhedra share corners with one another and form chains. All the bonds between cations and anions together form a three-dimensional network.

A calculation below may use another cell or other axes, or relax the structure again.

## Magnetism of PoPtO3, polymorph S1

The report has this polymorph's magnetic study, which fixed its Hubbard U as follows.

Our DFT code, linear response in r²SCAN+U, polymorph S1, in a first state, with U in = Pt 4.0 eV, cell repeated 2×2×1
Crystal: 80 atoms, lattice volume = 1149.842 Å³
Pt (atom 12 and its equivalents): n₀ = 8.5324, χ₀ = -0.1688 eV⁻¹, χ = -0.1012 eV⁻¹, U = 3.956 eV
Pt (atom 13 and its equivalents): n₀ = 8.5323, χ₀ = -0.1688 eV⁻¹, χ = -0.1012 eV⁻¹, U = 3.955 eV

U by element, polymorph S1. The U used comes from the state before the last search, as the mean over that element's sites, and the last column is how far it moves when recalculated in that search's lowest state
element  U used (eV)  from             change (eV)
Pt       3.96         linear response  no usable value

## Ideal strength of PoPtO3, polymorph S1

The ideal strength is the highest stress that a perfect crystal bears before it gives way. A real one fails at its flaws far sooner, but the ideal strength sets the limit, and shows which bonds go first and whether shear or tension is the easier way to fail.

The settings and the unstrained structure are those of the elastic constants: VASP with plane waves up to 600 eV and r²SCAN+rVV10, in a cell of 20 atoms with a 6×4×3 k-mesh. There is no spin polarisation or spin–orbit coupling. A load is applied in steps, each to the last one's relaxed cell. One strain is imposed, and the other five and the atoms relax until those stresses match the unstrained cell's, to forces under 10 meV/Å, or 20 after eight points. A relaxation starts from a guess in the open learned potential PET-MAD, where that stays near the start. That guess could break a bond too soon, so where the stress falls by over 3% straight after its highest, the step is done again without it. A load ends once its stress has fallen by about 2% from its highest, or after twelve steps, or at a step that doesn't settle. So only the first peak is found, which may be a slip or a change of structure rather than a fracture. The first pull is across the most widely spaced planes. The shear slides the most widely spaced planes along their shortest repeat, in one sense only. The cell keeps whatever symmetry the load leaves it, so a weaker way of failing that breaks that symmetry, or needs a larger cell, would be missed. The numbers of k-points and of points in the Fourier grids stay as they were, so along a stretch the k-mesh gets finer and the grids coarser.

For each point the listings have VASP's last cycle, its energy in eV and its stress, and then the largest force. The stress is in kbar, in the order xx, yy, zz, xy, yz, zx, and is positive in compression. In the tables it is multiplied by −0.1 and resolved on the load. It is the true stress, and the strain is the engineering one. Normal stresses first have the finite basis's offset taken off, which is 0.440 GPa, with tension positive, times the unstrained volume over the cell's own. The unstrained cell keeps a stress of 0.028 0.011 0.022 0.000 0.000 0.000 GPa, with tension positive and in the order xx, yy, zz, yz, xz, xy. Indices are the conventional cell's, and Cartesian directions refer to the frame that has x along a, y along b and z along c. The unstrained cell's last point was:

```
DAV:   5    -0.525782590768E+03    0.15811E-07   -0.32390E-08  3456   0.177E-03
   1 F= -.52578259E+03 E0= -.52578259E+03  d E =-.122439E-67
  in kB      -4.67446    -4.51042    -4.61167     0.00000    -0.00000     0.00000
```

Gaps are followed on the k-mesh alone, whose points are in the calculated cell's reciprocal vectors, so the true one may be smaller.

The levels, in eV, are:

```
on the mesh  k = 0.0000 0.0000 0.0000  highest filled 5.1566  lowest empty 6.5329
on the mesh  k = 0.1667 0.0000 0.3333  highest filled 4.6711  lowest empty 6.4760
```

The gap is 6.4760 − 5.1566 = 1.3194 eV.

### The pull along [1 0 0]

In Cartesian axes the pull is along (1.00, 0.00, 0.00). Each step adds a strain of 3% to the last cell.

Step 1:

```
point 1
DAV:   9    -0.525753439828E+03   -0.90492E-06   -0.98914E-07  4552   0.104E-02
   1 F= -.52575344E+03 E0= -.52575344E+03  d E =-.341418E-84
  in kB     -25.47240    -3.09957    -8.63502     0.00000     0.00000    -0.00000
  largest force 61.3 meV/Å
point 2
DAV:  10    -0.525768506135E+03   -0.29279E-06   -0.91441E-07  4456   0.123E-02
   1 F= -.52576851E+03 E0= -.52576851E+03  d E =-.343988E-66
  in kB     -17.30969    -5.28229    -8.24978     0.00000     0.00000    -0.00000
  largest force 31.7 meV/Å
point 3
DAV:  11    -0.525775528633E+03   -0.18401E-07   -0.12543E-06  4048   0.132E-02
   1 F= -.52577553E+03 E0= -.52577553E+03  d E =-.487388E-67
  in kB      -6.75725    -5.33560    -5.78461     0.00000    -0.00000     0.00000
  largest force 37.7 meV/Å
point 4
DAV:  11    -0.525776854678E+03   -0.49076E-07   -0.59144E-07  3896   0.114E-02
   1 F= -.52577685E+03 E0= -.52577685E+03  d E =-.398696E-62
  in kB      -1.05528    -4.69525    -4.44989     0.00000     0.00000     0.00000
  largest force 17.2 meV/Å
point 5
DAV:   8    -0.525777049289E+03   -0.24016E-06   -0.32303E-06  4992   0.189E-02
   1 F= -.52577705E+03 E0= -.52577705E+03  d E =-.382794E-59
  in kB      -1.59923    -4.68227    -4.35626     0.00000    -0.00000    -0.00000
  largest force 5.6 meV/Å
```

The last point's cell, positions and forces are:

```
  volume of cell :      281.72
      direct lattice vectors                 reciprocal lattice vectors
     0.000000000  0.000000000  4.252268752     0.000000000 -0.000000000  0.235168579
     0.000000000  6.503045132  0.000000000     0.000000000  0.153774113 -0.000000000
   -10.187939600  0.000000000  0.000000000    -0.098155274  0.000000000  0.000000000

 POSITION                                       TOTAL-FORCE (eV/Angst)
 -----------------------------------------------------------------------------------
     -6.09577      0.00000      1.51123         0.002195     -0.000000      0.000859
     -1.00180      0.00000      0.61491         0.002195     -0.000000     -0.000859
     -4.09166      3.25152      2.74104        -0.002195     -0.000000     -0.000859
     -9.18563      3.25152      3.63736        -0.002195     -0.000000      0.000859
     -6.76379      4.67478      3.20394        -0.002322     -0.002921      0.004216
     -1.66982      1.82827      3.17447        -0.002322      0.002921     -0.004216
     -3.42364      1.42326      1.04833         0.002322     -0.002921     -0.004216
     -8.51761      5.07979      1.07780         0.002322      0.002921      0.004216
     -3.42364      5.07979      1.04833         0.002322      0.002921     -0.004216
     -8.51761      1.42326      1.07780         0.002322     -0.002921      0.004216
     -6.76379      1.82827      3.20394        -0.002322      0.002921      0.004216
     -1.66982      4.67478      3.17447        -0.002322     -0.002921     -0.004216
    -10.18768      4.87728      0.00000        -0.000000     -0.000000     -0.000000
     -5.09372      1.62576      2.12613         0.000000     -0.000000      0.000000
    -10.18768      1.62576      0.00000        -0.000000     -0.000000      0.000000
     -5.09372      4.87728      2.12613         0.000000     -0.000000      0.000000
     -2.91466      0.00000      3.79071        -0.002741     -0.000000      0.003393
     -7.27277      3.25152      0.46156         0.002741     -0.000000     -0.003393
     -8.00863      0.00000      2.58770        -0.002741     -0.000000     -0.003393
     -2.17880      3.25152      1.66457         0.002741     -0.000000      0.003393
 -----------------------------------------------------------------------------------
    total drift:                                0.000241      0.000000      0.000000
```

The levels, in eV, are:

```
on the mesh  k = 0.0000 0.0000 0.0000  highest filled 5.1828  lowest empty 6.9533
on the mesh  k = 0.1667 0.0000 0.3333  highest filled 4.8461  lowest empty 6.6856
```

The gap is 6.6856 − 5.1828 = 1.5028 eV.

The table follows the longest of each kind of bond that the unstrained crystal has, which are the contacts within 1.2 times an atom's nearest distance and under 1 Å longer than the sum of the covalent radii, or else under 1.1 times that sum, counting only a cation's distances to anions. Together, the steps are:

| strain (%) | stress (GPa) | energy (meV/atom) | volume (Å³/atom) | space group | gap on the mesh (eV) | longest Po–O (Å) | longest Pt–O (Å) |
| --- | --- | --- | --- | --- | --- | --- | --- |
| 0.00 | 0.028 | 0.00 | 14.377 | Pnma | 1.319 | 2.269 | 2.002 |
| 3.00 | -0.289 | 0.28 | 14.086 | Pnma | 1.503 | 2.296 | 2.006 |

In the relaxed steps the other five stresses stay within 0.035 GPa of the unstrained cell's. The first step's rise in stress over its strain is -10.6 GPa, where the elastic tensor, calculated separately, gives 35.7 for a very small one. The work of a step is the mean of stress times volume at its two ends, times its logarithmic strain, summed over the components. Up to step 1 that comes to -0.3 meV per atom, against a rise in energy of 0.3.

The crystal gave way or kept moving within the first step, so these steps don't measure its strength along this load.

### The pull along [0 0 1]

In Cartesian axes the pull is along (0.00, 0.00, 1.00). Each step adds a strain of 3% to the last cell. At step 9 the stress fell when the relaxation started from the guess, so that run is set aside, and from that step on the listings are of runs without one.

Step 1:

```
point 1
DAV:   9    -0.525766519986E+03   -0.47760E-06   -0.93870E-07  4352   0.101E-02
   1 F= -.52576652E+03 E0= -.52576652E+03  d E =-.944895-102
  in kB      -6.97364    -3.32258   -11.46644     0.00000     0.00000     0.00000
  largest force 32.5 meV/Å
point 2
DAV:   8    -0.525767607304E+03    0.45635E-06   -0.26254E-06  5096   0.216E-02
   1 F= -.52576761E+03 E0= -.52576761E+03  d E =-.656445E-94
  in kB      -4.79900    -4.94921   -11.20024     0.00000    -0.00000    -0.00000
  largest force 2.6 meV/Å
```

The last point's cell, positions and forces are:

```
  volume of cell :      289.53
      direct lattice vectors                 reciprocal lattice vectors
     0.000000000  0.000000000  4.730185700     0.000000000 -0.000000000  0.211408191
     0.000000000  6.267579403  0.000000000     0.000000000  0.159551230 -0.000000000
    -9.766140559  0.000000000  0.000000000    -0.102394594  0.000000000  0.000000000

 POSITION                                       TOTAL-FORCE (eV/Angst)
 -----------------------------------------------------------------------------------
     -5.88241      0.00000      1.62590        -0.001183      0.000000     -0.000469
     -0.99934      0.00000      0.73919        -0.001183      0.000000      0.000469
     -3.88324      3.13379      3.10429         0.001183      0.000000      0.000469
     -8.76631      3.13379      3.99099         0.001183      0.000000     -0.000469
     -6.46730      4.68679      3.59303         0.002519     -0.000693     -0.000226
     -1.58423      1.58079      3.50225         0.002519      0.000693      0.000226
     -3.29835      1.55300      1.13716        -0.002519     -0.000693      0.000226
     -8.18142      4.71458      1.22794        -0.002519      0.000693     -0.000226
     -3.29835      4.71458      1.13716        -0.002519      0.000693      0.000226
     -8.18142      1.55300      1.22794        -0.002519     -0.000693     -0.000226
     -6.46730      1.58079      3.59303         0.002519      0.000693     -0.000226
     -1.58423      4.68679      3.50225         0.002519     -0.000693      0.000226
     -9.76590      4.70068      0.00000         0.000000      0.000000     -0.000000
     -4.88283      1.56689      2.36509         0.000000     -0.000000     -0.000000
     -9.76590      1.56689      0.00000         0.000000     -0.000000     -0.000000
     -4.88283      4.70068      2.36509         0.000000      0.000000     -0.000000
     -2.90936      0.00000      4.41375        -0.000701      0.000000      0.000839
     -6.85629      3.13379      0.31644         0.000701      0.000000     -0.000839
     -7.79243      0.00000      2.68153        -0.000701      0.000000     -0.000839
     -1.97322      3.13379      2.04866         0.000701      0.000000      0.000839
 -----------------------------------------------------------------------------------
    total drift:                                0.000004      0.000000     -0.000000
```

The levels, in eV, are:

```
on the mesh  k = 0.0000 0.0000 0.0000  highest filled 5.0030  lowest empty 6.3933
on the mesh  k = 0.1667 0.0000 0.3333  highest filled 4.6807  lowest empty 6.3910
```

The gap is 6.3910 − 5.0030 = 1.3880 eV.

Step 2:

```
point 1
DAV:   8    -0.525700471045E+03    0.85252E-06   -0.89583E-06  7632   0.192E-02
   1 F= -.52570047E+03 E0= -.52570047E+03  d E =-.234883-116
  in kB      -5.82782    -3.60486   -24.81302     0.00000    -0.00000    -0.00000
  largest force 34.7 meV/Å
point 2
DAV:   9    -0.525700947052E+03   -0.54657E-07   -0.11122E-06  3736   0.120E-02
   1 F= -.52570095E+03 E0= -.52570095E+03  d E =-.130059E-98
  in kB      -4.46061    -4.43515   -23.53605     0.00000    -0.00000     0.00000
  largest force 3.2 meV/Å
```

The last point's cell, positions and forces are:

```
  volume of cell :      292.30
      direct lattice vectors                 reciprocal lattice vectors
     0.000000000  0.000000000  4.872091300     0.000000000 -0.000000000  0.205250669
     0.000000000  6.205136610  0.000000000     0.000000000  0.161156807 -0.000000000
    -9.668601155  0.000000000  0.000000000    -0.103427578  0.000000000  0.000000000

 POSITION                                       TOTAL-FORCE (eV/Angst)
 -----------------------------------------------------------------------------------
     -5.82877      0.00000      1.66173         0.000665      0.000000      0.000129
     -0.99447      0.00000      0.77432         0.000665      0.000000     -0.000129
     -3.83935      3.10257      3.21036        -0.000665      0.000000     -0.000129
     -8.67365      3.10257      4.09777        -0.000665      0.000000      0.000129
     -6.41658      4.67107      3.67070        -0.002439     -0.001257      0.000009
     -1.58228      1.53407      3.63744        -0.002439      0.001257     -0.000009
     -3.25154      1.56850      1.20139         0.002439     -0.001257     -0.000009
     -8.08584      4.63664      1.23465         0.002439      0.001257      0.000009
     -3.25154      4.63664      1.20139         0.002439      0.001257     -0.000009
     -8.08584      1.56850      1.23465         0.002439     -0.001257      0.000009
     -6.41658      1.53407      3.67070        -0.002439      0.001257      0.000009
     -1.58228      4.67107      3.63744        -0.002439     -0.001257     -0.000009
     -9.66836      4.65385      0.00000        -0.000000      0.000000      0.000000
     -4.83406      1.55128      2.43605        -0.000000      0.000000      0.000000
     -9.66836      1.55128      0.00000        -0.000000      0.000000      0.000000
     -4.83406      4.65385      2.43605        -0.000000      0.000000     -0.000000
     -2.90458      0.00000      4.60815         0.002990      0.000000      0.001135
     -6.76354      3.10257      0.26395        -0.002990      0.000000     -0.001135
     -7.73888      0.00000      2.69999         0.002990      0.000000     -0.001135
     -1.92924      3.10257      2.17210        -0.002990      0.000000      0.001135
 -----------------------------------------------------------------------------------
    total drift:                               -0.000007      0.000000     -0.000000
```

The levels, in eV, are:

```
on the mesh  k = 0.0000 0.0000 0.0000  highest filled 4.8104  lowest empty 6.2831
```

The gap is 6.2831 − 4.8104 = 1.4727 eV.

Step 3:

```
point 1
DAV:   8    -0.525551823965E+03    0.12569E-06   -0.91965E-06  7872   0.181E-02
   1 F= -.52555182E+03 E0= -.52555182E+03  d E =-.977175E-57
  in kB      -5.13180    -3.34247   -42.30019     0.00000     0.00000     0.00000
  largest force 35.9 meV/Å
point 2
DAV:  10    -0.525553735505E+03   -0.58390E-06   -0.11864E-06  3880   0.133E-02
   1 F= -.52555374E+03 E0= -.52555374E+03  d E =-.674091E-46
  in kB      -4.36083    -4.53140   -39.68405     0.00000     0.00000     0.00000
  largest force 7.1 meV/Å
point 3
DAV:   8    -0.525553672315E+03    0.78692E-06   -0.24656E-06  4440   0.202E-02
   1 F= -.52555367E+03 E0= -.52555367E+03  d E =-.516263E-33
  in kB      -4.19761    -4.12080   -38.99272     0.00000     0.00000    -0.00000
  largest force 5.4 meV/Å
```

The last point's cell, positions and forces are:

```
  volume of cell :      296.76
      direct lattice vectors                 reciprocal lattice vectors
     0.000000000  0.000000000  5.018254000     0.000000000 -0.000000000  0.199272496
     0.000000000  6.145683021  0.000000000     0.000000000  0.162715844 -0.000000000
    -9.622474939  0.000000000  0.000000000    -0.103923368  0.000000000  0.000000000

 POSITION                                       TOTAL-FORCE (eV/Angst)
 -----------------------------------------------------------------------------------
     -5.79896      0.00000      1.69914        -0.000100     -0.000000     -0.000532
     -0.98772      0.00000      0.80999        -0.000100     -0.000000      0.000532
     -3.82352      3.07284      3.31911         0.000100     -0.000000      0.000532
     -8.63475      3.07284      4.20827         0.000100     -0.000000     -0.000532
     -6.40910      4.63942      3.72840         0.000391     -0.000827      0.002384
     -1.59787      1.50626      3.79899         0.000391      0.000827     -0.002384
     -3.21337      1.56658      1.28986        -0.000391     -0.000827     -0.002384
     -8.02461      4.57910      1.21927        -0.000391      0.000827      0.002384
     -3.21337      4.57910      1.28986        -0.000391      0.000827     -0.002384
     -8.02461      1.56658      1.21927        -0.000391     -0.000827      0.002384
     -6.40910      1.50626      3.72840         0.000391      0.000827      0.002384
     -1.59787      4.63942      3.79899         0.000391     -0.000827     -0.002384
      0.00000      4.60926      0.00000        -0.000000     -0.000000      0.000000
     -4.81124      1.53642      2.50913         0.000000     -0.000000      0.000000
      0.00000      1.53642      0.00000         0.000000     -0.000000     -0.000000
     -4.81124      4.60926      2.50913         0.000000     -0.000000     -0.000000
     -2.90350      0.00000      4.82161        -0.004994     -0.000000     -0.002157
     -6.71897      3.07284      0.19665         0.004994     -0.000000      0.002157
     -7.71474      0.00000      2.70577        -0.004994     -0.000000      0.002157
     -1.90773      3.07284      2.31248         0.004994     -0.000000     -0.002157
 -----------------------------------------------------------------------------------
    total drift:                               -0.000489     -0.000000      0.000000
```

The levels, in eV, are:

```
on the mesh  k = 0.0000 0.0000 0.0000  highest filled 4.8599  lowest empty 6.1717
on the mesh  k = 0.1667 0.0000 0.3333  highest filled 4.8036  lowest empty 6.1543
```

The gap is 6.1543 − 4.8599 = 1.2944 eV.

Step 4:

```
point 1
DAV:   8    -0.525310481457E+03    0.47165E-06   -0.79055E-06  7832   0.184E-02
   1 F= -.52531048E+03 E0= -.52531048E+03  d E =-.711041E-90
  in kB      -6.44227    -0.40174   -57.61474     0.00000     0.00000    -0.00000
  largest force 48.7 meV/Å
point 2
DAV:  10    -0.525313647689E+03   -0.25811E-06   -0.57922E-07  4020   0.946E-03
   1 F= -.52531365E+03 E0= -.52531365E+03  d E =-.257106E-91
  in kB      -2.69766    -6.67370   -56.14498     0.00000     0.00000    -0.00000
  largest force 10.3 meV/Å
point 3
DAV:   8    -0.525314396527E+03   -0.73512E-06   -0.48039E-06  5904   0.149E-02
   1 F= -.52531440E+03 E0= -.52531440E+03  d E =-.166908E-69
  in kB      -4.44151    -4.28568   -54.71590     0.00000    -0.00000    -0.00000
  largest force 5.8 meV/Å
```

The last point's cell, positions and forces are:

```
  volume of cell :      302.53
      direct lattice vectors                 reciprocal lattice vectors
     0.000000000  0.000000000  5.168801600     0.000000000 -0.000000000  0.193468443
     0.000000000  6.089979539  0.000000000     0.000000000  0.164204164 -0.000000000
    -9.610846919  0.000000000  0.000000000    -0.104049103  0.000000000  0.000000000

 POSITION                                       TOTAL-FORCE (eV/Angst)
 -----------------------------------------------------------------------------------
     -5.78387      0.00000      1.73830         0.001293      0.000000     -0.004689
     -0.97845      0.00000      0.84610         0.001293      0.000000      0.004689
     -3.82650      3.04499      3.43050        -0.001293      0.000000      0.004689
     -8.63192      3.04499      4.32270        -0.001293      0.000000     -0.004689
     -6.42809      4.60039      3.77480        -0.002051     -0.004362      0.003228
     -1.62267      1.48959      3.97840        -0.002051      0.004362     -0.003228
     -3.18227      1.55540      1.39400         0.002051     -0.004362     -0.003228
     -7.98770      4.53458      1.19040         0.002051      0.004362      0.003228
     -3.18227      4.53458      1.39400         0.002051      0.004362     -0.003228
     -7.98770      1.55540      1.19040         0.002051     -0.004362      0.003228
     -6.42809      1.48959      3.77480        -0.002051      0.004362      0.003228
     -1.62267      4.60039      3.97840        -0.002051     -0.004362     -0.003228
     -9.61061      4.56748      0.00000         0.000000     -0.000000      0.000000
     -4.80518      1.52249      2.58440         0.000000      0.000000      0.000000
     -9.61061      1.52249      0.00000         0.000000     -0.000000      0.000000
     -4.80518      4.56748      2.58440         0.000000     -0.000000      0.000000
     -2.90450      0.00000      5.05312         0.000294      0.000000     -0.002756
     -6.70586      3.04499      0.11568        -0.000294      0.000000      0.002756
     -7.70993      0.00000      2.70008         0.000294      0.000000      0.002756
     -1.90044      3.04499      2.46872        -0.000294      0.000000     -0.002756
 -----------------------------------------------------------------------------------
    total drift:                               -0.000005      0.000000      0.000000
```

The levels, in eV, are:

```
on the mesh  k = 0.0000 0.0000 0.0000  highest filled 4.8801  lowest empty 6.0622
on the mesh  k = 0.1667 0.0000 0.3333  highest filled 4.8212  lowest empty 6.0007
```

The gap is 6.0007 − 4.8801 = 1.1206 eV.

Step 5:

```
point 1
DAV:   9    -0.524915523945E+03   -0.98531E-06   -0.10139E-06  4272   0.864E-03
   1 F= -.52491552E+03 E0= -.52491552E+03  d E =-.250343E-18
  in kB     -15.36106    19.40059   -62.29132     0.00000     0.00000     0.00000
  largest force 123.1 meV/Å
point 2
DAV:  12    -0.524981581982E+03    0.15512E-06   -0.36628E-07  4008   0.772E-03
   1 F= -.52498158E+03 E0= -.52498158E+03  d E =-.958324E-27
  in kB      -6.04259     1.72309   -65.86435     0.00000     0.00000    -0.00000
  largest force 51.0 meV/Å
point 3
DAV:   9    -0.524990605136E+03   -0.58797E-07   -0.23740E-06  5232   0.195E-02
   1 F= -.52499061E+03 E0= -.52499061E+03  d E =-.164287E-14
  in kB      -4.59131    -3.89649   -67.86341     0.00000    -0.00000     0.00000
  largest force 19.8 meV/Å
point 4
DAV:   8    -0.524990642150E+03   -0.95345E-06   -0.81271E-07  3832   0.132E-02
   1 F= -.52499064E+03 E0= -.52499064E+03  d E =-.560696E-12
  in kB      -4.23138    -4.22472   -67.71266     0.00000     0.00000     0.00000
  largest force 3.3 meV/Å
```

The last point's cell, positions and forces are:

```
  volume of cell :      309.70
      direct lattice vectors                 reciprocal lattice vectors
     0.000000000  0.000000000  5.323865600     0.000000000 -0.000000000  0.187833442
     0.000000000  6.040262823  0.000000000     0.000000000  0.165555710 -0.000000000
    -9.630786123  0.000000000  0.000000000    -0.103833684  0.000000000  0.000000000

 POSITION                                       TOTAL-FORCE (eV/Angst)
 -----------------------------------------------------------------------------------
     -5.77837      0.00000      1.77494        -0.001343     -0.000000     -0.001834
     -0.96297      0.00000      0.88699        -0.001343     -0.000000      0.001834
     -3.85194      3.02013      3.54893         0.001343     -0.000000      0.001834
     -8.66733      3.02013      4.43687         0.001343     -0.000000     -0.001834
     -6.47585      4.55672      3.80439        -0.002426     -0.000547      0.002192
     -1.66046      1.48354      4.18141        -0.002426      0.000547     -0.002192
     -3.15446      1.53659      1.51948         0.002426     -0.000547     -0.002192
     -7.96985      4.50367      1.14246         0.002426      0.000547      0.002192
     -3.15446      4.50367      1.51948         0.002426      0.000547     -0.002192
     -7.96985      1.53659      1.14246         0.002426     -0.000547      0.002192
     -6.47585      1.48354      3.80439        -0.002426      0.000547      0.002192
     -1.66046      4.55672      4.18141        -0.002426     -0.000547     -0.002192
     -9.63055      4.53020      0.00000         0.000000     -0.000000      0.000000
     -4.81515      1.51007      2.66193         0.000000     -0.000000      0.000000
     -9.63055      1.51007      0.00000         0.000000     -0.000000      0.000000
     -4.81515      4.53020      2.66193         0.000000     -0.000000      0.000000
     -2.90610      0.00000      5.31141        -0.002446     -0.000000     -0.000733
     -6.72420      3.02013      0.01245         0.002446     -0.000000      0.000733
     -7.72149      0.00000      2.67438        -0.002446     -0.000000      0.000733
     -1.90881      3.02013      2.64948         0.002446     -0.000000     -0.000733
 -----------------------------------------------------------------------------------
    total drift:                                0.000007      0.000000     -0.000000
```

The levels, in eV, are:

```
on the mesh  k = 0.0000 0.0000 0.0000  highest filled 4.8601  lowest empty 5.7449
```

The gap is 5.7449 − 4.8601 = 0.8848 eV.

Step 6:

```
point 1
DAV:  10    -0.524465325115E+03   -0.32947E-06   -0.56954E-07  4136   0.949E-03
   1 F= -.52446533E+03 E0= -.52446533E+03  d E =-.226420E-07
  in kB     -17.89331    28.12081   -64.84440     0.00000    -0.00000    -0.00000
  largest force 112.6 meV/Å
point 2
DAV:  11    -0.524565196376E+03   -0.24089E-06   -0.78814E-07  4120   0.111E-02
   1 F= -.52456520E+03 E0= -.52456520E+03  d E =-.139304E-19
  in kB      -9.29776     8.31117   -69.58680     0.00000    -0.00000     0.00000
  largest force 80.7 meV/Å
point 3
DAV:  13    -0.524597948744E+03   -0.64807E-06   -0.29165E-07  3760   0.541E-03
   1 F= -.52459795E+03 E0= -.52459795E+03  d E =-.585624E-21
  in kB      -4.25970    -2.58711   -74.65415     0.00000     0.00000    -0.00000
  largest force 32.9 meV/Å
point 4
DAV:  12    -0.524599251151E+03    0.10248E-06   -0.19090E-07  3464   0.510E-03
   1 F= -.52459925E+03 E0= -.52459925E+03  d E =-.680719E-19
  in kB      -4.15366    -4.16292   -74.69604     0.00000     0.00000    -0.00000
  largest force 6.4 meV/Å
```

The last point's cell, positions and forces are:

```
  volume of cell :      318.25
      direct lattice vectors                 reciprocal lattice vectors
     0.000000000  0.000000000  5.483581600     0.000000000 -0.000000000  0.182362564
     0.000000000  5.999806525  0.000000000     0.000000000  0.166672041 -0.000000000
    -9.673066836  0.000000000  0.000000000    -0.103379829  0.000000000  0.000000000

 POSITION                                       TOTAL-FORCE (eV/Angst)
 -----------------------------------------------------------------------------------
     -5.77364      0.00000      1.80512        -0.000153     -0.000000      0.001634
     -0.93711      0.00000      0.93667        -0.000153     -0.000000     -0.001634
     -3.89943      2.99990      3.67846         0.000153     -0.000000     -0.001634
     -8.73596      2.99990      4.54691         0.000153     -0.000000      0.001634
     -6.54900      4.51506      3.80964        -0.000312     -0.004713      0.003930
     -1.71246      1.48475      4.41573        -0.000312      0.004713     -0.003930
     -3.12407      1.51516      1.67394         0.000312     -0.004713     -0.003930
     -7.96060      4.48465      1.06785         0.000312      0.004713      0.003930
     -3.12407      4.48465      1.67394         0.000312      0.004713     -0.003930
     -7.96060      1.51516      1.06785         0.000312     -0.004713      0.003930
     -6.54900      1.48475      3.80964        -0.000312      0.004713      0.003930
     -1.71246      4.51506      4.41573        -0.000312     -0.004713     -0.003930
      0.00000      4.49985      0.00000         0.000000      0.000000      0.000000
     -4.83653      1.49995      2.74179         0.000000     -0.000000      0.000000
      0.00000      1.49995      0.00000         0.000000     -0.000000      0.000000
     -4.83653      4.49985      2.74179        -0.000000      0.000000      0.000000
     -2.90710      0.00000      0.12664        -0.004786     -0.000000      0.004285
     -6.76597      2.99990      5.35694         0.004786     -0.000000     -0.004285
     -7.74363      0.00000      2.61515        -0.004786     -0.000000     -0.004285
     -1.92944      2.99990      2.86843         0.004786     -0.000000      0.004285
 -----------------------------------------------------------------------------------
    total drift:                               -0.000004      0.000000      0.000000
```

The levels, in eV, are:

```
on the mesh  k = 0.0000 0.0000 0.0000  highest filled 4.7898  lowest empty 5.3933
```

The gap is 5.3933 − 4.7898 = 0.6035 eV.

Step 7:

```
point 1
DAV:   9    -0.524100122466E+03   -0.99470E-06   -0.11663E-06  4548   0.939E-03
   1 F= -.52410012E+03 E0= -.52410012E+03  d E =-.326897E-05
  in kB     -11.35887    18.96328   -70.26998     0.00000    -0.00000    -0.00000
  largest force 55.1 meV/Å
point 2
DAV:  10    -0.524154377598E+03    0.78420E-06   -0.12244E-06  4608   0.193E-02
   1 F= -.52415438E+03 E0= -.52415438E+03  d E =-.158638E-14
  in kB      -4.93114    -0.77963   -75.68794     0.00000     0.00000     0.00000
  largest force 55.8 meV/Å
point 3
DAV:   9    -0.524158433254E+03    0.76511E-06   -0.14872E-06  4456   0.160E-02
   1 F= -.52415843E+03 E0= -.52415843E+03  d E =-.663053E-15
  in kB      -3.93658    -3.52412   -77.67924     0.00000     0.00000     0.00000
  largest force 12.0 meV/Å
point 4
DAV:   8    -0.524158900002E+03   -0.88102E-06   -0.78558E-07  3768   0.963E-03
   1 F= -.52415890E+03 E0= -.52415890E+03  d E =-.234970E-15
  in kB      -4.06596    -4.01374   -77.63789     0.00000    -0.00000     0.00000
  largest force 4.5 meV/Å
```

The last point's cell, positions and forces are:

```
  volume of cell :      327.26
      direct lattice vectors                 reciprocal lattice vectors
     0.000000000  0.000000000  5.648089000     0.000000000 -0.000000000  0.177051034
     0.000000000  5.967733634  0.000000000     0.000000000  0.167567801 -0.000000000
    -9.709309860  0.000000000  0.000000000    -0.102993932  0.000000000  0.000000000

 POSITION                                       TOTAL-FORCE (eV/Angst)
 -----------------------------------------------------------------------------------
     -5.75433      0.00000      1.82839        -0.000072      0.000000      0.001809
     -0.89968      0.00000      0.99565        -0.000072      0.000000     -0.001809
     -3.95449      2.98387      3.81970         0.000072      0.000000     -0.001809
     -8.80915      2.98387      4.65243         0.000072      0.000000      0.001809
     -6.62428      4.47715      3.79831         0.000266     -0.002298      0.001508
     -1.76963      1.49058      4.67382         0.000266      0.002298     -0.001508
     -3.08454      1.49329      1.84978        -0.000266     -0.002298     -0.001508
     -7.93920      4.47445      0.97427        -0.000266      0.002298      0.001508
     -3.08454      4.47445      1.84978        -0.000266      0.002298     -0.001508
     -7.93920      1.49329      0.97427        -0.000266     -0.002298      0.001508
     -6.62428      1.49058      3.79831         0.000266      0.002298      0.001508
     -1.76963      4.47715      4.67382         0.000266     -0.002298     -0.001508
     -9.70907      4.47580      0.00000        -0.000000      0.000000      0.000000
     -4.85441      1.49193      2.82404        -0.000000      0.000000     -0.000000
     -9.70907      1.49193      0.00000        -0.000000      0.000000      0.000000
     -4.85441      4.47580      2.82404        -0.000000      0.000000      0.000000
     -2.90190      0.00000      0.29413        -0.000377      0.000000      0.004458
     -6.80692      2.98387      5.35396         0.000377      0.000000     -0.004458
     -7.75656      0.00000      2.52992        -0.000377      0.000000     -0.004458
     -1.95227      2.98387      3.11817         0.000377      0.000000      0.004458
 -----------------------------------------------------------------------------------
    total drift:                                0.000005     -0.000000      0.000000
```

The levels, in eV, are:

```
on the mesh  k = 0.0000 0.0000 0.0000  highest filled 4.6833  lowest empty 5.0723
```

The gap is 5.0723 − 4.6833 = 0.3890 eV.

Step 8:

```
point 1
DAV:  10    -0.523679149193E+03   -0.39673E-06   -0.71975E-07  4288   0.822E-03
   1 F= -.52367915E+03 E0= -.52367911E+03  d E =-.692103E-04
  in kB      -5.96146     7.59132   -80.43196     0.00000    -0.00000    -0.00000
  largest force 80.8 meV/Å
point 2
DAV:  16    -0.523699539124E+03   -0.80020E-06   -0.85512E-08  3472   0.350E-03
   1 F= -.52369954E+03 E0= -.52369954E+03  d E =-.126245E-11
  in kB      -2.01517    -8.54919   -81.23073     0.00000     0.00000     0.00000
  largest force 70.8 meV/Å
point 3
DAV:  11    -0.523702591433E+03   -0.56039E-06   -0.27689E-07  3864   0.545E-03
   1 F= -.52370259E+03 E0= -.52370259E+03  d E =-.249667E-10
  in kB      -4.26166    -4.37449   -81.76453     0.00000    -0.00000    -0.00000
  largest force 13.2 meV/Å
point 4
DAV:   7    -0.523702987566E+03   -0.62372E-06   -0.46209E-06  6324   0.140E-02
   1 F= -.52370299E+03 E0= -.52370299E+03  d E =-.194843E-10
  in kB      -4.06954    -3.73907   -81.15761     0.00000    -0.00000     0.00000
  largest force 4.5 meV/Å
```

The last point's cell, positions and forces are:

```
  volume of cell :      335.78
      direct lattice vectors                 reciprocal lattice vectors
     0.000000000  0.000000000  5.817531700     0.000000000 -0.000000000  0.171894207
     0.000000000  5.952901744  0.000000000     0.000000000  0.167985302 -0.000000000
    -9.696014799  0.000000000  0.000000000    -0.103135156  0.000000000  0.000000000

 POSITION                                       TOTAL-FORCE (eV/Angst)
 -----------------------------------------------------------------------------------
     -5.71956      0.00000      1.88049        -0.002384     -0.000000      0.003184
     -0.87155      0.00000      1.02827        -0.002384     -0.000000     -0.003184
     -3.97597      2.97645      3.93704         0.002384     -0.000000     -0.003184
     -8.82398      2.97645      4.78926         0.002384     -0.000000      0.003184
     -6.64455      4.45907      3.84137         0.000636     -0.000513     -0.000306
     -1.79654      1.49383      4.88492         0.000636      0.000513      0.000306
     -3.05098      1.48262      1.97616        -0.000636     -0.000513      0.000306
     -7.89899      4.47028      0.93261        -0.000636      0.000513     -0.000306
     -3.05098      4.47028      1.97616        -0.000636      0.000513      0.000306
     -7.89899      1.48262      0.93261        -0.000636     -0.000513     -0.000306
     -6.64455      1.49383      3.84137         0.000636      0.000513     -0.000306
     -1.79654      4.45907      4.88492         0.000636     -0.000513      0.000306
     -9.69577      4.46468      0.00000        -0.000000     -0.000000      0.000000
     -4.84776      1.48823      2.90877         0.000000     -0.000000      0.000000
     -9.69577      1.48823      0.00000         0.000000     -0.000000      0.000000
     -4.84776      4.46468      2.90877        -0.000000     -0.000000      0.000000
     -2.89576      0.00000      0.43775         0.004494     -0.000000      0.000480
     -6.79977      2.97645      5.37978        -0.004494     -0.000000     -0.000480
     -7.74377      0.00000      2.47101         0.004494     -0.000000     -0.000480
     -1.95176      2.97645      3.34652        -0.004494     -0.000000      0.000480
 -----------------------------------------------------------------------------------
    total drift:                                0.000006      0.000000      0.000000
```

The levels, in eV, are:

```
on the mesh  k = 0.0000 0.0000 0.0000  highest filled 4.5314  lowest empty 4.7788
```

The gap is 4.7788 − 4.5314 = 0.2474 eV.

Step 9:

```
point 1
DAV:  11    -0.523090916250E+03    0.64416E-06   -0.47239E-07  4052   0.933E-03
   1 F= -.52309092E+03 E0= -.52309054E+03  d E =-.757644E-03
  in kB     -28.36238   -34.40016  -120.66359     0.00000     0.00000     0.00000
  largest force 535.9 meV/Å
point 2
DAV:  13    -0.523192184309E+03    0.57306E-06   -0.31742E-07  4008   0.637E-03
   1 F= -.52319218E+03 E0= -.52319218E+03  d E =-.360729E-23
  in kB      -2.88727    12.75992   -55.71045     0.00000     0.00000     0.00000
  largest force 443.7 meV/Å
point 3
DAV:  10    -0.523184406746E+03   -0.88309E-06   -0.70068E-06  7472   0.274E-02
   1 F= -.52318441E+03 E0= -.52318410E+03  d E =-.606116E-03
  in kB       8.23177     9.33154   -84.48819     0.00000     0.00000     0.00000
  largest force 214.3 meV/Å
point 4
DAV:  17    -0.523221165185E+03   -0.13071E-06   -0.18178E-07  3520   0.497E-03
   1 F= -.52322117E+03 E0= -.52322117E+03  d E =-.822670E-08
  in kB      -9.14812   -16.77321   -91.83809     0.00000    -0.00000    -0.00000
  largest force 201.5 meV/Å
point 5
DAV:  14    -0.523240441028E+03    0.58552E-06   -0.10803E-07  3616   0.412E-03
   1 F= -.52324044E+03 E0= -.52324044E+03  d E =-.131402E-12
  in kB      -8.12292    -2.45671   -76.05819     0.00000    -0.00000     0.00000
  largest force 61.7 meV/Å
point 6
DAV:  17    -0.523235723378E+03    0.10313E-06   -0.47244E-08  3420   0.226E-03
   1 F= -.52323572E+03 E0= -.52323572E+03  d E =-.171192E-12
  in kB      -1.64644    -4.73437   -76.74368     0.00000     0.00000     0.00000
  largest force 77.2 meV/Å
point 7
DAV:  11    -0.523242131299E+03    0.52479E-06   -0.40492E-07  3808   0.824E-03
   1 F= -.52324213E+03 E0= -.52324213E+03  d E =-.322996E-11
  in kB      -3.21103    -4.19505   -77.80905     0.00000     0.00000     0.00000
  largest force 18.2 meV/Å
point 8
DAV:  12    -0.523242078455E+03   -0.22192E-06   -0.10468E-07  3402   0.415E-03
   1 F= -.52324208E+03 E0= -.52324208E+03  d E =-.158559E-11
  in kB      -4.52383    -3.58723   -76.93407     0.00000     0.00000     0.00000
  largest force 8.4 meV/Å
point 9
DAV:   8    -0.523242106386E+03    0.92255E-06   -0.48127E-07  3354   0.677E-03
   1 F= -.52324211E+03 E0= -.52324211E+03  d E =-.304735E-11
  in kB      -3.94000    -3.75950   -77.02098     0.00000     0.00000     0.00000
  largest force 1.3 meV/Å
```

The last point's cell, positions and forces are:

```
  volume of cell :      345.82
      direct lattice vectors                 reciprocal lattice vectors
     0.000000000  0.000000000  5.992057700     0.000000000 -0.000000000  0.166887579
     0.000000000  5.989287739  0.000000000     0.000000000  0.166964762 -0.000000000
    -9.635996435  0.000000000  0.000000000    -0.103777539  0.000000000  0.000000000

 POSITION                                       TOTAL-FORCE (eV/Angst)
 -----------------------------------------------------------------------------------
     -5.67456      0.00000      1.97415        -0.000027      0.000000     -0.001258
     -0.85656      0.00000      1.02187        -0.000027      0.000000      0.001258
     -3.96144      2.99464      4.01790         0.000027      0.000000      0.001258
     -8.77944      2.99464      4.97018         0.000027      0.000000     -0.001258
     -6.60735      4.47693      3.95013         0.000123      0.000106     -0.000373
     -1.78935      1.51236      5.03795         0.000123     -0.000106      0.000373
     -3.02865      1.48228      2.04192        -0.000123      0.000106      0.000373
     -7.84665      4.50700      0.95411        -0.000123     -0.000106     -0.000373
     -3.02865      4.50700      2.04192        -0.000123     -0.000106      0.000373
     -7.84665      1.48228      0.95411        -0.000123      0.000106     -0.000373
     -6.60735      1.51236      3.95013         0.000123     -0.000106     -0.000373
     -1.78935      4.47693      5.03795         0.000123      0.000106      0.000373
      0.00000      4.49197      0.00000         0.000000      0.000000     -0.000000
     -4.81800      1.49732      2.99603         0.000000      0.000000     -0.000000
      0.00000      1.49732      0.00000        -0.000000      0.000000     -0.000000
     -4.81800      4.49197      2.99603        -0.000000      0.000000     -0.000000
     -2.89939      0.00000      0.56127        -0.001188      0.000000      0.000569
     -6.73661      2.99464      5.43079         0.001188      0.000000     -0.000569
     -7.71739      0.00000      2.43476        -0.001188      0.000000     -0.000569
     -1.91861      2.99464      3.55730         0.001188      0.000000      0.000569
 -----------------------------------------------------------------------------------
    total drift:                               -0.000000     -0.000000      0.000000
```

The levels, in eV, are:

```
on the mesh  k = 0.0000 0.0000 0.0000  highest filled 4.2306  lowest empty 4.5209
```

The gap is 4.5209 − 4.2306 = 0.2903 eV.

The table follows the longest of each kind of bond that the unstrained crystal has, which are the contacts within 1.2 times an atom's nearest distance and under 1 Å longer than the sum of the covalent radii, or else under 1.1 times that sum, counting only a cation's distances to anions. Together, the steps are:

| strain (%) | stress (GPa) | energy (meV/atom) | volume (Å³/atom) | space group | gap on the mesh (eV) | longest Po–O (Å) | longest Pt–O (Å) |
| --- | --- | --- | --- | --- | --- | --- | --- |
| 0.00 | 0.022 | 0.00 | 14.377 | Pnma | 1.319 | 2.269 | 2.002 |
| 3.00 | 0.683 | 0.75 | 14.477 | Pnma | 1.388 | 2.255 | 2.005 |
| 6.09 | 1.921 | 4.08 | 14.615 | Pnma | 1.473 | 2.246 | 2.007 |
| 9.27 | 3.473 | 11.45 | 14.838 | Pnma | 1.294 | 2.240 | 2.010 |
| 12.55 | 5.054 | 23.41 | 15.126 | Pnma | 1.121 | 2.240 | 2.013 |
| 15.93 | 6.363 | 39.60 | 15.485 | Pnma | 0.885 | 2.243 | 2.016 |
| 19.41 | 7.072 | 59.17 | 15.912 | Pnma | 0.604 | 2.249 | 2.018 |
| 22.99 | 7.378 | 81.18 | 16.363 | Pnma | 0.389 | 2.261 | 2.020 |
| 26.68 | 7.739 | 103.98 | 16.789 | Pnma | 0.247 | 2.306 | 2.024 |
| 30.48 | 7.337 | 127.02 | 17.291 | Pnma | 0.290 | 2.412 | 2.028 |

In the relaxed steps the other five stresses stay within 0.047 GPa of the unstrained cell's. The first step's rise in stress over its strain is 22.1 GPa, where the elastic tensor, calculated separately, gives 10.6 for a very small one. The work of a step is the mean of stress times volume at its two ends, times its logarithmic strain, summed over the components. Up to step 8 that comes to 103.7 meV per atom, against a rise in energy of 104.0.

The highest stress is 7.74 GPa, at step 8, so the peak lies at a strain between 23.0 and 30.5%. The curve doesn't bend steadily downwards before it, so the steps set no upper limit, and the strength is at least that. At step 9 the bond that has stretched most in proportion, which need not be the longest, is Po–O, from 2.27 Å at rest to 2.41.

### The pull along [0 1 0]

In Cartesian axes the pull is along (0.00, 1.00, 0.00). Each step adds a strain of 3% to the last cell.

Step 1:

```
point 1
DAV:   9    -0.525743230277E+03   -0.27494E-06   -0.85128E-07  4248   0.994E-03
   1 F= -.52574323E+03 E0= -.52574323E+03  d E =-.242882-128
  in kB       1.63195   -21.90986    -6.75010     0.00000     0.00000    -0.00000
  largest force 51.8 meV/Å
point 2
DAV:  11    -0.525756928601E+03   -0.47226E-06   -0.72410E-07  3712   0.871E-03
   1 F= -.52575693E+03 E0= -.52575693E+03  d E =-.457732-103
  in kB      -3.49644   -20.75792    -7.88359     0.00000     0.00000     0.00000
  largest force 16.3 meV/Å
point 3
DAV:  12    -0.525769178855E+03   -0.32972E-06   -0.61224E-07  3672   0.947E-03
   1 F= -.52576918E+03 E0= -.52576918E+03  d E =-.122780E-80
  in kB      -8.67751   -13.13440    -8.13152     0.00000     0.00000     0.00000
  largest force 70.0 meV/Å
point 4
DAV:  12    -0.525776524167E+03   -0.21099E-06   -0.82688E-07  3664   0.109E-02
   1 F= -.52577652E+03 E0= -.52577652E+03  d E =-.195896E-74
  in kB      -9.98817    -6.94696    -6.25921     0.00000    -0.00000     0.00000
  largest force 63.1 meV/Å
point 5
DAV:  10    -0.525780040387E+03    0.56506E-06   -0.49562E-06  5984   0.175E-02
   1 F= -.52578004E+03 E0= -.52578004E+03  d E =-.218490E-55
  in kB      -6.26966    -2.02864    -4.73634     0.00000    -0.00000    -0.00000
  largest force 19.5 meV/Å
point 6
DAV:   8    -0.525780067717E+03    0.77210E-06   -0.66471E-07  3476   0.115E-02
   1 F= -.52578007E+03 E0= -.52578007E+03  d E =-.185775E-45
  in kB      -4.57809    -1.77278    -4.75537     0.00000     0.00000     0.00000
  largest force 8.8 meV/Å
```

The last point's cell, positions and forces are:

```
  volume of cell :      280.06
      direct lattice vectors                 reciprocal lattice vectors
     0.000000000  0.000000000  4.181210266     0.000000000 -0.000000000  0.239165203
     0.000000000  6.519841900  0.000000000     0.000000000  0.153377952 -0.000000000
   -10.273275677  0.000000000  0.000000000    -0.097339936  0.000000000  0.000000000

 POSITION                                       TOTAL-FORCE (eV/Angst)
 -----------------------------------------------------------------------------------
     -6.13974      0.00000      1.48385         0.001704      0.000000     -0.000098
     -1.00310      0.00000      0.60675         0.001704      0.000000      0.000098
     -4.13302      3.25992      2.69736        -0.001704      0.000000      0.000098
     -9.26966      3.25992      3.57446        -0.001704      0.000000     -0.000098
     -6.82928      4.66136      3.12702        -0.006513     -0.003761      0.004508
     -1.69264      1.85848      3.14480        -0.006513      0.003761     -0.004508
     -3.44348      1.40144      1.05419         0.006513     -0.003761     -0.004508
     -8.58012      5.11840      1.03641         0.006513      0.003761      0.004508
     -3.44348      5.11840      1.05419         0.006513      0.003761     -0.004508
     -8.58012      1.40144      1.03641         0.006513     -0.003761      0.004508
     -6.82928      1.85848      3.12702        -0.006513      0.003761      0.004508
     -1.69264      4.66136      3.14480        -0.006513     -0.003761     -0.004508
    -10.27302      4.88988      0.00000        -0.000000      0.000000      0.000000
     -5.13638      1.62996      2.09061        -0.000000      0.000000     -0.000000
    -10.27302      1.62996      0.00000        -0.000000      0.000000      0.000000
     -5.13638      4.88988      2.09061        -0.000000      0.000000      0.000000
     -2.91689      0.00000      3.70514         0.000637      0.000000      0.002179
     -7.35587      3.25992      0.47607        -0.000637      0.000000     -0.002179
     -8.05353      0.00000      2.56668         0.000637      0.000000     -0.002179
     -2.21923      3.25992      1.61453        -0.000637      0.000000      0.002179
 -----------------------------------------------------------------------------------
    total drift:                                0.000007      0.000000      0.000000
```

The levels, in eV, are:

```
on the mesh  k = 0.0000 0.0000 0.0000  highest filled 5.1760  lowest empty 6.9885
on the mesh  k = 0.3333 0.0000 0.3333  highest filled 5.0040  lowest empty 6.7356
```

The gap is 6.7356 − 5.1760 = 1.5596 eV.

The table follows the longest of each kind of bond that the unstrained crystal has, which are the contacts within 1.2 times an atom's nearest distance and under 1 Å longer than the sum of the covalent radii, or else under 1.1 times that sum, counting only a cation's distances to anions. Together, the steps are:

| strain (%) | stress (GPa) | energy (meV/atom) | volume (Å³/atom) | space group | gap on the mesh (eV) | longest Po–O (Å) | longest Pt–O (Å) |
| --- | --- | --- | --- | --- | --- | --- | --- |
| 0.00 | 0.011 | 0.00 | 14.377 | Pnma | 1.319 | 2.269 | 2.002 |
| 3.00 | -0.274 | 0.13 | 14.003 | Pnma | 1.560 | 2.295 | 2.008 |

In the relaxed steps the other five stresses stay within 0.021 GPa of the unstrained cell's. The first step's rise in stress over its strain is -9.5 GPa, where the elastic tensor, calculated separately, gives 52.4 for a very small one. The work of a step is the mean of stress times volume at its two ends, times its logarithmic strain, summed over the components. Up to step 1 that comes to -0.5 meV per atom, against a rise in energy of 0.1.

The crystal gave way or kept moving within the first step, so these steps don't measure its strength along this load.

### The shear on (1 0 0) along [0 0 1]

In Cartesian axes the plane's normal is (1.00, 0.00, 0.00), and the side that it faces slides along (0.00, 0.00, 1.00). Each step adds a strain of 4% to the last cell.

Step 1:

```
point 1
DAV:   9    -0.525725560169E+03   -0.36986E-06   -0.95461E-07  5488   0.114E-02
   1 F= -.52572556E+03 E0= -.52572556E+03  d E =-.408050-105
  in kB      -3.97338    -4.36568    -4.78627     0.00000     0.00000   -17.44256
  largest force 50.6 meV/Å
point 2
DAV:   9    -0.525727529464E+03    0.12971E-06   -0.64652E-07  5032   0.124E-02
   1 F= -.52572753E+03 E0= -.52572753E+03  d E =-.582605E-78
  in kB      -4.46516    -4.70620    -4.88903     0.00000     0.00000   -15.15712
  largest force 7.7 meV/Å
```

The last point's cell, positions and forces are:

```
  volume of cell :      287.41
      direct lattice vectors                 reciprocal lattice vectors
     0.000000000  0.000000000  4.562637125    -0.008678459  0.000000000  0.219171495
     0.000000000  6.345497870 -0.000000000     0.000000000  0.157592047  0.000000000
    -9.927172644 -0.000000000 -0.393082884    -0.100733616  0.000000000  0.000000000

 POSITION                                       TOTAL-FORCE (eV/Angst)
 -----------------------------------------------------------------------------------
     -5.94326      0.00000      1.34021         0.000905     -0.000000     -0.007658
     -1.02748      0.00000      0.64392         0.002221     -0.000000     -0.005279
     -3.98391      3.17275      2.82934        -0.000905     -0.000000      0.007658
     -8.89969      3.17275      3.52564        -0.002221     -0.000000      0.005279
     -6.61532      4.68255      3.20283         0.004718      0.001640     -0.000910
     -1.55355      1.65618      3.29197        -0.000849      0.002593      0.002203
     -3.31185      1.50980      0.96673        -0.004718      0.001640      0.000910
     -8.37362      4.82893      0.87758         0.000849      0.002593     -0.002203
     -3.31185      4.83570      0.96673        -0.004718     -0.001640      0.000910
     -8.37362      1.51657      0.87758         0.000849     -0.002593     -0.002203
     -6.61532      1.66295      3.20283         0.004718     -0.001640     -0.000910
     -1.55355      4.68932      3.29197        -0.000849     -0.002593      0.002203
      0.00000      4.75912      0.00000         0.000000     -0.000000     -0.000000
     -4.96359      1.58637      2.08478         0.000000     -0.000000     -0.000000
      0.00000      1.58637      0.00000         0.000000     -0.000000     -0.000000
     -4.96359      4.75912      2.08478         0.000000     -0.000000     -0.000000
     -2.88993      0.00000      4.07407        -0.000997     -0.000000      0.000865
     -7.03724      3.17275      0.09549         0.000997     -0.000000     -0.000865
     -7.90510      0.00000      2.33614         0.005663     -0.000000     -0.002774
     -2.02207      3.17275      1.83342        -0.005663     -0.000000      0.002774
 -----------------------------------------------------------------------------------
    total drift:                                0.000000      0.000000      0.000000
```

The levels, in eV, are:

```
on the mesh  k = 0.0000 0.0000 0.0000  highest filled 5.1559  lowest empty 6.5232
on the mesh  k = -0.1667 0.0000 0.3333  highest filled 4.7151  lowest empty 6.3816
```

The gap is 6.3816 − 5.1559 = 1.2257 eV.

The table follows the longest of each kind of bond that the unstrained crystal has, which are the contacts within 1.2 times an atom's nearest distance and under 1 Å longer than the sum of the covalent radii, or else under 1.1 times that sum, counting only a cation's distances to anions. Together, the steps are:

| strain (%) | stress (GPa) | energy (meV/atom) | volume (Å³/atom) | space group | gap on the mesh (eV) | longest Po–O (Å) | longest Pt–O (Å) |
| --- | --- | --- | --- | --- | --- | --- | --- |
| 0.00 | 0.000 | 0.00 | 14.377 | Pnma | 1.319 | 2.269 | 2.002 |
| 3.97 | 1.516 | 2.75 | 14.371 | P21/m | 1.226 | 2.276 | 2.008 |

In the relaxed steps the other five stresses stay within 0.028 GPa of the unstrained cell's. The first step's rise in stress over its strain is 38.1 GPa, where the elastic tensor, calculated separately, gives 39.0 for a very small one. The work of a step is the mean of stress times volume at its two ends, times its logarithmic strain, summed over the components. Up to step 1 that comes to 2.7 meV per atom, against a rise in energy of 2.8.

The stress was at its highest in the last relaxed step, and the steps ended there, so that stress, 1.52 GPa at a strain of 4.0%, is only a lower bound on this path's strength.

### All the loads

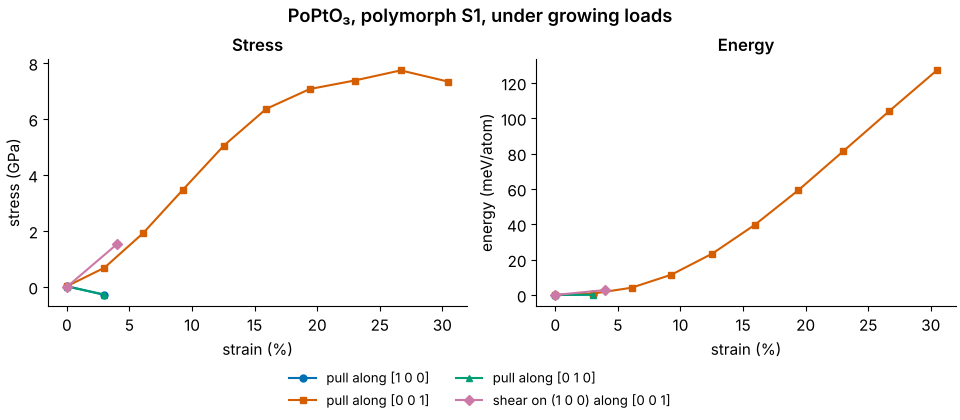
The stress (left) and the energy (right) of polymorph S1 along each load, with the other strains and the atoms relaxed at every step. A curve's peak, which lies near its highest point, is its ideal strength. A curve that ends without a peak gives only a lower bound on its strength.

Under 3 loads the cell came to shrink by more than 3% in volume, and the steps from there on aren't listed. These strengths are for a perfect crystal at 0 K, with its symmetry kept, and along these loads alone. The weakest direction may be another, and vibrations and flaws would lower them all. Their ranges come from the steps' size alone, and leave out the k-mesh and the functional's error.

## Carrier masses, polarons and mobility of PoPtO3 (S1)

The bands are VASP's, in r²SCAN, with a Hubbard U where the polymorph has one.

The values are those of state S1, which stands for the polymorph.

### The bands

The cell, in Å, is the one relaxed in r²SCAN+rVV10, with 20 atoms. Tensors below are in its Cartesian frame, directions in square brackets are the nearest short multiples of its vectors, within 8°, and k-points are fractions of its reciprocal vectors.

```
    4.5878     0.0000     0.0015
    0.0000     6.3352     0.0000
   -0.0028     0.0000     9.8902
```

The density was found in r²SCAN with spin–orbit coupling, in VASP, with plane waves to 500 eV on a 6×4×3 mesh. rVV10, which serves the forces, is left out.

VASP printed these iterations, with the energy, its change and the residuals:

```
       N       E                     dE             d eps       ncg     rms          rms(c)
DAV:   1    -0.544504635914E+03   -0.54450E+03   -0.44888E+00 41031   0.151E+01    0.160E+01
DAV:   2    -0.544216718104E+03    0.28792E+00   -0.83520E-01 44973   0.831E+00    0.527E+00
DAV:   3    -0.544100998847E+03    0.11572E+00   -0.34098E-01 51498   0.419E+00    0.306E+00
DAV:   4    -0.544101979919E+03   -0.98107E-03   -0.95073E-02 49455   0.159E+00    0.308E+00
DAV:   5    -0.544102096552E+03   -0.11663E-03   -0.58029E-03 50166   0.460E-01    0.249E+00
DAV:   6    -0.544100508155E+03    0.15884E-02   -0.76268E-03 46287   0.675E-01    0.675E-01
DAV:   7    -0.544100544660E+03   -0.36506E-04   -0.30206E-03 47808   0.395E-01    0.216E-01
DAV:   8    -0.544100590204E+03   -0.45544E-04   -0.10823E-04 21483   0.871E-02    0.125E-01
DAV:   9    -0.544100623753E+03   -0.33549E-04   -0.52551E-05 19593   0.102E-01    0.620E-02
DAV:  10    -0.544100635472E+03   -0.11719E-04   -0.56205E-05 18720   0.696E-02    0.168E-02
DAV:  11    -0.544100639281E+03   -0.38089E-05   -0.34042E-05 18279   0.759E-02
   1 F= -.54410064E+03 E0= -.54410064E+03  d E =-.152721E-43  mag=    -0.0000     0.0000    -0.0000
```

Transport needs the bands' slopes within a few kT of each edge, which a uniform mesh smooths over where a valley is narrow. So the levels were found on a 10×6×4 mesh, and its spacing was then halved, up to three times, wherever a band bends sharply near an edge. That gave 205 distinct k-points, 88 of them on the uniform mesh. 8 valence and 4 conduction bands come within 1.2 eV of the edges, and BoltzTraP2 fitted each by a Fourier series that reaches 169 Å in real space. The density, the levels and the fit took 6151 s on 60 CPUs (AMD EPYC).

These are the levels in eV that VASP returned at the 160 k-points that come nearest to either edge, with the nearest first. V1 is the highest valence level and C1 the lowest conduction level, and each stands for a pair of spinors.

| k | V3 | V2 | V1 | C1 | C2 | C3 |
| --- | --- | --- | --- | --- | --- | --- |
| (0, 0, 0) | 4.7537 | 4.8399 | 5.2225 | 5.9618 | 6.1078 | 7.0243 |
| (0.075, 0, 0) | 4.7413 | 4.8284 | 5.1566 | 5.9551 | 6.1678 | 7.0256 |
| (0.05, 0, 0) | 4.7483 | 4.8348 | 5.1920 | 5.9560 | 6.1379 | 7.0236 |
| (0.025, 0, 0) | 4.7524 | 4.8386 | 5.2147 | 5.9598 | 6.1160 | 7.0239 |
| (0.1, 0, 0) | 4.7313 | 4.8194 | 5.1116 | 5.9600 | 6.2014 | 7.0326 |
| (0.075, 0, 0.062) | 4.7401 | 4.8229 | 5.1352 | 5.9618 | 6.1767 | 7.0257 |
| (0.075, 0, −0.062) | 4.7400 | 4.8229 | 5.1351 | 5.9618 | 6.1766 | 7.0256 |
| (0.05, 0, 0.062) | 4.7471 | 4.8293 | 5.1672 | 5.9645 | 6.1475 | 7.0247 |
| (0.05, 0, −0.062) | 4.7471 | 4.8292 | 5.1671 | 5.9645 | 6.1474 | 7.0246 |
| (0, 0.042, 0) | 4.7511 | 4.8343 | 5.2087 | 5.9855 | 6.1234 | 7.0218 |
| (0.025, 0, 0.062) | 4.7513 | 4.8330 | 5.1875 | 5.9697 | 6.1259 | 7.0255 |
| (0.025, 0, −0.062) | 4.7512 | 4.8330 | 5.1875 | 5.9697 | 6.1258 | 7.0255 |
| (0, 0, 0.062) | 4.7526 | 4.8343 | 5.1945 | 5.9724 | 6.1175 | 7.0261 |
| (0.075, 0.042, 0) | 4.7391 | 4.8232 | 5.1451 | 5.9756 | 6.1846 | 7.0262 |
| (0.025, 0.042, 0) | 4.7497 | 4.8331 | 5.2011 | 5.9829 | 6.1319 | 7.0218 |
| (0.05, 0.042, 0) | 4.7458 | 4.8294 | 5.1793 | 5.9781 | 6.1543 | 7.0227 |
| (0.1, 0, 0.125) | 4.7260 | 4.7992 | 5.0464 | 5.9797 | 6.2281 | 7.0251 |
| (0.1, 0, −0.125) | 4.7258 | 4.7991 | 5.0463 | 5.9798 | 6.2279 | 7.0248 |
| (0.075, 0.042, 0.062) | 4.7379 | 4.8178 | 5.1253 | 5.9812 | 6.1933 | 7.0258 |
| (0.075, 0.042, −0.062) | 4.7378 | 4.8178 | 5.1253 | 5.9813 | 6.1932 | 7.0257 |
| (0.05, 0.042, 0.062) | 4.7447 | 4.8239 | 5.1563 | 5.9851 | 6.1639 | 7.0233 |
| (0.05, 0.042, −0.062) | 4.7446 | 4.8239 | 5.1562 | 5.9851 | 6.1637 | 7.0232 |
| (0.05, 0, 0.125) | 4.7433 | 4.8136 | 5.1006 | 5.9863 | 6.1725 | 7.0259 |
| (0.05, 0, −0.125) | 4.7432 | 4.8135 | 5.1005 | 5.9863 | 6.1723 | 7.0257 |
| (0.025, 0.042, 0.062) | 4.7487 | 4.8276 | 5.1760 | 5.9911 | 6.1419 | 7.0230 |
| (0.025, 0.042, −0.062) | 4.7486 | 4.8275 | 5.1760 | 5.9911 | 6.1418 | 7.0229 |
| (0.15, 0, 0) | 4.7016 | 4.7934 | 5.0082 | 5.9928 | 6.2697 | 7.0673 |
| (0, 0.042, 0.062) | 4.7500 | 4.8288 | 5.1827 | 5.9941 | 6.1334 | 7.0231 |
| (0, 0, 0.125) | 4.7489 | 4.8183 | 5.1207 | 5.9976 | 6.1444 | 7.0294 |
| (0.15, 0, 0.125) | 4.6992 | 4.7762 | 4.9752 | 6.0032 | 6.2839 | 7.0415 |
| (0.15, 0, −0.125) | 4.6989 | 4.7760 | 4.9752 | 6.0033 | 6.2837 | 7.0413 |
| (0, 0.083, 0) | 4.7437 | 4.8199 | 5.1705 | 6.0414 | 6.1780 | 7.0182 |
| (0.025, 0.083, 0) | 4.7424 | 4.8187 | 5.1636 | 6.0386 | 6.1862 | 7.0193 |
| (0, 0.083, 0.062) | 4.7425 | 4.8145 | 5.1493 | 6.0463 | 6.1876 | 7.0184 |
| (0.1, 0.083, 0) | 4.7229 | 4.8014 | 5.0733 | 6.0283 | 6.2702 | 7.0427 |
| (0.05, 0.083, 0) | 4.7387 | 4.8153 | 5.1436 | 6.0328 | 6.2078 | 7.0230 |
| (0.025, 0.083, 0.062) | 4.7413 | 4.8134 | 5.1431 | 6.0434 | 6.1956 | 7.0193 |
| (0.025, 0.083, −0.062) | 4.7413 | 4.8134 | 5.1431 | 6.0434 | 6.1955 | 7.0193 |
| (0.1, 0, 0.25) | 4.6954 | 4.7579 | 4.9047 | 6.0359 | 6.2625 | 7.0148 |
| (0.1, 0, −0.25) | 4.6949 | 4.7577 | 4.9048 | 6.0361 | 6.2623 | 7.0146 |
| (0.1, 0.083, 0.125) | 4.7163 | 4.7832 | 5.0250 | 6.0404 | 6.2914 | 7.0278 |
| (0.1, 0.083, −0.125) | 4.7162 | 4.7830 | 5.0250 | 6.0406 | 6.2913 | 7.0277 |
| (0.15, 0, 0.25) | 4.6789 | 4.7433 | 4.8851 | 6.0452 | 6.2930 | 7.0264 |
| (0.15, 0, −0.25) | 4.6785 | 4.7430 | 4.8853 | 6.0456 | 6.2927 | 7.0263 |
| (0.15, 0.083, 0) | 4.6944 | 4.7783 | 4.9834 | 6.0476 | 6.3358 | 7.0835 |
| (0.05, 0, 0.25) | 4.7073 | 4.7685 | 4.9197 | 6.0491 | 6.2280 | 7.0219 |
| (0.05, 0, −0.25) | 4.7070 | 4.7684 | 4.9198 | 6.0492 | 6.2279 | 7.0217 |
| (0.05, 0.083, 0.125) | 4.7331 | 4.7954 | 5.0740 | 6.0495 | 6.2382 | 7.0192 |
| (0.05, 0.083, −0.125) | 4.7331 | 4.7953 | 5.0740 | 6.0497 | 6.2381 | 7.0191 |
| (0.15, 0.083, 0.125) | 4.6884 | 4.7643 | 4.9602 | 6.0559 | 6.3450 | 7.0478 |
| (0.15, 0.083, −0.125) | 4.6882 | 4.7641 | 4.9603 | 6.0561 | 6.3448 | 7.0477 |
| (0.2, 0, 0) | 4.6655 | 4.7578 | 4.9125 | 6.0589 | 6.3319 | 7.1172 |
| (0, 0.083, 0.125) | 4.7386 | 4.7996 | 5.0923 | 6.0601 | 6.2122 | 7.0171 |
| (0, 0, 0.25) | 4.7116 | 4.7722 | 4.9254 | 6.0606 | 6.2097 | 7.0283 |
| (0.2, 0, 0.125) | 4.6710 | 4.7479 | 4.9069 | 6.0628 | 6.3327 | 7.0814 |
| (0.2, 0, −0.125) | 4.6708 | 4.7475 | 4.9070 | 6.0629 | 6.3324 | 7.0813 |
| (0, 0.125, 0) | 4.7323 | 4.7996 | 5.1142 | 6.1019 | 6.2820 | 7.0200 |
| (0.025, 0.125, 0) | 4.7311 | 4.7985 | 5.1081 | 6.1008 | 6.2879 | 7.0223 |
| (0, 0.125, 0.062) | 4.7311 | 4.7947 | 5.0982 | 6.1052 | 6.2885 | 7.0191 |
| (0.1, 0.083, 0.25) | 4.6827 | 4.7516 | 4.9127 | 6.0844 | 6.3174 | 7.0008 |
| (0.1, 0.083, −0.25) | 4.6825 | 4.7514 | 4.9128 | 6.0846 | 6.3172 | 7.0006 |
| (0.025, 0.125, 0.062) | 4.7299 | 4.7937 | 5.0926 | 6.1039 | 6.2943 | 7.0213 |
| (0.025, 0.125, −0.062) | 4.7299 | 4.7937 | 5.0926 | 6.1040 | 6.2942 | 7.0212 |
| (0.2, 0, 0.25) | 4.6599 | 4.7293 | 4.8650 | 6.0875 | 6.3182 | 7.0662 |
| (0.2, 0, −0.25) | 4.6597 | 4.7288 | 4.8652 | 6.0880 | 6.3179 | 7.0663 |
| (0.15, 0.083, 0.25) | 4.6612 | 4.7402 | 4.8897 | 6.0919 | 6.3476 | 7.0151 |
| (0.15, 0.083, −0.25) | 4.6609 | 4.7399 | 4.8898 | 6.0923 | 6.3473 | 7.0150 |
| (0.05, 0.083, 0.25) | 4.6975 | 4.7601 | 4.9281 | 6.0969 | 6.2839 | 6.9983 |
| (0.05, 0.083, −0.25) | 4.6974 | 4.7601 | 4.9282 | 6.0970 | 6.2838 | 6.9982 |
| (0.2, 0.083, 0) | 4.6563 | 4.7466 | 4.8997 | 6.0986 | 6.3921 | 7.1332 |
| (0.2, 0.083, 0.125) | 4.6557 | 4.7402 | 4.8962 | 6.1045 | 6.3893 | 7.0855 |
| (0.2, 0.083, −0.125) | 4.6555 | 4.7398 | 4.8962 | 6.1047 | 6.3890 | 7.0855 |
| (0, 0.083, 0.25) | 4.7026 | 4.7634 | 4.9335 | 6.1070 | 6.2670 | 6.9984 |
| (0.1, 0, 0.375) | 4.6071 | 4.7436 | 4.7998 | 6.1143 | 6.2510 | 7.0486 |
| (0.1, 0, −0.375) | 4.6073 | 4.7433 | 4.8001 | 6.1145 | 6.2508 | 7.0484 |
| (0.15, 0, 0.375) | 4.6108 | 4.7329 | 4.7953 | 6.1169 | 6.2617 | 7.0702 |
| (0.15, 0, −0.375) | 4.6107 | 4.7326 | 4.7957 | 6.1174 | 6.2614 | 7.0702 |
| (0.05, 0, 0.375) | 4.5974 | 4.7538 | 4.8051 | 6.1236 | 6.2376 | 7.0439 |
| (0.05, 0, −0.375) | 4.5977 | 4.7536 | 4.8053 | 6.1236 | 6.2376 | 7.0436 |
| (0.2, 0.083, 0.25) | 4.6380 | 4.7275 | 4.8632 | 6.1299 | 6.3710 | 7.0520 |
| (0, 0, 0.375) | 4.5892 | 4.7580 | 4.8074 | 6.1302 | 6.2300 | 7.0449 |
| (0.2, 0.083, −0.25) | 4.6378 | 4.7271 | 4.8633 | 6.1303 | 6.3707 | 7.0521 |
| (0, 0.167, 0) | 4.7187 | 4.7748 | 5.0462 | 6.1614 | 6.4228 | 7.0316 |
| (0.2, 0, 0.375) | 4.6069 | 4.7264 | 4.7950 | 6.1414 | 6.2743 | 7.1095 |
| (0.2, 0, −0.375) | 4.6068 | 4.7260 | 4.7953 | 6.1420 | 6.2739 | 7.1096 |
| (0.05, 0.167, 0) | 4.7136 | 4.7712 | 5.0261 | 6.1638 | 6.4360 | 7.0450 |
| (0.1, 0.083, 0.375) | 4.6110 | 4.7415 | 4.8128 | 6.1530 | 6.3046 | 7.0013 |
| (0.1, 0.083, −0.375) | 4.6110 | 4.7412 | 4.8130 | 6.1532 | 6.3044 | 7.0012 |
| (0.15, 0.083, 0.375) | 4.6013 | 4.7314 | 4.8065 | 6.1551 | 6.3168 | 7.0349 |
| (0.15, 0.083, −0.375) | 4.6013 | 4.7311 | 4.8067 | 6.1555 | 6.3164 | 7.0348 |
| (0.25, 0, 0.125) | 4.6500 | 4.7198 | 4.8515 | 6.1556 | 6.3781 | 7.1405 |
| (0.25, 0, −0.125) | 4.6499 | 4.7193 | 4.8516 | 6.1558 | 6.3778 | 7.1407 |
| (0.25, 0, 0) | 4.6456 | 4.7169 | 4.8434 | 6.1564 | 6.3881 | 7.1546 |
| (0.05, 0.083, 0.375) | 4.6172 | 4.7506 | 4.8174 | 6.1618 | 6.2907 | 6.9810 |
| (0.05, 0.083, −0.375) | 4.6173 | 4.7505 | 4.8175 | 6.1619 | 6.2906 | 6.9808 |
| (0.25, 0, 0.25) | 4.6397 | 4.7194 | 4.8445 | 6.1633 | 6.3485 | 7.1272 |
| (0.25, 0, −0.25) | 4.6395 | 4.7190 | 4.8446 | 6.1638 | 6.3481 | 7.1275 |
| (0.1, 0.167, 0) | 4.6970 | 4.7609 | 4.9761 | 6.1673 | 6.4723 | 7.0837 |
| (0, 0.083, 0.375) | 4.6194 | 4.7543 | 4.8190 | 6.1677 | 6.2834 | 6.9741 |
| (0, 0.167, 0.125) | 4.7115 | 4.7607 | 5.0015 | 6.1738 | 6.4313 | 7.0238 |
| (0.05, 0.167, 0.125) | 4.7052 | 4.7578 | 4.9879 | 6.1739 | 6.4436 | 7.0335 |
| (0.05, 0.167, −0.125) | 4.7051 | 4.7577 | 4.9879 | 6.1740 | 6.4435 | 7.0334 |
| (0.2, 0.083, 0.375) | 4.5902 | 4.7238 | 4.8008 | 6.1780 | 6.3299 | 7.0800 |
| (0.2, 0.083, −0.375) | 4.5900 | 4.7235 | 4.8011 | 6.1784 | 6.3295 | 7.0801 |
| (0.25, 0.083, 0) | 4.6271 | 4.7080 | 4.8374 | 6.1835 | 6.4388 | 7.1719 |
| (0.25, 0.083, 0.125) | 4.6297 | 4.7125 | 4.8430 | 6.1868 | 6.4268 | 7.1409 |
| (0.25, 0.083, −0.125) | 4.6296 | 4.7120 | 4.8431 | 6.1871 | 6.4265 | 7.1410 |
| (0.1, 0, 0.5) | 4.5502 | 4.7561 | 4.7566 | 6.1935 | 6.1943 | 7.1380 |
| (0.25, 0, 0.375) | 4.5989 | 4.7252 | 4.7985 | 6.1938 | 6.3014 | 7.1556 |
| (0.05, 0, 0.5) | 4.5527 | 4.7634 | 4.7639 | 6.1943 | 6.1950 | 7.1173 |
| (0.2, 0.167, 0) | 4.6314 | 4.7228 | 4.8613 | 6.1944 | 6.5551 | 7.1881 |
| (0.25, 0, −0.375) | 4.5986 | 4.7249 | 4.7987 | 6.1946 | 6.3008 | 7.1560 |
| (0, 0, 0.5) | 4.5534 | 4.7666 | 4.7671 | 6.1948 | 6.1955 | 7.1103 |
| (0.15, 0, 0.5) | 4.5456 | 4.7491 | 4.7496 | 6.1960 | 6.1968 | 7.1697 |
| (0.25, 0.083, 0.25) | 4.6175 | 4.7152 | 4.8368 | 6.2002 | 6.3962 | 7.1096 |
| (0.25, 0.083, −0.25) | 4.6173 | 4.7148 | 4.8369 | 6.2007 | 6.3958 | 7.1099 |
| (0.1, 0.167, 0.25) | 4.6476 | 4.7328 | 4.8891 | 6.2031 | 6.4749 | 7.0063 |
| (0.1, 0.167, −0.25) | 4.6474 | 4.7327 | 4.8892 | 6.2033 | 6.4746 | 7.0062 |
| (0.1, 0.083, 0.5) | 4.5630 | 4.7469 | 4.7722 | 6.2039 | 6.2731 | 7.0148 |
| (0.15, 0.083, 0.5) | 4.5500 | 4.7368 | 4.7673 | 6.2041 | 6.2791 | 7.0696 |
| (0.05, 0.083, 0.5) | 4.5724 | 4.7560 | 4.7764 | 6.2067 | 6.2706 | 6.9787 |
| (0, 0.083, 0.5) | 4.5758 | 4.7597 | 4.7781 | 6.2081 | 6.2698 | 6.9663 |
| (0.2, 0, 0.5) | 4.5405 | 4.7465 | 4.7471 | 6.2096 | 6.2104 | 7.2059 |
| (0, 0.167, 0.25) | 4.6746 | 4.7413 | 4.9011 | 6.2105 | 6.4412 | 6.9894 |
| (0.2, 0.083, 0.5) | 4.5376 | 4.7311 | 4.7638 | 6.2163 | 6.2942 | 7.1333 |
| (0.25, 0.083, 0.375) | 4.5798 | 4.7203 | 4.7970 | 6.2275 | 6.3550 | 7.1294 |
| (0.25, 0.083, −0.375) | 4.5796 | 4.7200 | 4.7972 | 6.2281 | 6.3545 | 7.1297 |
| (0.2, 0.167, 0.25) | 4.5942 | 4.7144 | 4.8447 | 6.2300 | 6.5205 | 7.0483 |
| (0.2, 0.167, −0.25) | 4.5940 | 4.7141 | 4.8448 | 6.2304 | 6.5202 | 7.0484 |
| (0.25, 0, 0.5) | 4.5376 | 4.7501 | 4.7507 | 6.2445 | 6.2453 | 7.2352 |
| (0.25, 0.083, 0.5) | 4.5289 | 4.7329 | 4.7626 | 6.2508 | 6.3266 | 7.1910 |
| (0.3, 0, 0.25) | 4.6194 | 4.7143 | 4.8225 | 6.2644 | 6.3984 | 7.1829 |
| (0.3, 0, −0.25) | 4.6192 | 4.7139 | 4.8226 | 6.2648 | 6.3979 | 7.1832 |
| (0, 0.25, 0) | 4.6866 | 4.7098 | 4.9027 | 6.2896 | 6.7361 | 7.0898 |
| (0.3, 0, 0) | 4.6308 | 4.6814 | 4.7971 | 6.2760 | 6.4460 | 7.1728 |
| (0.1, 0.167, 0.5) | 4.5510 | 4.7301 | 4.7758 | 6.2825 | 6.4354 | 6.9624 |
| (0.05, 0.25, 0) | 4.6788 | 4.7100 | 4.8909 | 6.2981 | 6.7368 | 7.1042 |
| (0.2, 0.167, 0.5) | 4.5124 | 4.7125 | 4.7703 | 6.2879 | 6.4627 | 7.0794 |
| (0, 0.167, 0.5) | 4.5750 | 4.7411 | 4.7727 | 6.2889 | 6.4258 | 6.9164 |
| (0, 0.25, 0.125) | 4.6704 | 4.7091 | 4.8775 | 6.2994 | 6.7238 | 7.0807 |
| (0.05, 0.25, 0.125) | 4.6625 | 4.7088 | 4.8702 | 6.3064 | 6.7246 | 7.0910 |
| (0.05, 0.25, −0.125) | 4.6624 | 4.7088 | 4.8702 | 6.3065 | 6.7245 | 7.0910 |
| (0.3, 0, 0.5) | 4.5387 | 4.7590 | 4.7595 | 6.3082 | 6.3091 | 7.2416 |
| (0.3, 0.167, 0) | 4.5697 | 4.6606 | 4.7788 | 6.3272 | 6.6012 | 7.1737 |
| (0.3, 0.167, 0.25) | 4.5539 | 4.6874 | 4.7860 | 6.3527 | 6.5534 | 7.1371 |
| (0.3, 0.167, −0.25) | 4.5536 | 4.6868 | 4.7862 | 6.3530 | 6.5533 | 7.1374 |
| (0.3, 0.167, 0.5) | 4.4945 | 4.7158 | 4.7527 | 6.3695 | 6.5272 | 7.1856 |
| (0, 0.333, 0) | 4.5718 | 4.6883 | 4.8021 | 6.4320 | 6.9310 | 7.2396 |
| (0.5, 0, 0.5) | 4.5582 | 4.7932 | 4.7937 | 6.7105 | 6.7114 | 6.9666 |
| (0.1, 0.333, 0) | 4.5725 | 4.6789 | 4.7829 | 6.4481 | 6.9480 | 7.2211 |
| (0.4, 0, 0.5) | 4.5502 | 4.7818 | 4.7823 | 6.5180 | 6.5188 | 7.1325 |
| (0.4, 0, −0.25) | 4.5754 | 4.7166 | 4.7761 | 6.4756 | 6.5968 | 7.0962 |
| (0.4, 0, 0.25) | 4.5756 | 4.7170 | 4.7759 | 6.4753 | 6.5970 | 7.0969 |
| (0.4, 0.5, 0.5) | 4.4851 | 4.5059 | 4.5573 | 6.4149 | 6.6856 | 7.0801 |
| (0.2, 0.333, 0) | 4.5800 | 4.6566 | 4.7499 | 6.4498 | 6.9169 | 7.1190 |
| (0.4, 0.167, −0.25) | 4.5225 | 4.6616 | 4.7444 | 6.5573 | 6.6493 | 7.0993 |
| (0.4, 0.167, 0.25) | 4.5228 | 4.6622 | 4.7442 | 6.5572 | 6.6493 | 7.0990 |
| (0.1, 0.333, −0.25) | 4.5392 | 4.6580 | 4.7422 | 6.4749 | 6.9331 | 7.1272 |
| (0.1, 0.333, 0.25) | 4.5393 | 4.6581 | 4.7421 | 6.4748 | 6.9331 | 7.1274 |
| (0.4, 0.167, 0.5) | 4.4875 | 4.7295 | 4.7405 | 6.5495 | 6.6519 | 7.1277 |

BoltzTraP2 returned 5.2225 eV for the valence band's top and 5.9549 eV for the conduction band's bottom. Their difference is a gap of 0.732 eV, against 1.312 eV in the run that relaxed the cell, which had rVV10 and other settings, and no spin–orbit coupling. A semilocal gap is too narrow, and a hybrid functional widens it by mixing in exact exchange. In separate runs in our DFT code, the dielectric-dependent hybrid of r²SCAN made this state's gap 0.653 eV wider than r²SCAN did, so for transport the two sides were moved that much further apart. That matters only for carriers that heat excites across it, and leaves the masses as they are.

A series can swing between its points, so 32 further k-points beside the edges were calculated and kept out of the fit:

| k | V1 calculated | V1 fitted | C1 calculated | C1 fitted |
| --- | --- | --- | --- | --- |
| (−0.004, 0.005, −0.018) | 5.2198 | 5.2197 | 5.9630 | 5.9630 |
| (0.011, −0.026, −0.013) | 5.2142 | 5.2142 | 5.9714 | 5.9714 |
| (−0.028, −0.016, 0.048) | 5.1947 | 5.1946 | 5.9685 | 5.9686 |
| (0.023, −0.068, 0.088) | 5.1374 | 5.1374 | 6.0284 | 6.0284 |
| (−0.004, 0.005, 0.232) | 4.9515 | 4.9508 | 6.0512 | 6.0518 |
| (0.011, −0.026, 0.237) | 4.9455 | 4.9452 | 6.0580 | 6.0582 |
| (−0.028, −0.016, 0.298) | 4.8663 | 4.8686 | 6.0848 | 6.0823 |
| (0.023, −0.068, 0.338) | 4.8409 | 4.8420 | 6.1350 | 6.1337 |
| (−0.004, 0.171, −0.018) | 5.0367 | 5.0367 | 6.1687 | 6.1689 |
| (0.011, 0.14, −0.013) | 5.0882 | 5.0882 | 6.1239 | 6.1239 |
| (−0.028, 0.15, 0.048) | 5.0591 | 5.0590 | 6.1399 | 6.1401 |
| (0.023, 0.099, 0.088) | 5.1099 | 5.1099 | 6.0696 | 6.0695 |
| (0.096, 0.005, −0.018) | 5.1183 | 5.1182 | 5.9594 | 5.9594 |
| (0.111, −0.026, −0.013) | 5.0849 | 5.0848 | 5.9720 | 5.9719 |
| (0.072, −0.016, 0.048) | 5.1474 | 5.1473 | 5.9622 | 5.9622 |
| (0.123, −0.068, 0.088) | 5.0231 | 5.0230 | 6.0195 | 6.0193 |
| (0.096, 0.005, 0.232) | 4.9271 | 4.9265 | 6.0266 | 6.0276 |
| (0.111, −0.026, 0.237) | 4.9157 | 4.9154 | 6.0335 | 6.0339 |
| (0.072, −0.016, 0.298) | 4.8610 | 4.8634 | 6.0720 | 6.0690 |
| (0.123, −0.068, 0.338) | 4.8299 | 4.8312 | 6.1175 | 6.1156 |
| (0.096, 0.005, −0.268) | 4.8867 | 4.8876 | 6.0470 | 6.0458 |
| (0.111, −0.026, −0.263) | 4.8887 | 4.8894 | 6.0479 | 6.0468 |
| (0.072, −0.016, −0.202) | 4.9784 | 4.9773 | 6.0179 | 6.0191 |
| (0.123, −0.068, −0.162) | 4.9774 | 4.9769 | 6.0349 | 6.0355 |
| (0.096, 0.171, −0.018) | 4.9738 | 4.9739 | 6.1756 | 6.1756 |
| (0.111, 0.14, −0.013) | 4.9950 | 4.9952 | 6.1220 | 6.1220 |
| (0.072, 0.15, 0.048) | 5.0257 | 5.0257 | 6.1395 | 6.1391 |
| (0.123, 0.099, 0.088) | 5.0046 | 5.0049 | 6.0592 | 6.0590 |
| (0.196, 0.005, −0.018) | 4.9197 | 4.9197 | 6.0522 | 6.0521 |
| (0.211, −0.026, −0.013) | 4.8934 | 4.8935 | 6.0823 | 6.0821 |
| (0.172, −0.016, 0.048) | 4.9608 | 4.9611 | 6.0202 | 6.0199 |
| (0.223, −0.068, 0.088) | 4.8735 | 4.8734 | 6.1244 | 6.1244 |

Over all the bands, weighted by how near each level is to its edge, the root mean square miss is 0.7 meV. The series doesn't overshoot the calculated edges.

### Valleys and band edges

A valley is a minimum of a band's distance from the gap. Minima with a barrier of under 15 meV between them count as one valley, which is placed at a point of symmetry if it holds one, and its depth is that of its lowest point. These lie within 0.3 eV of their edge. Copies are those that symmetry makes, less any that are joined in that way, and more copies or bands hold more carriers at the same energy.

| Carriers | k | Depth (eV) | Copies | Bands |
| --- | --- | --- | --- | --- |
| holes | (0, 0, 0) | 0.000 | 1 | 1 |
| electrons | (0, 0, 0) | 0.000 | 1 | 1 |
| electrons | (0, 0, 0) | 0.153 | 1 | 1 |
| electrons | (0, 0, 0.5) | 0.239 | 1 | 1 |

The highest valence band is 0.70 eV wide among the calculated points, and the lowest conduction band 0.92 eV.

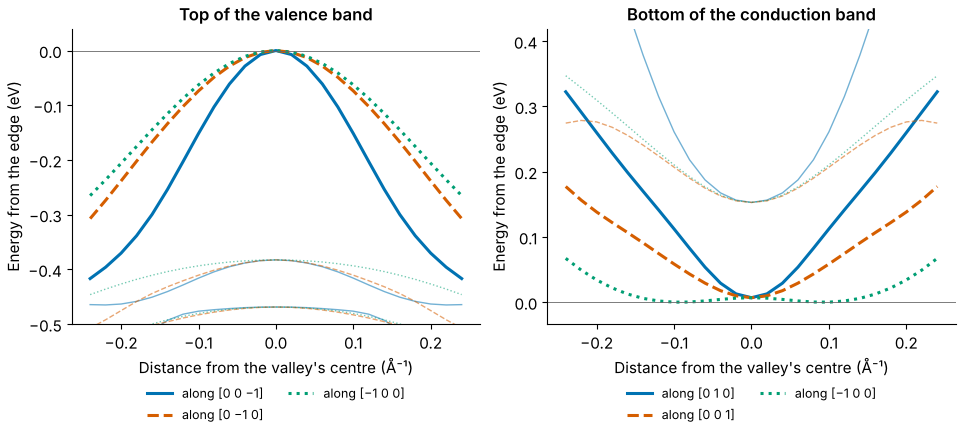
The interpolated bands of PoPtO3 (S1) near each edge, in r²SCAN with spin–orbit coupling, along the three principal axes of that side's conductivity. Thick lines are the band at the edge, and thin ones any of the next three that come into view. The two panels have their own scales.

The band at the holes' edge, in eV from that edge, through k = (0, 0, 0):

| Distance (Å⁻¹) | Along [0 0 −1] | Along [0 −1 0] | Along [−1 0 0] |
| --- | --- | --- | --- |
| −0.24 | −0.4168 | −0.3072 | −0.2652 |
| −0.22 | −0.3960 | −0.2737 | −0.2362 |
| −0.20 | −0.3703 | −0.2383 | −0.2060 |
| −0.18 | −0.3385 | −0.2023 | −0.1753 |
| −0.16 | −0.2996 | −0.1671 | −0.1448 |
| −0.14 | −0.2537 | −0.1336 | −0.1152 |
| −0.12 | −0.2031 | −0.1023 | −0.0876 |
| −0.10 | −0.1517 | −0.0738 | −0.0627 |
| −0.08 | −0.1031 | −0.0489 | −0.0411 |
| −0.06 | −0.0611 | −0.0284 | −0.0236 |
| −0.04 | −0.0284 | −0.0129 | −0.0106 |
| −0.02 | −0.0073 | −0.0033 | −0.0027 |
| 0.00 | 0.0000 | 0.0000 | 0.0000 |
| 0.02 | −0.0073 | −0.0033 | −0.0027 |
| 0.04 | −0.0284 | −0.0129 | −0.0106 |
| 0.06 | −0.0611 | −0.0284 | −0.0236 |
| 0.08 | −0.1031 | −0.0489 | −0.0411 |
| 0.10 | −0.1517 | −0.0738 | −0.0627 |
| 0.12 | −0.2031 | −0.1023 | −0.0876 |
| 0.14 | −0.2537 | −0.1336 | −0.1152 |
| 0.16 | −0.2996 | −0.1671 | −0.1448 |
| 0.18 | −0.3385 | −0.2023 | −0.1753 |
| 0.20 | −0.3703 | −0.2383 | −0.2060 |
| 0.22 | −0.3960 | −0.2737 | −0.2362 |
| 0.24 | −0.4168 | −0.3072 | −0.2652 |

Its rise is its mean move away from the gap at ±0.04 Å⁻¹, and a parabola has m/mₑ = 3.81 eV Å² × k² over that rise. These masses are the fitted series' at this one point, and the next section's average over all the warm carriers.

| Along | Rise (meV) | Mass (mₑ) |
| --- | --- | --- |
| [0 0 −1] | 28.40 | 0.21 |
| [0 −1 0] | 12.90 | 0.47 |
| [−1 0 0] | 10.60 | 0.58 |

The band at the electrons' edge, in eV from that edge, through k = (0, 0, 0):

| Distance (Å⁻¹) | Along [0 1 0] | Along [0 0 1] | Along [−1 0 0] |
| --- | --- | --- | --- |
| −0.24 | 0.3225 | 0.1773 | 0.0672 |
| −0.22 | 0.2912 | 0.1564 | 0.0492 |
| −0.20 | 0.2598 | 0.1382 | 0.0341 |
| −0.18 | 0.2287 | 0.1221 | 0.0219 |
| −0.16 | 0.1987 | 0.1067 | 0.0125 |
| −0.14 | 0.1699 | 0.0909 | 0.0059 |
| −0.12 | 0.1414 | 0.0746 | 0.0019 |
| −0.10 | 0.1123 | 0.0585 | 0.0001 |
| −0.08 | 0.0826 | 0.0432 | 0.0003 |
| −0.06 | 0.0537 | 0.0292 | 0.0020 |
| −0.04 | 0.0292 | 0.0177 | 0.0043 |
| −0.02 | 0.0128 | 0.0098 | 0.0062 |
| 0.00 | 0.0069 | 0.0069 | 0.0069 |
| 0.02 | 0.0128 | 0.0098 | 0.0062 |
| 0.04 | 0.0292 | 0.0177 | 0.0043 |
| 0.06 | 0.0537 | 0.0292 | 0.0020 |
| 0.08 | 0.0826 | 0.0432 | 0.0003 |
| 0.10 | 0.1123 | 0.0585 | 0.0001 |
| 0.12 | 0.1414 | 0.0746 | 0.0019 |
| 0.14 | 0.1699 | 0.0909 | 0.0059 |
| 0.16 | 0.1987 | 0.1067 | 0.0125 |
| 0.18 | 0.2287 | 0.1221 | 0.0219 |
| 0.20 | 0.2598 | 0.1382 | 0.0341 |
| 0.22 | 0.2912 | 0.1564 | 0.0492 |
| 0.24 | 0.3225 | 0.1773 | 0.0672 |

Its rises and masses are found in the same way.

| Along | Rise (meV) | Mass (mₑ) |
| --- | --- | --- |
| [0 1 0] | 22.30 | 0.27 |
| [0 0 1] | 10.80 | 0.56 |
| [−1 0 0] | −2.60 | bends towards the gap |

### Effective masses

The mass that counts for conduction averages over every valley and band that the carriers occupy. With one time τ between collisions, σ = ne²τ/m, so the calculated σ/τ and n give the tensor 1/m without any knowledge of τ.

For holes at 300 K, BoltzTraP2 returned these densities and conductivities, with σ/τ in 10¹⁶ S/(m s):

| Fermi level into the band (eV) | Holes per cm³ | xx | xy | xz | yy | yz | zz |
| --- | --- | --- | --- | --- | --- | --- | --- |
| −0.160 | 1.41×10¹⁶ | 0.0583 | 0.0000 | −0.0001 | 0.0690 | 0.0000 | 0.1519 |
| −0.140 | 3.06×10¹⁶ | 0.1262 | 0.0000 | −0.0001 | 0.1495 | 0.0000 | 0.3290 |
| −0.120 | 6.62×10¹⁶ | 0.2731 | 0.0000 | −0.0003 | 0.3234 | 0.0000 | 0.7118 |
| −0.100 | 1.43×10¹⁷ | 0.5896 | 0.0000 | −0.0006 | 0.6982 | 0.0000 | 1.5368 |
| −0.080 | 3.08×10¹⁷ | 1.2673 | 0.0000 | −0.0014 | 1.5005 | 0.0000 | 3.3023 |
| −0.060 | 6.56×10¹⁷ | 2.6982 | 0.0000 | −0.0029 | 3.1942 | 0.0000 | 7.0281 |
| −0.040 | 1.38×10¹⁸ | 5.6375 | 0.0000 | −0.0061 | 6.6718 | 0.0000 | 14.6717 |
| −0.020 | 2.79×10¹⁸ | 11.3754 | 0.0000 | −0.0124 | 13.4550 | 0.0000 | 29.5576 |
| 0.000 | 5.39×10¹⁸ | 21.6911 | 0.0000 | −0.0237 | 25.6356 | 0.0000 | 56.2098 |
| +0.020 | 9.71×10¹⁸ | 38.3036 | 0.0000 | −0.0413 | 45.2297 | 0.0000 | 98.8600 |
| +0.040 | 1.62×10¹⁹ | 62.0812 | 0.0000 | −0.0626 | 73.2796 | 0.0000 | 159.3800 |
| +0.060 | 2.51×10¹⁹ | 92.7815 | 0.0000 | −0.0804 | 109.6280 | 0.0000 | 236.7210 |
| +0.080 | 3.66×10¹⁹ | 129.4360 | 0.0000 | −0.0878 | 153.4470 | 0.0000 | 328.1020 |
| +0.100 | 5.10×10¹⁹ | 170.8270 | 0.0000 | −0.0851 | 203.8190 | 0.0000 | 430.3100 |
| +0.120 | 6.83×10¹⁹ | 215.7270 | 0.0000 | −0.0796 | 260.0100 | 0.0000 | 540.2980 |
| +0.140 | 8.91×10¹⁹ | 262.9280 | 0.0000 | −0.0764 | 321.5360 | 0.0000 | 655.2550 |

Between those rows, the 1.0×10¹⁷ holes per cm³ of a net doping of 10¹⁷ have this σ/τ, in the same unit:

```
    0.4125     0.0000    -0.0004
    0.0000     0.4884     0.0000
   -0.0004     0.0000     1.0751
```

Dividing by ne²/mₑ = 0.2818, also in that unit, gives 1/m in 1/mₑ:

```
    1.464     0.000    -0.002
    0.000     1.733     0.000
   -0.002     0.000     3.815
```

Its principal masses are 0.26 along [0 0 1], 0.58 along [0 1 0] and 0.68 along [1 0 0]. The conductivity mass of grains side by side is their harmonic mean, 0.428 mₑ. The Fermi level lies 0.109 eV from the edge, inside the gap, where one parabolic band of free electrons would hold 3.64×10¹⁷ per cm³. The density-of-states mass is therefore (1.00×10¹⁷/3.64×10¹⁷)^(2/3) = 0.422 mₑ.

With four different tenths of the k-points left out of the fit, though never the two at the edges, the conductivity mass is 0.4278, 0.4277, 0.4275 and 0.4277. Its largest change, 3.3×10⁻⁴ mₑ, is taken as the error from the sampling.

For electrons at 300 K, BoltzTraP2 returned these densities and conductivities, with σ/τ in 10¹⁶ S/(m s):

| Fermi level into the band (eV) | Electrons per cm³ | xx | xy | xz | yy | yz | zz |
| --- | --- | --- | --- | --- | --- | --- | --- |
| −0.205 | 1.27×10¹⁶ | 0.0166 | 0.0000 | 0.0000 | 0.0874 | 0.0000 | 0.0294 |
| −0.185 | 2.75×10¹⁶ | 0.0361 | 0.0000 | −0.0001 | 0.1894 | 0.0000 | 0.0638 |
| −0.165 | 5.95×10¹⁶ | 0.0782 | 0.0000 | −0.0002 | 0.4106 | 0.0000 | 0.1382 |
| −0.145 | 1.29×10¹⁷ | 0.1694 | 0.0000 | −0.0004 | 0.8893 | 0.0000 | 0.2992 |
| −0.125 | 2.79×10¹⁷ | 0.3666 | 0.0000 | −0.0008 | 1.9244 | 0.0000 | 0.6475 |
| −0.105 | 6.03×10¹⁷ | 0.7923 | 0.0000 | −0.0017 | 4.1560 | 0.0000 | 1.3980 |
| −0.085 | 1.30×10¹⁸ | 1.7061 | 0.0000 | −0.0037 | 8.9369 | 0.0000 | 3.0053 |
| −0.065 | 2.77×10¹⁸ | 3.6469 | 0.0000 | −0.0079 | 19.0455 | 0.0000 | 6.4004 |
| −0.045 | 5.84×10¹⁸ | 7.6803 | 0.0000 | −0.0167 | 39.8577 | 0.0000 | 13.3764 |
| −0.025 | 1.19×10¹⁹ | 15.7241 | 0.0000 | −0.0340 | 80.5988 | 0.0000 | 26.9797 |
| −0.005 | 2.32×10¹⁹ | 30.6990 | 0.0000 | −0.0659 | 153.8670 | 0.0000 | 51.2755 |
| +0.015 | 4.21×10¹⁹ | 56.0137 | 0.0000 | −0.1195 | 270.8770 | 0.0000 | 89.6689 |
| +0.035 | 7.05×10¹⁹ | 94.4056 | 0.0000 | −0.2013 | 434.6890 | 0.0000 | 142.7410 |

Between those rows, the 1.0×10¹⁷ electrons per cm³ of a net doping of 10¹⁷ have this σ/τ, in the same unit:

```
    0.1313     0.0000    -0.0003
    0.0000     0.6896     0.0000
   -0.0003     0.0000     0.2320
```

Dividing by ne²/mₑ = 0.2818, also in that unit, gives 1/m in 1/mₑ:

```
    0.466     0.000    -0.001
    0.000     2.447     0.000
   -0.001     0.000     0.823
```

Its principal masses are 0.41 along [0 1 0], 1.2 along [0 0 1] and 2.1 along [1 0 0]. The conductivity mass of grains side by side is their harmonic mean, 0.803 mₑ. The Fermi level lies 0.152 eV from the edge, inside the gap, where one parabolic band of free electrons would hold 7.03×10¹⁶ per cm³. The density-of-states mass is therefore (1.00×10¹⁷/7.03×10¹⁶)^(2/3) = 1.27 mₑ.

With four different tenths of the k-points left out of the fit, though never the two at the edges, the conductivity mass is 0.8034, 0.8037, 0.8031 and 0.8022. Its largest change, 8.6×10⁻⁴ mₑ, is taken as the error from the sampling. BoltzTraP2's four fits and sums, for both carriers, took 22 s on 4 CPUs (AMD EPYC).

Hotter carriers reach further from the edge, where a band is no longer a parabola and other valleys begin:

| Carriers | T (K) | Lightest | Middle | Heaviest | Conductivity mass | Density-of-states mass |
| --- | --- | --- | --- | --- | --- | --- |
| holes | 300 | 0.262 | 0.577 | 0.683 | 0.428 | 0.422 |
| holes | 600 | 0.364 | 0.754 | 0.927 | 0.583 | 0.500 |
| holes | 900 | 0.664 | 1.22 | 1.68 | 1.03 | 0.700 |
| electrons | 300 | 0.409 | 1.21 | 2.15 | 0.803 | 1.27 |
| electrons | 600 | 0.529 | 1.67 | 2.13 | 1.01 | 1.34 |
| electrons | 900 | 0.638 | 2.22 | 2.34 | 1.23 | 1.46 |

### Polarons

A carrier in a polar crystal polarises the ions round it, and drags that cloud along. The coupling comes from the gap between the electronic permittivity ε∞ and the static one ε₀, which were calculated with the infrared response:

```
    7.076     0.000    -0.001
    0.000    10.165     0.000
   -0.001     0.000     9.458
```

```
   21.230     0.000     0.001
    0.000    50.716     0.000
    0.001     0.000    17.309
```

For long waves along x, y and z the longitudinal modes are the zeros of ε(ω), and each contributes a part of 1/ε∞ − 1/ε₀, here divided by three for the mean over the directions. The strongest are:

| Wave along | Energy (meV) | Frequency (THz) | Part of 1/ε∞ − 1/ε₀ |
| --- | --- | --- | --- |
| x | 15.6 | 3.78 | 0.0092 |
| x | 82.8 | 20.02 | 0.0087 |
| y | 57.1 | 13.81 | 0.0076 |
| y | 77.4 | 18.71 | 0.0064 |
| z | 69.2 | 16.74 | 0.0063 |
| x | 53.2 | 12.87 | 0.0057 |
| y | 20.9 | 5.06 | 0.0041 |
| y | 16.4 | 3.95 | 0.0039 |
| y | 12.5 | 3.01 | 0.0039 |
| x | 31.0 | 7.50 | 0.0035 |
| z | 9.9 | 2.40 | 0.0025 |
| z | 16.0 | 3.87 | 0.0024 |
| z | 26.6 | 6.43 | 0.0018 |
| x | 20.9 | 5.06 | 0.0018 |
| z | 32.9 | 7.95 | 0.0016 |
| x | 66.6 | 16.10 | 0.0012 |
| x | 22.9 | 5.53 | 0.0011 |
| z | 23.1 | 5.58 | 0.0011 |
| z | 78.3 | 18.94 | 0.0003 |

All of them add up to 0.0736. They are replaced by the one phonon that a slow carrier would absorb as often, which is 30.1 meV at 300 K.

For holes, with their conductivity mass at 300 K, Fröhlich's coupling is α = (1/ε∞ − 1/ε₀) √(m Ry/ħω) = 0.0736 × √(0.428 × 13.606/0.0301) = 1.02. Feynman's model ties the carrier by a spring to a second particle that stands for the cloud, and chooses its two frequencies v and w, in units of ω, to make the energy least. At 0 K they are 3.11 and 2.87, which binds the polaron by 31.2 meV. At 300 K the free energy is least for 6.32 and 5.65. The length √(ħ/mω) is 24.3 Å, so the radius is 24.3 × √(3v/(2(v² − w²))) = 27 Å. That spans many atoms, so the continuum applies. The mass rises by a factor of about (v/w)² = 1.25, and Hellwarth and Biaggio's formula gives a mobility of 70 cm²/(V s).

For electrons, with their conductivity mass at 300 K, Fröhlich's coupling is α = (1/ε∞ − 1/ε₀) √(m Ry/ħω) = 0.0736 × √(0.803 × 13.606/0.0301) = 1.40. Feynman's model ties the carrier by a spring to a second particle that stands for the cloud, and chooses its two frequencies v and w, in units of ω, to make the energy least. At 0 K they are 3.16 and 2.81, which binds the polaron by 43.0 meV. At 300 K the free energy is least for 6.48 and 5.55. The length √(ħ/mω) is 17.8 Å, so the radius is 17.8 × √(3v/(2(v² − w²))) = 17 Å. That spans many atoms, so the continuum applies. The mass rises by a factor of about (v/w)² = 1.37, and Hellwarth and Biaggio's formula gives a mobility of 25 cm²/(V s).

| Carriers | T (K) | Phonon (meV) | α | v | w | Radius (Å) | Mobility (cm²/(V s)) |
| --- | --- | --- | --- | --- | --- | --- | --- |
| holes | 300 | 30.1 | 1.02 | 6.32 | 5.65 | 27 | 70 |
| holes | 600 | 31.4 | 1.00 | 11.40 | 10.51 | 22 | 43 |
| holes | 900 | 31.5 | 1.00 | 16.75 | 15.66 | 20 | 34 |
| electrons | 300 | 30.1 | 1.40 | 6.48 | 5.55 | 17 | 25 |
| electrons | 600 | 31.4 | 1.37 | 11.62 | 10.37 | 14 | 16 |
| electrons | 900 | 31.5 | 1.37 | 17.00 | 15.49 | 13 | 13 |

The model takes one round, parabolic band, with its mass at 300 K in every row, and one phonon, and leaves out the short-range pull of the lattice, which can trap a carrier even where the radius is large. Unlike the Boltzmann solver below, it allows for a collision that only deflects a carrier slightly, and doesn't follow hot carriers into other parts of the bands.

### Deformation potentials

A sound wave scatters a carrier by moving its level. So the cell was stretched and sheared by ±1% in each of the six ways, which takes 10 distinct runs, and every level was followed on a 5×4×3 mesh, without spin–orbit coupling. The atoms shift with each strain, as they would in a sound wave, by the linear response of the potential PET-MAD, at most 0.033 Å here. Without rVV10 the cell isn't quite at rest, so a strain can lower the energy. A periodic cell has no vacuum to measure from, so levels are measured from the mean electrostatic potential at the atoms' cores. The table has the highest valence and lowest conduction levels on that mesh. The first strained cell took 303 s on 16 CPUs (AMD EPYC).

For the unstrained cell VASP printed:

```
       N       E                     dE             d eps       ncg     rms          rms(c)
DAV:   1    -0.531636607871E+03   -0.53164E+03   -0.47201E+00 11064   0.171E+01    0.138E+01
DAV:   2    -0.531554564371E+03    0.82044E-01   -0.63315E-01 13456   0.583E+00    0.420E+00
DAV:   3    -0.531556883815E+03   -0.23194E-02   -0.73601E-02 13992   0.199E+00    0.164E+00
DAV:   4    -0.531558465311E+03   -0.15815E-02   -0.92673E-03 12776   0.678E-01    0.441E-01
DAV:   5    -0.531558769870E+03   -0.30456E-03   -0.19149E-03 12416   0.344E-01    0.216E-01
DAV:   6    -0.531558712275E+03    0.57595E-04   -0.25961E-04  8576   0.169E-01    0.835E-02
DAV:   7    -0.531558737969E+03   -0.25694E-04   -0.74239E-05  5160   0.756E-02    0.229E-02
DAV:   8    -0.531558737879E+03    0.89669E-07   -0.35321E-05  4608   0.760E-02
   1 F= -.53155874E+03 E0= -.53155874E+03  d E =-.670869-110
```

Its potentials at the cores, in eV, are O −119.7687, O −119.7674, O −119.7694, O −119.7679, O −119.3142, O −119.3168, O −119.3113, O −119.3133, O −119.3112, O −119.3133, O −119.3142, O −119.3168, Pt −96.2086, Pt −96.2089, Pt −96.2085, Pt −96.2089, Po −65.1136, Po −65.1136, Po −65.1134 and Po −65.1139. A shift in the table is the change in a level less the change in their mean.

| Strain | Energy change (meV) | Core potential (eV) | Valence top (eV) | Conduction bottom (eV) | Top's shift (meV) | Bottom's shift (meV) |
| --- | --- | --- | --- | --- | --- | --- |
| none | 0.0 | −103.9437 | 5.1772 | 6.5213 | 0.0 | 0.0 |
| +xx | −24.3 | −104.0486 | 5.0375 | 6.4104 | −34.8 | −6.0 |
| −xx | 37.8 | −103.8372 | 5.3144 | 6.6339 | +30.7 | +6.1 |
| +yy | −14.7 | −104.0477 | 5.0573 | 6.3947 | −15.9 | −22.6 |
| −yy | 42.0 | −103.8378 | 5.2984 | 6.6489 | +15.3 | +21.7 |
| +zz | −10.9 | −104.0472 | 5.0225 | 6.4328 | −51.2 | +15.0 |
| −zz | 43.6 | −103.8387 | 5.3292 | 6.6098 | +47.0 | −16.5 |
| +yz | 6.7 | −103.9437 | 5.1780 | 6.5212 | +0.8 | −0.1 |
| +xz | 4.3 | −103.9431 | 5.1775 | 6.4956 | −0.3 | −26.3 |
| −xz | 4.3 | −103.9431 | 5.1775 | 6.4962 | −0.3 | −25.7 |
| +xy | 6.4 | −103.9440 | 5.1777 | 6.5212 | +0.8 | +0.2 |

A deformation potential is the size of a level's shift over the strain, averaged over both signs. AMSET takes each level's own. To sum them up, each level counts by exp(−ΔE/30 meV), where ΔE is its distance from the edge. These levels have 100% of the weight at the holes' edge, with their potentials in eV:

| Level | k | ΔE (meV) | Weight | xx | yy | zz | yz | xz | xy |
| --- | --- | --- | --- | --- | --- | --- | --- | --- | --- |
| V1 | (0, 0, 0) | 0 | 1.000 | 3.27 | 1.56 | 4.91 | 0.08 | 0.03 | 0.08 |

These levels have 99% of the weight at the electrons' edge without spin–orbit coupling (which moves that edge elsewhere), with their potentials in eV:

| Level | k | ΔE (meV) | Weight | xx | yy | zz | yz | xz | xy |
| --- | --- | --- | --- | --- | --- | --- | --- | --- | --- |
| C1 | (0.2, 0, 0.333) | 0 | 0.205 | 0.60 | 2.22 | 1.57 | 0.01 | 1.96 | 0.02 |
| C1 | (−0.2, 0, −0.333) | 0 | 0.205 | 0.60 | 2.22 | 1.57 | 0.01 | 1.96 | 0.02 |
| C1 | (0.2, 0, −0.333) | 1 | 0.202 | 0.60 | 2.22 | 1.59 | 0.01 | 1.94 | 0.02 |
| C1 | (−0.2, 0, 0.333) | 1 | 0.202 | 0.60 | 2.22 | 1.59 | 0.01 | 1.94 | 0.02 |
| C1 | (0, 0, 0) | 54 | 0.034 | 2.02 | 0.99 | 2.50 | 0.07 | 0.18 | 0.14 |
| C2 | (0.2, 0, −0.333) | 60 | 0.028 | 0.49 | 2.68 | 0.28 | 0.06 | 1.82 | 0.03 |
| C2 | (−0.2, 0, 0.333) | 60 | 0.028 | 0.49 | 2.68 | 0.28 | 0.06 | 1.82 | 0.03 |
| C2 | (0.2, 0, 0.333) | 60 | 0.028 | 0.49 | 2.68 | 0.28 | 0.05 | 1.84 | 0.04 |
| C2 | (−0.2, 0, −0.333) | 60 | 0.028 | 0.49 | 2.68 | 0.28 | 0.05 | 1.84 | 0.04 |
| C1 | (0, 0, 0.333) | 73 | 0.018 | 0.02 | 4.82 | 0.65 | 0.00 | 0.16 | 0.01 |
| C1 | (0, 0, −0.333) | 73 | 0.018 | 0.02 | 4.82 | 0.65 | 0.00 | 0.16 | 0.01 |

The mean over all the levels is:

```
    0.63     0.02     1.81
    0.02     2.32     0.01
    1.81     0.01     1.44
```

### Mobility from the Boltzmann equation

AMSET 0.6.0 sums each state's rate of scattering into all the others, weighted by the overlaps of their orbitals (from the strained runs' mesh, without spin–orbit coupling), and then solves the Boltzmann equation with each state's own time. It counts polar optical phonons, from the permittivities and the one effective phonon above; sound waves, from the deformation potentials and the elastic constants; and ionised dopants, screened by the carriers. The carriers aren't allowed to screen the phonons' fields. To shorten its table of energies, AMSET is given a gap of 25 kT at most, which shows in the Fermi levels that it prints and lets heat excite too many carriers. That can spoil the conductivity and the Seebeck coefficient of the lightest doping, of which only the mobility is used. The elastic constants from the calculation of the elasticity, in GPa, were:

```
   66.8    73.1    67.6     0.0     0.0     0.0
   73.1   154.4    40.7     0.0     0.0     0.0
   67.6    40.7   119.1     0.0     0.0     0.0
    0.0     0.0     0.0    75.6     0.0     0.0
    0.0     0.0     0.0     0.0    39.0     0.0
    0.0     0.0     0.0     0.0     0.0    60.3
```

For holes at 300 K the rates were summed on a 37×27×17 mesh. Its first doping is so light that it stands for the pure crystal, and a negative one means electrons. AMSET printed:

```
DOS parameters:
  ├── emin: -0.73 eV
  ├── emax: 1.12 eV
  ├── dos weight: 2
  └── n points: 429
Generating tetrahedral DOS:
  └── time: 1.3032 s
Intrinsic DOS Fermi level: 0.3231 eV
Calculated Fermi levels:
  conc [cm⁻³]    temp [K]    E_fermi [eV]
-------------  ----------  --------------
     1.00e+15         300          0.2225
     3.00e+17         300          0.0747
     1.00e+18         300          0.0428
     3.00e+18         300          0.0122
     1.00e+19         300         -0.0265
     3.00e+19         300         -0.0736
     1.00e+20         300         -0.1522
     3.00e+20         300         -0.2528
Calculated Fermi–Dirac cut-offs:
  ├── min: -0.522 eV
  └── max: 0.018 eV
Scattering mechanisms to be calculated: ADP, IMP, POP
Initializing deformation potential interpolator
Inverse screening length (β) and impurity concentration (Nᵢᵢ):
  conc [cm⁻³]    temp [K]    β² [a₀⁻²]    Nᵢᵢ [cm⁻³]
-------------  ----------  -----------  ------------
     1.00e+15         300     6.62e-08      1.00e+15
     3.00e+17         300     1.95e-05      3.00e+17
     1.00e+18         300     6.31e-05      1.00e+18
     3.00e+18         300     1.75e-04      3.00e+18
     1.00e+19         300     4.71e-04      1.00e+19
     3.00e+19         300     9.90e-04      3.00e+19
     1.00e+20         300     2.12e-03      1.00e+20
     3.00e+20         300     5.19e-03      3.00e+20
Initializing POP scattering
  ├── average N_po: 0.4538
  ├── ω_po: 45.73 2π THz
  └── ħω: 0.0301 eV
Forking 16 processes to calculate scattering
  └── time: 0.9164 s
Scattering information:
  └── # ir k-points: 4410
Calculating rates for spin-up band 1
  ├── # k-points within Fermi–Dirac cut-offs: 0
  └── time: 0.0120 s
Calculating rates for spin-up band 2
  ├── # k-points within Fermi–Dirac cut-offs: 0
  └── time: 0.0072 s
Calculating rates for spin-up band 3
  ├── # k-points within Fermi–Dirac cut-offs: 1753
  └── time: 217.9278 s
Calculating rates for spin-up band 4
  ├── # k-points within Fermi–Dirac cut-offs: 10463
  └── time: 1133.1931 s
Calculating rates for spin-up band 5
  ├── # k-points within Fermi–Dirac cut-offs: 14615
  └── time: 1150.4969 s
Calculating rates for spin-up band 6
  ├── # k-points within Fermi–Dirac cut-offs: 0
  └── time: 0.0037 s
Interpolating missing scattering rates
  └── time: 0.1564 s
Filling scattering rates [s⁻¹] outside FD cutoffs with:
  conc [cm⁻³]    temp [K]       ADP       IMP       POP
-------------  ----------  --------  --------  --------
     1.00e+15         300  5.92e+12  3.47e+10  2.41e+14
     3.00e+17         300  5.92e+12  7.36e+11  2.41e+14
     1.00e+18         300  5.92e+12  1.45e+12  2.41e+14
     3.00e+18         300  5.92e+12  2.73e+12  2.41e+14
     1.00e+19         300  5.92e+12  5.60e+12  2.40e+14
     3.00e+19         300  5.92e+12  1.13e+13  2.40e+14
     1.00e+20         300  5.92e+12  2.39e+13  2.40e+14
     3.00e+20         300  5.92e+12  3.85e+13  2.39e+14
Calculating conductivity, Seebeck, and electronic thermal conductivity
  └── time: 0.5181 s
Calculating overall mobility
  └── time: 0.4077 s
Average conductivity (σ), Seebeck (S) and mobility (μ) results:
  conc [cm⁻³]    temp [K]    σ [S/m]    S [µV/K]    μ [cm²/Vs]
-------------  ----------  ---------  ----------  ------------
     1.00e+15         300   9.32e-01    9.26e+02          58.0
     3.00e+17         300   2.67e+02    4.40e+02          55.5
     1.00e+18         300   8.44e+02    3.40e+02          52.7
     3.00e+18         300   2.29e+03    2.53e+02          47.7
     1.00e+19         300   6.24e+03    1.71e+02          39.0
     3.00e+19         300   1.47e+04    1.11e+02          30.7
     1.00e+20         300   3.42e+04    6.05e+01          21.4
     3.00e+20         300   5.74e+04    2.77e+01          11.9
```

Without the dopants' scattering, the mobility that it returned for the pure crystal is, in cm²/(V s):

```
   32.70     0.00    -2.63
    0.00    38.46     0.00
   -2.63     0.00   103.19
```

Its mean is 58.1, and a coarser mesh of 29×21×13 gives 56.4. Single entries are less sure, and any that symmetry forbids come from the mesh. By how much the mobility falls as each cause's rates rise, the scattering is 99% by polar optical phonons and 1% by sound waves' deformation of the bands. With a mass of 0.428 mₑ the time between collisions is τ = μm/e = 14 fs. The thermal speed √(3kT/m) is 1.8 Å/fs, so the free path is 25 Å. AMSET's two meshes together took 3303 s on 16 CPUs (Intel Xeon).

| Holes per cm³ | Fermi level into the band (eV) | μ xx | μ yy | μ zz | Mean μ | Mean without the dopants' scattering |
| --- | --- | --- | --- | --- | --- | --- |
| 3×10¹⁷ | −0.075 | 31.3 | 37.0 | 98.0 | 55.5 | 57.4 |
| 10¹⁸ | −0.043 | 30.0 | 35.6 | 92.5 | 52.7 | 55.8 |
| 3×10¹⁸ | −0.012 | 27.8 | 33.0 | 82.5 | 47.7 | 51.9 |
| 10¹⁹ | +0.026 | 23.7 | 28.2 | 65.0 | 39.0 | 42.9 |
| 3×10¹⁹ | +0.074 | 19.2 | 22.9 | 49.9 | 30.7 | 33.6 |
| 10²⁰ | +0.152 | 13.6 | 17.1 | 33.4 | 21.4 | 23.8 |
| 3×10²⁰ | +0.253 | 7.33 | 10.9 | 17.6 | 11.9 | 13.4 |

For holes at 600 K the rates were summed on a 29×21×13 mesh. Its first doping is so light that it stands for the pure crystal, and a negative one means electrons. AMSET printed:

```
Average conductivity (σ), Seebeck (S) and mobility (μ) results:
  conc [cm⁻³]    temp [K]    σ [S/m]    S [µV/K]    μ [cm²/Vs]
-------------  ----------  ---------  ----------  ------------
     1.00e+15         600   2.42e-01    1.01e+03          14.5
     3.00e+17         600   6.89e+01    5.65e+02          14.3
     1.00e+18         600   2.27e+02    4.62e+02          14.2
     3.00e+18         600   6.63e+02    3.70e+02          13.8
     1.00e+19         600   2.06e+03    2.72e+02          12.9
     3.00e+19         600   5.37e+03    1.91e+02          11.2
     1.00e+20         600   1.31e+04    1.16e+02           8.2
     3.00e+20         600   2.30e+04    6.31e+01           4.8
```

Without the dopants' scattering, the mobility that it returned for the pure crystal is, in cm²/(V s):

```
    8.67     0.00    -0.46
    0.00    10.82     0.00
   -0.46     0.00    23.94
```

Its mean is 14.5, and a coarser mesh of 23×17×11 gives 14.8. By how much the mobility falls as each cause's rates rise, the scattering is 99% by polar optical phonons and 1% by sound waves' deformation of the bands. With a mass of 0.583 mₑ the time between collisions is τ = μm/e = 4.8 fs. The thermal speed √(3kT/m) is 2.2 Å/fs, so the free path is 10 Å. AMSET's two meshes together took 2451 s on 16 CPUs (Intel Xeon).

| Holes per cm³ | Fermi level into the band (eV) | μ xx | μ yy | μ zz | Mean μ | Mean without the dopants' scattering |
| --- | --- | --- | --- | --- | --- | --- |
| 3×10¹⁷ | −0.222 | 8.58 | 10.7 | 23.7 | 14.3 | 14.4 |
| 10¹⁸ | −0.159 | 8.47 | 10.6 | 23.4 | 14.2 | 14.4 |
| 3×10¹⁸ | −0.101 | 8.27 | 10.3 | 22.8 | 13.8 | 14.1 |
| 10¹⁹ | −0.035 | 7.77 | 9.74 | 21.1 | 12.9 | 13.4 |
| 3×10¹⁹ | +0.030 | 6.83 | 8.65 | 18.1 | 11.2 | 11.7 |
| 10²⁰ | +0.116 | 5.04 | 6.69 | 12.8 | 8.17 | 8.64 |
| 3×10²⁰ | +0.210 | 2.90 | 4.35 | 7.12 | 4.79 | 5.08 |

For holes at 900 K the rates were summed on a 25×17×11 mesh. Its first doping is so light that it stands for the pure crystal, and a negative one means electrons. AMSET printed:

```
Average conductivity (σ), Seebeck (S) and mobility (μ) results:
  conc [cm⁻³]    temp [K]    σ [S/m]    S [µV/K]    μ [cm²/Vs]
-------------  ----------  ---------  ----------  ------------
     1.00e+15         900   2.17e+00    1.13e+02           4.6
     3.00e+17         900   2.21e+01    6.53e+02           4.6
     1.00e+18         900   7.30e+01    5.55e+02           4.6
     3.00e+18         900   2.16e+02    4.61e+02           4.5
     1.00e+19         900   6.96e+02    3.60e+02           4.3
     3.00e+19         900   1.93e+03    2.71e+02           4.0
     1.00e+20         900   5.22e+03    1.83e+02           3.3
     3.00e+20         900   1.06e+04    1.16e+02           2.2
     1.00e+21         900   1.74e+04    6.28e+01           1.1
```

Without the dopants' scattering, the mobility that it returned for the pure crystal is, in cm²/(V s):

```
    2.76     0.00    -0.11
    0.00     3.78     0.00
   -0.11     0.00     7.28
```

Its mean is 4.61, and a coarser mesh of 19×15×9 gives 4.60. By how much the mobility falls as each cause's rates rise, the scattering is 99% by polar optical phonons and 1% by sound waves' deformation of the bands. With a mass of 1.03 mₑ the time between collisions is τ = μm/e = 2.7 fs. The thermal speed √(3kT/m) is 2.0 Å/fs, so the free path is 5.4 Å. That is only a few atomic spacings, so band transport is doubtful here. AMSET's two meshes together took 1854 s on 16 CPUs (AMD EPYC).

| Holes per cm³ | Fermi level into the band (eV) | μ xx | μ yy | μ zz | Mean μ | Mean without the dopants' scattering |
| --- | --- | --- | --- | --- | --- | --- |
| 3×10¹⁷ | −0.424 | 2.75 | 3.76 | 7.24 | 4.58 | 4.60 |
| 10¹⁸ | −0.330 | 2.73 | 3.74 | 7.19 | 4.55 | 4.59 |
| 3×10¹⁸ | −0.245 | 2.70 | 3.70 | 7.10 | 4.50 | 4.55 |
| 10¹⁹ | −0.150 | 2.61 | 3.59 | 6.84 | 4.34 | 4.44 |
| 3×10¹⁹ | −0.062 | 2.41 | 3.35 | 6.28 | 4.01 | 4.14 |
| 10²⁰ | +0.040 | 1.96 | 2.81 | 5.00 | 3.26 | 3.40 |
| 3×10²⁰ | +0.141 | 1.32 | 2.05 | 3.26 | 2.21 | 2.32 |
| 10²¹ | +0.260 | 0.610 | 1.17 | 1.47 | 1.08 | 1.14 |

For electrons at 300 K the rates were summed on a 39×29×19 mesh. Its first doping is so light that it stands for the pure crystal, and a negative one means electrons. AMSET printed:

```
DOS parameters:
  ├── emin: -0.47 eV
  ├── emax: 1.35 eV
  ├── dos weight: 2
  └── n points: 424
Generating tetrahedral DOS:
  └── time: 1.4079 s
Intrinsic DOS Fermi level: 0.3231 eV
Calculated Fermi levels:
  conc [cm⁻³]    temp [K]    E_fermi [eV]
-------------  ----------  --------------
    -1.00e+15         300          0.3776
    -3.00e+17         300          0.5251
    -1.00e+18         300          0.5564
    -3.00e+18         300          0.5853
    -1.00e+19         300          0.6181
    -3.00e+19         300          0.6514
    -1.00e+20         300          0.6984
    -3.00e+20         300          0.7648
    -1.00e+21         300          0.8815
Calculated Fermi–Dirac cut-offs:
  ├── min: 0.615 eV
  └── max: 1.146 eV
Scattering mechanisms to be calculated: ADP, IMP, POP
Initializing deformation potential interpolator
Inverse screening length (β) and impurity concentration (Nᵢᵢ):
  conc [cm⁻³]    temp [K]    β² [a₀⁻²]    Nᵢᵢ [cm⁻³]
-------------  ----------  -----------  ------------
    -1.00e+15         300     6.62e-08      1.00e+15
    -3.00e+17         300     1.97e-05      3.00e+17
    -1.00e+18         300     6.53e-05      1.00e+18
    -3.00e+18         300     1.92e-04      3.00e+18
    -1.00e+19         300     6.02e-04      1.00e+19
    -3.00e+19         300     1.55e-03      3.00e+19
    -1.00e+20         300     3.59e-03      1.00e+20
    -3.00e+20         300     6.68e-03      3.00e+20
    -1.00e+21         300     1.46e-02      1.00e+21
Initializing POP scattering
  ├── average N_po: 0.4538
  ├── ω_po: 45.73 2π THz
  └── ħω: 0.0301 eV
Forking 16 processes to calculate scattering
  └── time: 1.3163 s
Scattering information:
  └── # ir k-points: 5565
Calculating rates for spin-up band 1
  ├── # k-points within Fermi–Dirac cut-offs: 0
  └── time: 0.0143 s
Calculating rates for spin-up band 2
  ├── # k-points within Fermi–Dirac cut-offs: 14017
  └── time: 1630.6035 s
Calculating rates for spin-up band 3
  ├── # k-points within Fermi–Dirac cut-offs: 4975
  └── time: 672.8769 s
Interpolating missing scattering rates
  └── time: 0.1591 s
Filling scattering rates [s⁻¹] outside FD cutoffs with:
  conc [cm⁻³]    temp [K]       ADP       IMP       POP
-------------  ----------  --------  --------  --------
    -1.00e+15         300  2.85e+12  1.11e+10  1.60e+14
    -3.00e+17         300  2.85e+12  2.17e+11  1.60e+14
    -1.00e+18         300  2.85e+12  4.18e+11  1.60e+14
    -3.00e+18         300  2.85e+12  7.66e+11  1.60e+14
    -1.00e+19         300  2.85e+12  1.46e+12  1.60e+14
    -3.00e+19         300  2.85e+12  2.58e+12  1.60e+14
    -1.00e+20         300  2.85e+12  5.08e+12  1.59e+14
    -3.00e+20         300  2.85e+12  9.64e+12  1.59e+14
    -1.00e+21         300  2.85e+12  1.62e+13  1.56e+14
Calculating conductivity, Seebeck, and electronic thermal conductivity
  └── time: 0.6183 s
Calculating overall mobility
  └── time: 0.5506 s
Average conductivity (σ), Seebeck (S) and mobility (μ) results:
  conc [cm⁻³]    temp [K]    σ [S/m]    S [µV/K]    μ [cm²/Vs]
-------------  ----------  ---------  ----------  ------------
    -1.00e+15         300   3.64e-01   -1.05e+03          22.6
    -3.00e+17         300   1.05e+02   -5.76e+02          21.8
    -1.00e+18         300   3.38e+02   -4.74e+02          21.1
    -3.00e+18         300   9.65e+02   -3.84e+02          20.1
    -1.00e+19         300   2.93e+03   -2.88e+02          18.3
    -3.00e+19         300   7.65e+03   -2.07e+02          15.9
    -1.00e+20         300   2.13e+04   -1.35e+02          13.3
    -3.00e+20         300   5.58e+04   -8.07e+01          11.6
    -1.00e+21         300   1.33e+05   -2.83e+01           8.3
```

Without the dopants' scattering, the mobility that it returned for the pure crystal is, in cm²/(V s):

```
    7.86     0.00    -0.12
    0.00    45.10     0.00
   -0.12     0.00    15.03
```

Its mean is 22.7, and a coarser mesh of 31×23×15 gives 24.7. By how much the mobility falls as each cause's rates rise, the scattering is 99% by polar optical phonons and 1% by sound waves' deformation of the bands. With a mass of 0.803 mₑ the time between collisions is τ = μm/e = 10 fs. The thermal speed √(3kT/m) is 1.3 Å/fs, so the free path is 13 Å. AMSET's two meshes together took 3091 s on 16 CPUs (AMD EPYC).

| Electrons per cm³ | Fermi level into the band (eV) | μ xx | μ yy | μ zz | Mean μ | Mean without the dopants' scattering |
| --- | --- | --- | --- | --- | --- | --- |
| 3×10¹⁷ | −0.121 | 7.62 | 43.3 | 14.4 | 21.8 | 22.6 |
| 10¹⁸ | −0.090 | 7.45 | 41.9 | 14.0 | 21.1 | 22.4 |
| 3×10¹⁸ | −0.061 | 7.21 | 39.7 | 13.3 | 20.1 | 22.0 |
| 10¹⁹ | −0.028 | 6.83 | 35.8 | 12.2 | 18.3 | 20.6 |
| 3×10¹⁹ | +0.005 | 6.38 | 30.7 | 10.7 | 15.9 | 17.8 |
| 10²⁰ | +0.052 | 6.02 | 25.3 | 8.54 | 13.3 | 14.5 |
| 3×10²⁰ | +0.118 | 6.13 | 21.9 | 6.84 | 11.6 | 12.7 |
| 10²¹ | +0.235 | 5.51 | 16.3 | 3.08 | 8.31 | 9.43 |

For electrons at 600 K the rates were summed on a 33×23×15 mesh. Its first doping is so light that it stands for the pure crystal, and a negative one means electrons. AMSET printed:

```
Average conductivity (σ), Seebeck (S) and mobility (μ) results:
  conc [cm⁻³]    temp [K]    σ [S/m]    S [µV/K]    μ [cm²/Vs]
-------------  ----------  ---------  ----------  ------------
    -1.00e+15         600   1.24e-01   -9.75e+02           7.1
    -3.00e+17         600   3.36e+01   -6.98e+02           7.0
    -1.00e+18         600   1.11e+02   -5.95e+02           6.9
    -3.00e+18         600   3.29e+02   -5.02e+02           6.9
    -1.00e+19         600   1.07e+03   -4.01e+02           6.7
    -3.00e+19         600   3.07e+03   -3.11e+02           6.4
    -1.00e+20         600   9.39e+03   -2.17e+02           5.9
    -3.00e+20         600   2.48e+04   -1.40e+02           5.2
    -1.00e+21         600   6.34e+04   -6.67e+01           4.0
```

Without the dopants' scattering, the mobility that it returned for the pure crystal is, in cm²/(V s):

```
    3.21     0.00    -0.03
    0.00    13.89     0.00
   -0.03     0.00     4.10
```

Its mean is 7.06, and a coarser mesh of 25×19×13 gives 7.10. By how much the mobility falls as each cause's rates rise, the scattering is 99% by polar optical phonons and 1% by sound waves' deformation of the bands. With a mass of 1.01 mₑ the time between collisions is τ = μm/e = 4.1 fs. The thermal speed √(3kT/m) is 1.6 Å/fs, so the free path is 6.7 Å. That is only a few atomic spacings, so band transport is doubtful here. AMSET's two meshes together took 1996 s on 16 CPUs (Intel Xeon @ 2.80GHz).

| Electrons per cm³ | Fermi level into the band (eV) | μ xx | μ yy | μ zz | Mean μ | Mean without the dopants' scattering |
| --- | --- | --- | --- | --- | --- | --- |
| 3×10¹⁷ | −0.302 | 3.19 | 13.8 | 4.04 | 7.00 | 7.06 |
| 10¹⁸ | −0.240 | 3.17 | 13.6 | 4.01 | 6.94 | 7.05 |
| 3×10¹⁸ | −0.183 | 3.15 | 13.5 | 3.95 | 6.85 | 7.02 |
| 10¹⁹ | −0.120 | 3.11 | 13.1 | 3.84 | 6.68 | 6.94 |
| 3×10¹⁹ | −0.060 | 3.06 | 12.5 | 3.67 | 6.39 | 6.71 |
| 10²⁰ | +0.012 | 2.99 | 11.3 | 3.29 | 5.86 | 6.17 |
| 3×10²⁰ | +0.093 | 2.90 | 9.89 | 2.67 | 5.15 | 5.42 |
| 10²¹ | +0.218 | 2.55 | 7.93 | 1.39 | 3.95 | 4.22 |

For electrons at 900 K the rates were summed on a 27×21×13 mesh. Its first doping is so light that it stands for the pure crystal, and a negative one means electrons. AMSET printed:

```
Average conductivity (σ), Seebeck (S) and mobility (μ) results:
  conc [cm⁻³]    temp [K]    σ [S/m]    S [µV/K]    μ [cm²/Vs]
-------------  ----------  ---------  ----------  ------------
    -1.00e+15         900   1.92e+00   -2.83e+01           3.6
    -3.00e+17         900   1.75e+01   -7.55e+02           3.6
    -1.00e+18         900   5.79e+01   -6.60e+02           3.6
    -3.00e+18         900   1.72e+02   -5.66e+02           3.6
    -1.00e+19         900   5.68e+02   -4.63e+02           3.5
    -3.00e+19         900   1.67e+03   -3.71e+02           3.5
    -1.00e+20         900   5.29e+03   -2.72e+02           3.3
    -3.00e+20         900   1.45e+04   -1.86e+02           3.0
    -1.00e+21         900   3.94e+04   -1.01e+02           2.5
```

Without the dopants' scattering, the mobility that it returned for the pure crystal is, in cm²/(V s):

```
    1.94     0.00    -0.01
    0.00     7.16     0.00
   -0.01     0.00     1.83
```

Its mean is 3.64, and a coarser mesh of 21×15×11 gives 3.68. By how much the mobility falls as each cause's rates rise, the scattering is 99% by polar optical phonons and 1% by sound waves' deformation of the bands. With a mass of 1.23 mₑ the time between collisions is τ = μm/e = 2.5 fs. The thermal speed √(3kT/m) is 1.8 Å/fs, so the free path is 4.6 Å. That is only a few atomic spacings, so band transport is doubtful here. AMSET's two meshes together took 884 s on 16 CPUs (AMD EPYC).

| Electrons per cm³ | Fermi level into the band (eV) | μ xx | μ yy | μ zz | Mean μ | Mean without the dopants' scattering |
| --- | --- | --- | --- | --- | --- | --- |
| 3×10¹⁷ | −0.512 | 1.93 | 7.13 | 1.81 | 3.62 | 3.64 |
| 10¹⁸ | −0.419 | 1.93 | 7.10 | 1.80 | 3.61 | 3.64 |
| 3×10¹⁸ | −0.334 | 1.92 | 7.06 | 1.78 | 3.59 | 3.63 |
| 10¹⁹ | −0.240 | 1.91 | 6.97 | 1.75 | 3.54 | 3.62 |
| 3×10¹⁹ | −0.152 | 1.89 | 6.82 | 1.69 | 3.47 | 3.57 |
| 10²⁰ | −0.053 | 1.84 | 6.49 | 1.57 | 3.30 | 3.43 |
| 3×10²⁰ | +0.049 | 1.77 | 5.95 | 1.32 | 3.01 | 3.14 |
| 10²¹ | +0.190 | 1.56 | 5.04 | 0.772 | 2.46 | 2.58 |

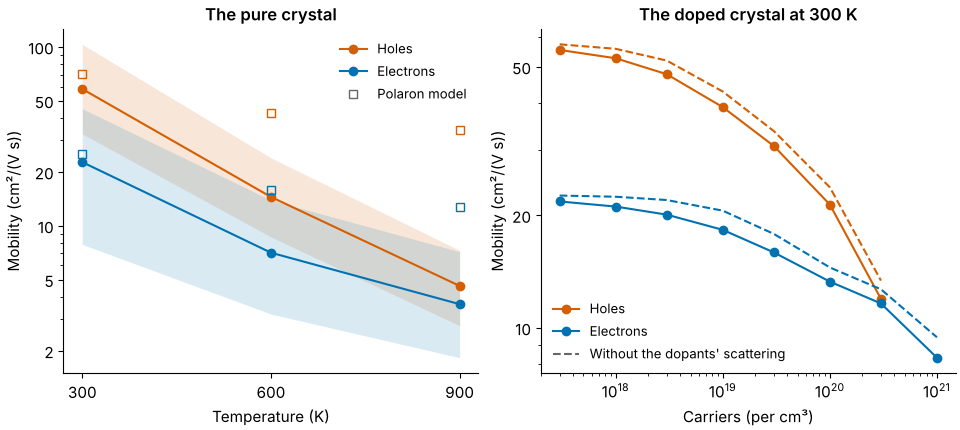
The mobility of holes and electrons in PoPtO3 (S1), from the Boltzmann equation with calculated scattering rates. Lines are means over the three directions, and the shading on the left runs from the worst direction to the best. Open squares are the polaron model's values, which count polar phonons alone and keep the mass at 300 K. On the right each carrier comes from one singly charged dopant.

### Rates of scattering

A carrier can emit a polar phonon only once it has that much energy, so that rate steps up there. Dopants scatter slow carriers most.

At 300 K AMSET returned these rates for holes, per ps, averaged over the states in each range of energy. The dopants' are for 10¹⁹ per cm³.

| Energy from the edge (eV) | States | Deformation | Dopants | Polar phonons |
| --- | --- | --- | --- | --- |
| 0.006 | 3 | 0.188 | 13.1 | 50.7 |
| 0.011 | 2 | 0.0690 | 5.34 | 48.1 |
| 0.022 | 6 | 0.433 | 15.2 | 45.5 |
| 0.034 | 10 | 0.679 | 15.8 | 47.1 |
| 0.043 | 14 | 0.661 | 11.1 | 76.7 |
| 0.053 | 8 | 0.710 | 7.85 | 101 |
| 0.064 | 12 | 0.758 | 8.58 | 114 |
| 0.071 | 14 | 0.834 | 6.91 | 114 |
| 0.085 | 4 | 1.42 | 4.75 | 116 |
| 0.092 | 20 | 0.940 | 5.20 | 120 |
| 0.101 | 28 | 1.07 | 4.76 | 125 |
| 0.113 | 20 | 1.00 | 4.36 | 126 |
| 0.122 | 28 | 1.05 | 3.97 | 128 |
| 0.131 | 14 | 1.38 | 3.53 | 128 |
| 0.141 | 18 | 1.28 | 3.46 | 129 |
| 0.149 | 36 | 1.22 | 3.23 | 130 |
| 0.161 | 32 | 1.10 | 2.98 | 133 |
| 0.168 | 20 | 1.21 | 2.76 | 132 |
| 0.182 | 20 | 1.41 | 2.48 | 135 |
| 0.189 | 48 | 1.50 | 2.28 | 135 |
| 0.197 | 56 | 1.39 | 2.23 | 137 |
| 0.209 | 50 | 1.29 | 2.15 | 137 |
| 0.220 | 48 | 1.27 | 2.05 | 139 |
| 0.227 | 32 | 1.34 | 2.01 | 142 |

At 300 K AMSET returned these rates for electrons, per ps, averaged over the states in each range of energy. The dopants' are for 10¹⁹ per cm³.

| Energy from the edge (eV) | States | Deformation | Dopants | Polar phonons |
| --- | --- | --- | --- | --- |
| 0.005 | 21 | 0.270 | 24.9 | 61.7 |
| 0.017 | 36 | 0.756 | 26.1 | 59.6 |
| 0.023 | 42 | 0.824 | 16.7 | 58.2 |
| 0.033 | 54 | 0.724 | 9.91 | 69.2 |
| 0.044 | 46 | 0.865 | 7.01 | 132 |
| 0.054 | 76 | 0.919 | 5.83 | 164 |
| 0.063 | 76 | 0.883 | 4.78 | 169 |
| 0.072 | 82 | 0.937 | 3.81 | 152 |
| 0.082 | 100 | 0.995 | 3.24 | 161 |
| 0.094 | 74 | 0.858 | 2.55 | 150 |
| 0.103 | 88 | 0.972 | 2.35 | 152 |
| 0.111 | 126 | 0.982 | 2.16 | 156 |
| 0.121 | 176 | 1.01 | 1.93 | 155 |
| 0.131 | 80 | 1.00 | 1.79 | 152 |
| 0.140 | 126 | 1.03 | 1.31 | 154 |
| 0.150 | 97 | 1.14 | 1.84 | 150 |
| 0.161 | 148 | 1.16 | 2.33 | 148 |
| 0.169 | 236 | 1.19 | 2.13 | 142 |
| 0.179 | 144 | 1.33 | 2.13 | 142 |
| 0.188 | 184 | 1.43 | 1.80 | 144 |
| 0.199 | 154 | 1.82 | 2.45 | 157 |
| 0.209 | 172 | 1.70 | 2.39 | 162 |
| 0.218 | 280 | 1.82 | 1.99 | 148 |
| 0.227 | 206 | 1.95 | 1.95 | 147 |

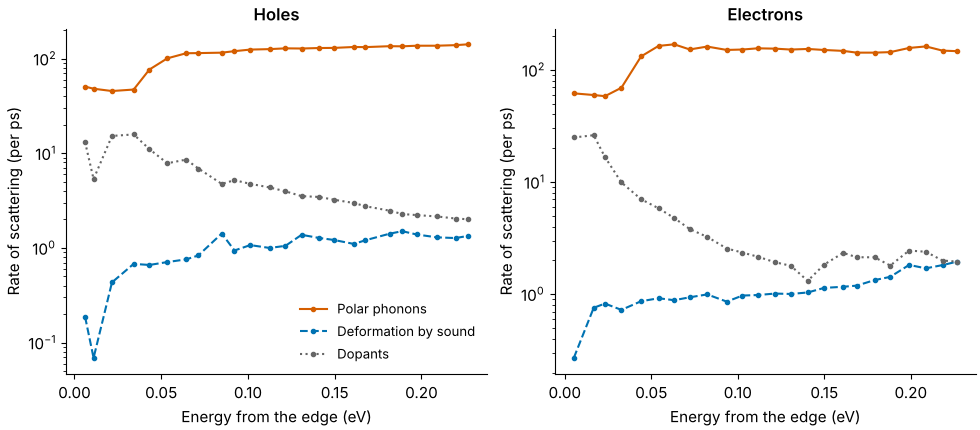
The rates at which holes and electrons in PoPtO3 (S1) are scattered at 300 K, by cause, averaged over the states at each energy. The dopants' rate is for the doping that the table gives.

### The undoped crystal, and its dopants

A band holds carriers as N = 2(m kT/2πħ²)^(3/2) levels at its edge would, with m the density-of-states mass above. Heat then excites nᵢ = √(N_c N_v) exp(−E_g/2kT) of each kind. The gap is 0.732 + 0.653 = 1.385 eV, with the correction from the dielectric-dependent hybrid of r²SCAN, and is kept at its value for atoms at rest. The conductivity is nᵢe times the sum of the two mobilities. Hybrids differ in how much exact exchange they mix in, and so in the gap. In the calculation of this polymorph's optics, HSE06 widens it by 1.964 − 1.312 = 0.652 eV. That would multiply nᵢ at 300 K by exp((0.653 − 0.652) eV/2kT), which is about 1.0. That the two agree doesn't bound the gap's error.

| T (K) | N_c (per cm³) | N_v (per cm³) | E_g/2kT | nᵢ (per cm³) | Fermi level above the valence top (eV) | Conductivity (S/cm) |
| --- | --- | --- | --- | --- | --- | --- |
| 300 | 3.57×10¹⁹ | 6.89×10¹⁸ | 26.79 | 3.62×10⁷ | 0.671 | 4.69×10⁻¹⁰ |
| 600 | 1.11×10²⁰ | 2.51×10¹⁹ | 13.40 | 8.00×10¹³ | 0.654 | 2.76×10⁻⁴ |
| 900 | 2.31×10²⁰ | 7.64×10¹⁹ | 8.93 | 1.75×10¹⁶ | 0.650 | 0.0232 |

A singly charged acceptor that kept the band's shape would hold one of its holes as a hydrogen atom does. With the mean static permittivity of 29.75, it is bound by 13.606 eV × 0.428/29.75² = 6.58 meV, at a radius of 0.529 Å × 29.75/0.428 = 37 Å.

A singly charged donor that kept the band's shape would hold one of its electrons as a hydrogen atom does. With the mean static permittivity of 29.75, it is bound by 13.606 eV × 0.803/29.75² = 12.3 meV, at a radius of 0.529 Å × 29.75/0.803 = 20 Å.

Doping fills the band, which moves the absorption edge up once the Fermi level is inside it, and the free carriers reflect light below their plasma energy ħ√((σ/τ)/(ε_vac ε∞)), where ε_vac is the vacuum's permittivity. Carriers with a mass over 3 are left out. With a mean ε∞ of 8.90, at 300 K:

| Carriers | Per cm³ | Fermi level into the band (eV) | Mean σ/τ (10¹⁶ S/(m s)) | Plasma energy (eV) |
| --- | --- | --- | --- | --- |
| holes | 10¹⁸ | −0.049 | 6.55 | 0.0190 |
| holes | 10¹⁹ | +0.021 | 62.5 | 0.0586 |
| holes | 10²⁰ | +0.149 | 449 | 0.157 |
| holes | 10²¹ | +0.363 | 1260 | 0.263 |
| electrons | 10¹⁸ | −0.092 | 3.51 | 0.0139 |
| electrons | 10¹⁹ | −0.030 | 34.6 | 0.0436 |
| electrons | 10²⁰ | +0.050 | 307 | 0.130 |
| electrons | 10²¹ | +0.234 | 1950 | 0.327 |

### The Hall effect

With one kind of carrier alone, a Hall measurement gives n/r in place of the carriers' density n. With one time between collisions, the factor r is 1 for a single parabolic band, and departs from it where bands are warped or where light and heavy carriers conduct together. The sums were taken on a mesh of 105×77×49. For each carrier, S is the sum of v²(−∂f/∂E) along an axis, in 1/mₑ, and A is that of the slopes times the band's curvature in the plane of two axes, in 1/mₑ². For a field along axis 3, r₃ = A₁₂/(S₁S₂), and likewise for the others. None is given where the carriers would have to move along an axis with a mass over 3, since they would hop. A time that changes with energy would raise r. The fit and these sums took 10 s on 16 CPUs (AMD EPYC).

For holes, axes 1, 2 and 3 lie along [0 0 1], [0 1 0] and [1 0 0].

| T (K) | Per cm³ | S₁ | S₂ | S₃ | A₂₃ | A₁₃ | A₁₂ | r₁ | r₂ | r₃ |
| --- | --- | --- | --- | --- | --- | --- | --- | --- | --- | --- |
| 300 | 10¹⁷ | 3.812 | 1.734 | 1.462 | 2.579 | 5.666 | 6.685 | 1.02 | 1.02 | 1.01 |
| 300 | 10¹⁹ | 3.604 | 1.650 | 1.397 | 2.349 | 5.120 | 6.000 | 1.02 | 1.02 | 1.01 |
| 300 | 10²⁰ | 2.519 | 1.249 | 1.013 | 1.309 | 2.601 | 3.075 | 1.03 | 1.02 | 0.98 |
| 600 | 10¹⁷ | 2.743 | 1.326 | 1.078 | 1.617 | 3.396 | 4.015 | 1.13 | 1.15 | 1.10 |
| 600 | 10¹⁹ | 2.632 | 1.284 | 1.037 | 1.518 | 3.164 | 3.743 | 1.14 | 1.16 | 1.11 |
| 600 | 10²⁰ | 1.933 | 1.021 | 0.7724 | 0.9567 | 1.857 | 2.251 | 1.21 | 1.24 | 1.14 |
| 900 | 10¹⁷ | 1.506 | 0.8205 | 0.5964 | 0.7766 | 1.550 | 1.873 | 1.59 | 1.73 | 1.52 |
| 900 | 10¹⁹ | 1.464 | 0.8037 | 0.5804 | 0.7464 | 1.482 | 1.794 | 1.60 | 1.74 | 1.52 |
| 900 | 10²⁰ | 1.178 | 0.6883 | 0.4693 | 0.5499 | 1.047 | 1.292 | 1.70 | 1.89 | 1.59 |

For electrons, axes 1, 2 and 3 lie along [0 1 0], [0 0 −1] and [1 0 0].

| T (K) | Per cm³ | S₁ | S₂ | S₃ | A₂₃ | A₁₃ | A₁₂ | r₁ | r₂ | r₃ |
| --- | --- | --- | --- | --- | --- | --- | --- | --- | --- | --- |
| 300 | 10¹⁷ | 2.447 | 0.8233 | 0.4659 | 0.2762 | 1.036 | 2.135 | 0.72 | 0.91 | 1.06 |
| 300 | 10¹⁹ | 2.406 | 0.8061 | 0.4675 | 0.2730 | 1.024 | 2.054 | 0.72 | 0.91 | 1.06 |
| 300 | 10²⁰ | 2.101 | 0.6860 | 0.4775 | 0.2545 | 0.9361 | 1.512 | 0.78 | 0.93 | 1.05 |
| 600 | 10¹⁷ | 1.892 | 0.5994 | 0.4695 | 0.2317 | 0.8482 | 1.285 | 0.82 | 0.95 | 1.13 |
| 600 | 10¹⁹ | 1.876 | 0.5930 | 0.4696 | 0.2304 | 0.8428 | 1.261 | 0.83 | 0.96 | 1.13 |
| 600 | 10²⁰ | 1.751 | 0.5423 | 0.4695 | 0.2198 | 0.7987 | 1.080 | 0.86 | 0.97 | 1.14 |
| 900 | 10¹⁷ | 1.566 | 0.4276 | 0.4498 | 0.1785 | 0.6917 | 0.8439 | 0.93 | 0.98 | 1.26 |
| 900 | 10¹⁹ | 1.559 | 0.4241 | 0.4496 | 0.1775 | 0.6886 | 0.8341 | 0.93 | 0.98 | 1.26 |
| 900 | 10²⁰ | 1.501 | 0.3948 | 0.4468 | 0.1690 | 0.6624 | 0.7545 | 0.96 | 0.99 | 1.27 |

### Limits

A mass's error bar is its largest change when a tenth of the k-points is left out of the fit. An error bar on a value with calculated scattering is its change on a coarser mesh. That covers the sampling alone, and not the functional or the model. With spin–orbit coupling the gap is 0.73 eV, against 1.31 eV in the run that relaxed the cell. The permittivities, deformation potentials and orbitals' overlaps were calculated without the coupling, which no error bar covers. Scattering by optical phonons' short-range forces, by other defects and by grain boundaries is left out, which makes a mobility too high. AMSET counts each collision with a polar phonon in full, though most only deflect a carrier slightly, which makes it too low. These mobilities are of carriers that stay in their bands. One that traps itself on a site hops in every direction, and its band's mobility then doesn't apply. AMSET can't tell whether that happens. Whether the crystal can be doped is a question for its defects.

Further known sources of error: the mesh of k-points or wave vectors.

## The gap against temperature of PoPtO3 in polymorph S1

Structure: S1 (Pnma), 20 atoms

Atoms move even at 0 K, and that moves the band edges. The shift is found here by freezing the motion. In a supercell every phonon is given its root mean square amplitude at a temperature, with a random sign, and DFT gives the levels of that one arrangement. Each pattern of signs is calculated forward and reversed, which cancels every term that is odd in the displacements, and several patterns show how much is left of the cross terms between modes. The same signs serve at every temperature. Freezing the atoms is sound between levels that lie far more than a phonon's energy apart, and is rough for closer ones.

The levels are from VASP with r²SCAN+rVV10 at a cutoff of 500 eV. The density is summed at the one wave vector (¼, ¼, ¼) of the supercell, which can split degenerate levels a little, and the wave vectors of the band edges are added with no weight. The weighted point alone sets the Fermi level, so the occupations that VASP prints at the others mean nothing, and the edges are found by counting bands. Only differences from the same supercell at rest are used. A single edge's shift is measured from the cell's mean electrostatic potential, and only the gap's is free of that reference.

### The supercells and their phonons

A displaced supercell samples only the phonons whose waves fit it, so it should be wide in every direction. Among the multiples of the cell of its size, the roundest was taken, and a smaller one to show how much the size matters.

| Supercell | Atoms | Rows, in the cell's vectors | Lengths (Å) | Volume (Å³) |
| --- | --- | --- | --- | --- |
| Main | 120 | −1 −1 −1; 1 −1 1; −3 0 0 | 12.61, 12.61, 13.76 | 1725 |
| Small | 40 | −1 −1 0; −1 1 0; 0 0 −1 | 7.82, 7.82, 9.89 | 575 |

The phonons come from PET-MAD, a potential learned from r²SCAN, which is the one meant here unless another is named, by displacements of 0.02 Å at DFT's lattice. Its atoms were first relaxed, and moved by at most 0.060 Å. The modes are then laid on DFT's own positions. All of that took 54 s of wall time on 16 virtual x86-64 CPUs (Intel(R) Xeon(R) Processor), loading included. The main supercell has 357 modes besides the translations, all real. Their frequencies in THz are:

```
1.04 1.04 1.33 1.33 1.34 1.34 1.39 1.39 1.62 1.62 1.69 1.70 1.70 1.70 1.73 1.83
1.84 1.84 1.96 1.96 1.99 1.99 2.00 2.00 2.00 2.02 2.09 2.09 2.11 2.11 2.17 2.21
2.21 2.22 2.22 2.25 2.25 2.31 2.37 2.37 2.38 2.38 2.39 2.39 2.61 2.61 2.63 2.63
2.63 2.63 2.77 2.82 2.82 2.84 2.84 2.85 2.85 2.98 2.99 3.02 3.02 3.02 3.03 3.05
3.05 3.09 3.16 3.16 3.17 3.17 3.17 3.17 3.22 3.33 3.33 3.33 3.35 3.35 3.38 3.40
3.40 3.45 3.45 3.52 3.52 3.62 3.67 3.68 3.69 3.70 3.72 3.72 3.85 3.85 3.90 3.90
3.92 3.92 3.93 3.93 4.08 4.08 4.09 4.09 4.17 4.17 4.18 4.18 4.20 4.20 4.31 4.31
4.32 4.46 4.54 4.57 4.57 4.58 4.59 4.61 4.62 4.62 4.64 4.64 4.65 4.65 4.72 4.76
4.79 4.80 4.80 4.92 4.92 4.94 4.94 4.94 5.14 5.14 5.26 5.26 5.27 5.28 5.29 5.29
5.29 5.57 5.57 5.58 5.59 5.59 5.60 5.60 5.60 5.60 5.62 5.75 5.75 5.88 5.88 6.01
6.01 6.02 6.02 6.05 6.09 6.12 6.12 6.17 6.17 6.26 6.31 6.47 6.47 6.51 6.51 6.69
6.69 6.72 6.75 6.77 6.80 6.80 6.81 6.81 6.94 6.94 7.09 7.09 7.23 8.87 9.39 9.71
9.71 9.79 9.79 10.72 10.72 10.90 10.90 11.14 11.14 11.40 11.51 11.51 11.57 11.57 11.66 11.66
11.71 11.74 11.76 11.76 11.76 11.78 12.42 12.85 12.85 12.96 12.96 12.99 12.99 13.04 13.04 13.26
13.26 13.26 13.26 13.37 13.41 13.42 13.43 13.44 13.44 13.51 13.89 13.91 13.93 13.94 14.02 14.02
14.11 14.11 14.15 14.21 14.21 14.22 14.22 14.23 14.23 14.26 14.26 14.31 14.31 14.40 14.57 14.63
14.65 14.65 14.65 14.66 14.71 14.73 14.73 14.79 14.79 14.81 14.82 14.82 15.03 15.03 15.06 15.06
15.17 15.17 15.23 15.28 15.33 15.33 15.33 15.37 15.37 15.40 15.44 15.50 15.50 16.44 16.44 16.44
16.54 16.56 16.56 16.94 16.94 17.01 17.01 17.06 17.06 17.14 17.19 17.26 17.30 17.30 17.30 17.31
17.34 17.39 17.39 17.41 17.41 17.45 17.45 17.58 17.62 17.62 17.73 17.76 17.91 17.92 17.92 17.98
17.98 18.03 18.03 18.09 18.12 18.15 18.15 18.18 18.19 18.19 18.20 18.30 18.30 18.31 18.47 18.47
18.69 18.69 18.70 18.70 18.74 18.74 18.81 18.81 18.84 18.86 18.86 18.87 18.89 18.89 18.89 18.92
18.98 18.98 19.03 19.03 19.19
```

A mode of angular frequency ω has the mean square amplitude σ² = (ħ/2ω) coth(ħω/2kT), in coordinates weighted by the square root of the mass. Summed over the modes, that gives each element's root mean square displacement along one axis, in pm:

| T (K) | O | Pt | Po |
| --- | --- | --- | --- |
| 0 | 5.8 | 2.9 | 2.8 |
| 75 | 6.2 | 3.7 | 3.5 |
| 150 | 7.1 | 4.8 | 4.7 |
| 300 | 9.1 | 6.7 | 6.4 |
| 600 | 12.4 | 9.4 | 9.0 |

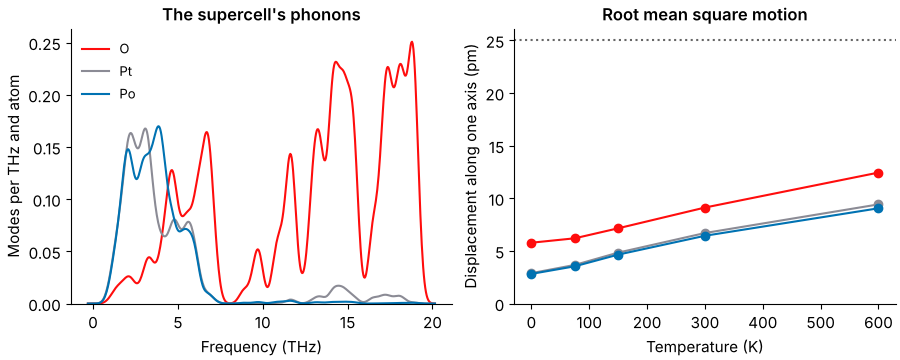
The phonons from which the supercell of 120 atoms is displaced, divided among the elements by their shares of each mode's kinetic energy (left), and each element's harmonic motion (right). Temperatures at which any element passes the dotted line aren't used.

Harmonic motion is taken as a guide only up to 25 pm, and the supercells are displaced as at 0, 300 and 600 K.

### The main supercell, of 120 atoms

At rest its 1296 electrons fill 648 bands. VASP's settings, its cycles and its levels round the gap were:

```
ENCUT = 500
EDIFF = 3.6e-05
NBANDS = 756
ISMEAR = 0
SIGMA = 0.02
METAGGA = R2SCAN
LUSE_VDW = True
BPARAM = 11.95
CPARAM = 0.0093
ISYM = -1
```

```
       N       E                     dE             d eps       ncg     rms          rms(c)
DAV:   1    -0.315567558862E+04   -0.31557E+04   -0.27941E+01  7455   0.159E+01    0.305E+01
DAV:   2    -0.315488515987E+04    0.79043E+00   -0.34624E+00  8115   0.608E+00    0.103E+01
DAV:   3    -0.315492501703E+04   -0.39857E-01   -0.46841E-01  8550   0.189E+00    0.425E+00
DAV:   4    -0.315492969674E+04   -0.46797E-02   -0.54611E-02  8280   0.100E+00    0.896E-01
DAV:   5    -0.315493071084E+04   -0.10141E-02   -0.60996E-03  7860   0.228E-01    0.376E-01
DAV:   6    -0.315493078777E+04   -0.76931E-04   -0.12034E-03  7470   0.114E-01    0.183E-01
DAV:   7    -0.315493084228E+04   -0.54508E-04   -0.25337E-04  5235   0.632E-02    0.435E-02
DAV:   8    -0.315493084689E+04   -0.46123E-05   -0.33422E-05  3045   0.277E-02    0.258E-02
DAV:   9    -0.315493084983E+04   -0.29362E-05   -0.18534E-05  2850   0.268E-02    0.800E-03
DAV:  10    -0.315493085009E+04   -0.26100E-06   -0.13887E-05  2715   0.195E-02    0.347E-03
DAV:  11    -0.315493085028E+04   -0.19671E-06   -0.10337E-05  2625   0.178E-02    0.368E-03
DAV:  12    -0.315493085111E+04   -0.82416E-06   -0.81962E-06  2580   0.119E-02
   1 F= -.31549309E+04 E0= -.31549309E+04  d E =-.850409E-31
```

```
 k-point     2 :       0.0000    0.0000    0.0000
  band No.  band energies     occupation
    643       4.6270      2.00000
    644       4.6395      2.00000
    645       4.6409      2.00000
    646       4.6409      2.00000
    647       4.7821      2.00000
    648       5.1586      0.00000
    649       6.5379      0.00000
    650       6.5528      0.00000
    651       6.5528      0.00000
    652       6.6428      0.00000
    653       6.6935      0.00000
    654       6.6935      0.00000
 k-point     3 :       0.2500   -0.2500    0.2500
  band No.  band energies     occupation
    643       4.5934      2.00000
    644       4.5947      2.00000
    645       4.6090      2.00000
    646       4.6137      2.00000
    647       4.7482      2.00000
    648       4.9259      0.69289
    649       6.4740      0.00000
    650       6.4745      0.00000
    651       6.5028      0.00000
    652       6.7052      0.00000
    653       6.7914      0.00000
    654       6.8558      0.00000
```

In the supercell's zone the valence edge lies at Γ, and the conduction edge at (0.25, −0.25, 0.25). The gap at rest is 6.4740 − 5.1586 = 1.3154 eV, the energy is −3154.9309 eV, and the root mean square force 0.016 eV/Å.

Vibrations mix levels that are closer than a phonon's energy, which here reaches 79 meV. So each edge is followed as the mean of a group of levels, cut off at the widest spacing that starts within 79 meV of the edge and ends beyond 35 meV. That is one level for the valence edge, at 5.1586 eV, and the mean of 3 levels within 0.029 eV for the conduction edge, at 6.4838 eV. Their separation at rest is 1.3252 eV, and its change is taken as the gap's shift.

#### Main supercell at 0 K

Pattern 1, forward: 12 cycles, energy −3151.1246 eV, root mean square force 0.701 eV/Å.

```
 k-point     2 :       0.0000    0.0000    0.0000
  band No.  band energies     occupation
    643       4.6687      2.00000
    644       4.7016      2.00000
    645       4.7137      2.00000
    646       4.7571      2.00000
    647       4.8244      2.00000
    648       5.1553      0.00000
    649       6.4729      0.00000
    650       6.5356      0.00000
    651       6.5632      0.00000
    652       6.6088      0.00000
    653       6.6967      0.00000
    654       6.7598      0.00000
 k-point     3 :       0.2500   -0.2500    0.2500
  band No.  band energies     occupation
    643       4.6378      2.00000
    644       4.6546      2.00000
    645       4.6619      2.00000
    646       4.7074      2.00000
    647       4.7967      2.00000
    648       4.9330      0.14786
    649       6.4248      0.00000
    650       6.4782      0.00000
    651       6.5330      0.00000
    652       6.6998      0.00000
    653       6.7690      0.00000
    654       6.8226      0.00000
```

Pattern 1, reversed: 12 cycles, energy −3151.2282 eV, root mean square force 0.662 eV/Å.

```
 k-point     2 :       0.0000    0.0000    0.0000
  band No.  band energies     occupation
    643       4.6530      2.00000
    644       4.6666      2.00000
    645       4.6836      2.00000
    646       4.6916      2.00000
    647       4.7978      2.00000
    648       5.1584      2.00000
    649       6.3903      0.00000
    650       6.4692      0.00000
    651       6.4954      0.00000
    652       6.5921      0.00000
    653       6.6325      0.00000
    654       6.7214      0.00000
 k-point     3 :       0.2500   -0.2500    0.2500
  band No.  band energies     occupation
    643       4.6136      2.00000
    644       4.6355      2.00000
    645       4.6561      2.00000
    646       4.6842      2.00000
    647       4.7714      2.00000
    648       4.9427      2.00000
    649       6.3727      0.00000
    650       6.4039      0.00000
    651       6.4418      0.00000
    652       6.6462      0.00000
    653       6.7030      0.00000
    654       6.8046      0.00000
```

Pattern 2, forward: 12 cycles, energy −3151.2116 eV, root mean square force 0.691 eV/Å.

```
 k-point     2 :       0.0000    0.0000    0.0000
  band No.  band energies     occupation
    643       4.6969      2.00000
    644       4.7081      2.00000
    645       4.7304      2.00000
    646       4.8083      2.00000
    647       4.8398      2.00000
    648       5.1774      2.00000
    649       6.4103      0.00000
    650       6.4525      0.00000
    651       6.5241      0.00000
    652       6.5963      0.00000
    653       6.6491      0.00000
    654       6.7196      0.00000
 k-point     3 :       0.2500   -0.2500    0.2500
  band No.  band energies     occupation
    643       4.6763      2.00000
    644       4.6931      2.00000
    645       4.7112      2.00000
    646       4.7288      2.00000
    647       4.8157      2.00000
    648       4.9537      2.00000
    649       6.3939      0.00000
    650       6.4429      0.00000
    651       6.4785      0.00000
    652       6.6362      0.00000
    653       6.7423      0.00000
    654       6.8251      0.00000
```

Pattern 2, reversed: 12 cycles, energy −3151.2069 eV, root mean square force 0.668 eV/Å.

```
 k-point     2 :       0.0000    0.0000    0.0000
  band No.  band energies     occupation
    643       4.6474      2.00000
    644       4.6547      2.00000
    645       4.6756      2.00000
    646       4.6906      2.00000
    647       4.8024      2.00000
    648       5.1426      2.00000
    649       6.4424      0.00000
    650       6.5355      0.00000
    651       6.5809      0.00000
    652       6.6065      0.00000
    653       6.6740      0.00000
    654       6.7158      0.00000
 k-point     3 :       0.2500   -0.2500    0.2500
  band No.  band energies     occupation
    643       4.6158      2.00000
    644       4.6303      2.00000
    645       4.6461      2.00000
    646       4.6704      2.00000
    647       4.7789      2.00000
    648       4.9210      2.00000
    649       6.4004      0.00000
    650       6.4607      0.00000
    651       6.4989      0.00000
    652       6.6691      0.00000
    653       6.7235      0.00000
    654       6.7637      0.00000
```

Pattern 3, forward: 12 cycles, energy −3151.2140 eV, root mean square force 0.683 eV/Å.

```
 k-point     2 :       0.0000    0.0000    0.0000
  band No.  band energies     occupation
    643       4.6762      2.00000
    644       4.6958      2.00000
    645       4.7059      2.00000
    646       4.7357      2.00000
    647       4.8205      2.00000
    648       5.1326      2.00000
    649       6.4409      0.00000
    650       6.5022      0.00000
    651       6.5579      0.00000
    652       6.5943      0.00000
    653       6.6275      0.00000
    654       6.6785      0.00000
 k-point     3 :       0.2500   -0.2500    0.2500
  band No.  band energies     occupation
    643       4.6376      2.00000
    644       4.6481      2.00000
    645       4.6723      2.00000
    646       4.6995      2.00000
    647       4.7920      2.00000
    648       4.9109      2.00000
    649       6.3945      0.00000
    650       6.4554      0.00000
    651       6.4850      0.00000
    652       6.6618      0.00000
    653       6.7395      0.00000
    654       6.8153      0.00000
```

Pattern 3, reversed: 12 cycles, energy −3151.1982 eV, root mean square force 0.691 eV/Å.

```
 k-point     2 :       0.0000    0.0000    0.0000
  band No.  band energies     occupation
    643       4.6516      2.00000
    644       4.6700      2.00000
    645       4.6840      2.00000
    646       4.7047      2.00000
    647       4.8028      2.00000
    648       5.1821      2.00000
    649       6.4593      0.00000
    650       6.5057      0.00000
    651       6.5565      0.00000
    652       6.6149      0.00000
    653       6.6388      0.00000
    654       6.7475      0.00000
 k-point     3 :       0.2500   -0.2500    0.2500
  band No.  band energies     occupation
    643       4.6278      2.00000
    644       4.6496      2.00000
    645       4.6756      2.00000
    646       4.6890      2.00000
    647       4.7787      2.00000
    648       4.9743      2.00000
    649       6.4037      0.00000
    650       6.4557      0.00000
    651       6.4870      0.00000
    652       6.6766      0.00000
    653       6.7341      0.00000
    654       6.7755      0.00000
```

| Pattern | Separation, forward (eV) | Reversed (eV) | Their mean (eV) | Less that at rest (meV) | Valence edge's shift (meV) | Conduction edge's shift (meV) |
| --- | --- | --- | --- | --- | --- | --- |
| 1 | 1.3234 | 1.2477 | 1.2855 | −39.6 | −1.7 | −41.4 |
| 2 | 1.2610 | 1.3107 | 1.2859 | −39.3 | +1.4 | −37.9 |
| 3 | 1.3124 | 1.2667 | 1.2895 | −35.6 | −1.2 | −36.9 |

The mean shift of the gap is −38.2 meV, with a standard error of 1.3 meV over the 3 patterns.

#### Main supercell at 300 K

Pattern 1, forward: 12 cycles, energy −3148.5905 eV, root mean square force 0.804 eV/Å.

```
 k-point     2 :       0.0000    0.0000    0.0000
  band No.  band energies     occupation
    643       4.6931      2.00000
    644       4.7372      2.00000
    645       4.7557      2.00000
    646       4.7728      2.00000
    647       4.8405      2.00000
    648       5.1369      2.00000
    649       6.4140      0.00000
    650       6.5158      0.00000
    651       6.5540      0.00000
    652       6.6120      0.00000
    653       6.6842      0.00000
    654       6.7531      0.00000
 k-point     3 :       0.2500   -0.2500    0.2500
  band No.  band energies     occupation
    643       4.6616      2.00000
    644       4.6824      2.00000
    645       4.6940      2.00000
    646       4.7513      2.00000
    647       4.8197      2.00000
    648       4.9341      2.00000
    649       6.3759      0.00000
    650       6.4680      0.00000
    651       6.5508      0.00000
    652       6.6768      0.00000
    653       6.7479      0.00000
    654       6.7866      0.00000
```

Pattern 1, reversed: 12 cycles, energy −3148.5243 eV, root mean square force 0.774 eV/Å.

```
 k-point     2 :       0.0000    0.0000    0.0000
  band No.  band energies     occupation
    643       4.6801      2.00000
    644       4.6906      2.00000
    645       4.7009      2.00000
    646       4.7712      2.00000
    647       4.8265      2.00000
    648       5.1325      2.00000
    649       6.3400      0.00000
    650       6.4305      0.00000
    651       6.4736      0.00000
    652       6.5983      0.00000
    653       6.6192      0.00000
    654       6.7146      0.00000
 k-point     3 :       0.2500   -0.2500    0.2500
  band No.  band energies     occupation
    643       4.6485      2.00000
    644       4.6664      2.00000
    645       4.6855      2.00000
    646       4.7638      2.00000
    647       4.8075      2.00000
    648       4.9387      2.00000
    649       6.3245      0.00000
    650       6.3897      0.00000
    651       6.4304      0.00000
    652       6.6092      0.00000
    653       6.6796      0.00000
    654       6.7520      0.00000
```

Pattern 2, forward: 12 cycles, energy −3148.7981 eV, root mean square force 0.796 eV/Å.

```
 k-point     2 :       0.0000    0.0000    0.0000
  band No.  band energies     occupation
    643       4.7270      2.00000
    644       4.7471      2.00000
    645       4.7611      2.00000
    646       4.8606      2.00000
    647       4.8674      2.00000
    648       5.1545      2.00000
    649       6.3812      0.00000
    650       6.4173      0.00000
    651       6.5118      0.00000
    652       6.5451      0.00000
    653       6.6809      0.00000
    654       6.7346      0.00000
 k-point     3 :       0.2500   -0.2500    0.2500
  band No.  band energies     occupation
    643       4.7126      2.00000
    644       4.7478      2.00000
    645       4.7522      2.00000
    646       4.8076      2.00000
    647       4.8496      2.00000
    648       4.9485      2.00000
    649       6.3589      0.00000
    650       6.4359      0.00000
    651       6.4905      0.00000
    652       6.6011      0.00000
    653       6.7189      0.00000
    654       6.8026      0.00000
```

Pattern 2, reversed: 12 cycles, energy −3148.6069 eV, root mean square force 0.781 eV/Å.

```
 k-point     2 :       0.0000    0.0000    0.0000
  band No.  band energies     occupation
    643       4.6631      2.00000
    644       4.6802      2.00000
    645       4.6834      2.00000
    646       4.7068      2.00000
    647       4.8071      2.00000
    648       5.1120      2.00000
    649       6.3929      0.00000
    650       6.4943      0.00000
    651       6.5576      0.00000
    652       6.5733      0.00000
    653       6.6359      0.00000
    654       6.6630      0.00000
 k-point     3 :       0.2500   -0.2500    0.2500
  band No.  band energies     occupation
    643       4.6416      2.00000
    644       4.6553      2.00000
    645       4.6815      2.00000
    646       4.6961      2.00000
    647       4.7886      2.00000
    648       4.9059      2.00000
    649       6.3531      0.00000
    650       6.4338      0.00000
    651       6.4870      0.00000
    652       6.6333      0.00000
    653       6.6626      0.00000
    654       6.6934      0.00000
```

Pattern 3, forward: 12 cycles, energy −3148.7156 eV, root mean square force 0.795 eV/Å.

```
 k-point     2 :       0.0000    0.0000    0.0000
  band No.  band energies     occupation
    643       4.7115      2.00000
    644       4.7330      2.00000
    645       4.7503      2.00000
    646       4.7814      2.00000
    647       4.8243      2.00000
    648       5.0901      2.00000
    649       6.3895      0.00000
    650       6.4770      0.00000
    651       6.5631      0.00000
    652       6.5764      0.00000
    653       6.6096      0.00000
    654       6.6775      0.00000
 k-point     3 :       0.2500   -0.2500    0.2500
  band No.  band energies     occupation
    643       4.6797      2.00000
    644       4.7161      2.00000
    645       4.7413      2.00000
    646       4.7640      2.00000
    647       4.7991      2.00000
    648       4.8892      2.00000
    649       6.3571      0.00000
    650       6.4374      0.00000
    651       6.4748      0.00000
    652       6.6434      0.00000
    653       6.7202      0.00000
    654       6.7802      0.00000
```

Pattern 3, reversed: 12 cycles, energy −3148.6617 eV, root mean square force 0.808 eV/Å.

```
 k-point     2 :       0.0000    0.0000    0.0000
  band No.  band energies     occupation
    643       4.6840      2.00000
    644       4.6903      2.00000
    645       4.7035      2.00000
    646       4.7201      2.00000
    647       4.7915      2.00000
    648       5.1611      2.00000
    649       6.4326      0.00000
    650       6.4804      0.00000
    651       6.5392      0.00000
    652       6.5898      0.00000
    653       6.6392      0.00000
    654       6.6926      0.00000
 k-point     3 :       0.2500   -0.2500    0.2500
  band No.  band energies     occupation
    643       4.6623      2.00000
    644       4.6838      2.00000
    645       4.6987      2.00000
    646       4.7065      2.00000
    647       4.7740      2.00000
    648       4.9742      2.00000
    649       6.3939      0.00000
    650       6.4272      0.00000
    651       6.4846      0.00000
    652       6.6531      0.00000
    653       6.6823      0.00000
    654       6.7209      0.00000
```

| Pattern | Separation, forward (eV) | Reversed (eV) | Their mean (eV) | Less that at rest (meV) | Valence edge's shift (meV) | Conduction edge's shift (meV) |
| --- | --- | --- | --- | --- | --- | --- |
| 1 | 1.3280 | 1.2490 | 1.2885 | −36.7 | −23.9 | −60.6 |
| 2 | 1.2739 | 1.3126 | 1.2933 | −31.9 | −25.3 | −57.2 |
| 3 | 1.3330 | 1.2741 | 1.3036 | −21.6 | −33.0 | −54.6 |

The mean shift of the gap is −30.0 meV, with a standard error of 4.4 meV over the 3 patterns.

#### Main supercell at 600 K

Pattern 1, forward: 12 cycles, energy −3143.9905 eV, root mean square force 1.031 eV/Å.

```
 k-point     2 :       0.0000    0.0000    0.0000
  band No.  band energies     occupation
    643       4.7323      2.00000
    644       4.7707      2.00000
    645       4.8250      2.00000
    646       4.8402      2.00000
    647       4.8893      2.00000
    648       5.1207      2.00000
    649       6.3448      0.00000
    650       6.4670      0.00000
    651       6.5296      0.00000
    652       6.5955      0.00000
    653       6.6418      0.00000
    654       6.7307      0.00000
 k-point     3 :       0.2500   -0.2500    0.2500
  band No.  band energies     occupation
    643       4.7036      2.00000
    644       4.7274      2.00000
    645       4.7489      2.00000
    646       4.8343      2.00000
    647       4.8798      2.00000
    648       4.9418      2.00000
    649       6.3180      0.00000
    650       6.4413      0.00000
    651       6.5456      0.00000
    652       6.6313      0.00000
    653       6.6977      0.00000
    654       6.7426      0.00000
```

Pattern 1, reversed: 12 cycles, energy −3143.6928 eV, root mean square force 1.002 eV/Å.

```
 k-point     2 :       0.0000    0.0000    0.0000
  band No.  band energies     occupation
    643       4.7044      2.00000
    644       4.7232      2.00000
    645       4.7631      2.00000
    646       4.8528      2.00000
    647       4.8773      2.00000
    648       5.1053      2.00000
    649       6.2617      0.00000
    650       6.3741      0.00000
    651       6.4324      0.00000
    652       6.5715      0.00000
    653       6.5792      0.00000
    654       6.6499      0.00000
 k-point     3 :       0.2500   -0.2500    0.2500
  band No.  band energies     occupation
    643       4.6839      2.00000
    644       4.7164      2.00000
    645       4.7426      2.00000
    646       4.8364      2.00000
    647       4.8696      2.00000
    648       4.9447      2.00000
    649       6.2558      0.00000
    650       6.3540      0.00000
    651       6.3945      0.00000
    652       6.5360      0.00000
    653       6.6234      0.00000
    654       6.6489      0.00000
```

Pattern 2, forward: 12 cycles, energy −3144.4261 eV, root mean square force 1.014 eV/Å.

```
 k-point     2 :       0.0000    0.0000    0.0000
  band No.  band energies     occupation
    643       4.7985      2.00000
    644       4.8025      2.00000
    645       4.8223      2.00000
    646       4.9137      2.00000
    647       4.9931      2.00000
    648       5.1367      2.00000
    649       6.3149      0.00000
    650       6.3712      0.00000
    651       6.4733      0.00000
    652       6.4917      0.00000
    653       6.6723      0.00000
    654       6.7205      0.00000
 k-point     3 :       0.2500   -0.2500    0.2500
  band No.  band energies     occupation
    643       4.7698      2.00000
    644       4.7996      2.00000
    645       4.8151      2.00000
    646       4.8912      2.00000
    647       4.9493      2.00000
    648       4.9793      2.00000
    649       6.3034      0.00000
    650       6.4060      0.00000
    651       6.4790      0.00000
    652       6.5371      0.00000
    653       6.6801      0.00000
    654       6.7428      0.00000
```

Pattern 2, reversed: 12 cycles, energy −3143.9413 eV, root mean square force 1.003 eV/Å.

```
 k-point     2 :       0.0000    0.0000    0.0000
  band No.  band energies     occupation
    643       4.6947      2.00000
    644       4.7272      2.00000
    645       4.7346      2.00000
    646       4.7476      2.00000
    647       4.8336      2.00000
    648       5.0820      2.00000
    649       6.3110      0.00000
    650       6.4355      0.00000
    651       6.5142      0.00000
    652       6.5323      0.00000
    653       6.5693      0.00000
    654       6.6079      0.00000
 k-point     3 :       0.2500   -0.2500    0.2500
  band No.  band energies     occupation
    643       4.6846      2.00000
    644       4.7090      2.00000
    645       4.7261      2.00000
    646       4.7485      2.00000
    647       4.8215      2.00000
    648       4.8992      2.00000
    649       6.2826      0.00000
    650       6.3869      0.00000
    651       6.4602      0.00000
    652       6.5614      0.00000
    653       6.5957      0.00000
    654       6.6053      0.00000
```

Pattern 3, forward: 12 cycles, energy −3144.1922 eV, root mean square force 1.023 eV/Å.

```
 k-point     2 :       0.0000    0.0000    0.0000
  band No.  band energies     occupation
    643       4.7683      2.00000
    644       4.7761      2.00000
    645       4.8002      2.00000
    646       4.8752      2.00000
    647       4.9028      2.00000
    648       5.0466      2.00000
    649       6.3120      0.00000
    650       6.4367      0.00000
    651       6.5255      0.00000
    652       6.5521      0.00000
    653       6.5779      0.00000
    654       6.6558      0.00000
 k-point     3 :       0.2500   -0.2500    0.2500
  band No.  band energies     occupation
    643       4.7586      2.00000
    644       4.7670      2.00000
    645       4.7971      2.00000
    646       4.8344      2.00000
    647       4.8793      2.00000
    648       4.9055      2.00000
    649       6.2925      0.00000
    650       6.3990      0.00000
    651       6.4509      0.00000
    652       6.6024      0.00000
    653       6.6666      0.00000
    654       6.7283      0.00000
```

Pattern 3, reversed: 12 cycles, energy −3144.0781 eV, root mean square force 1.041 eV/Å.

```
 k-point     2 :       0.0000    0.0000    0.0000
  band No.  band energies     occupation
    643       4.7199      2.00000
    644       4.7289      2.00000
    645       4.7361      2.00000
    646       4.7685      2.00000
    647       4.8235      2.00000
    648       5.1418      2.00000
    649       6.3827      0.00000
    650       6.4234      0.00000
    651       6.5050      0.00000
    652       6.5401      0.00000
    653       6.6117      0.00000
    654       6.6205      0.00000
 k-point     3 :       0.2500   -0.2500    0.2500
  band No.  band energies     occupation
    643       4.7049      2.00000
    644       4.7135      2.00000
    645       4.7389      2.00000
    646       4.7539      2.00000
    647       4.8256      2.00000
    648       4.9861      2.00000
    649       6.3568      0.00000
    650       6.3785      0.00000
    651       6.4720      0.00000
    652       6.5876      0.00000
    653       6.6021      0.00000
    654       6.6589      0.00000
```

| Pattern | Separation, forward (eV) | Reversed (eV) | Their mean (eV) | Less that at rest (meV) | Valence edge's shift (meV) | Conduction edge's shift (meV) |
| --- | --- | --- | --- | --- | --- | --- |
| 1 | 1.3143 | 1.2295 | 1.2719 | −53.3 | −45.6 | −98.9 |
| 2 | 1.2594 | 1.2946 | 1.2770 | −48.2 | −49.2 | −97.4 |
| 3 | 1.3342 | 1.2606 | 1.2974 | −27.7 | −64.4 | −92.1 |

The mean shift of the gap is −43.1 meV, with a standard error of 7.8 meV over the 3 patterns.

### The small supercell, of 40 atoms

At rest its 432 electrons fill 216 bands. VASP's settings, its cycles and its levels round the gap were:

```
ENCUT = 500
EDIFF = 1.2e-05
NBANDS = 252
ISMEAR = 0
SIGMA = 0.02
METAGGA = R2SCAN
LUSE_VDW = True
BPARAM = 11.95
CPARAM = 0.0093
ISYM = -1
```

```
       N       E                     dE             d eps       ncg     rms          rms(c)
DAV:   1    -0.105148027277E+04   -0.10515E+04   -0.92279E+00  2265   0.160E+01    0.183E+01
DAV:   2    -0.105134805370E+04    0.13222E+00   -0.97184E-01  2685   0.526E+00    0.660E+00
DAV:   3    -0.105135332475E+04   -0.52711E-02   -0.14604E-01  2805   0.185E+00    0.207E+00
DAV:   4    -0.105135375042E+04   -0.42566E-03   -0.18959E-02  2760   0.925E-01    0.520E-01
DAV:   5    -0.105135423330E+04   -0.48288E-03   -0.21330E-03  2760   0.206E-01    0.291E-01
DAV:   6    -0.105135429212E+04   -0.58819E-04   -0.39221E-04  2415   0.112E-01    0.111E-01
DAV:   7    -0.105135430882E+04   -0.16699E-04   -0.11457E-04  2025   0.592E-02    0.334E-02
DAV:   8    -0.105135430615E+04    0.26627E-05   -0.80347E-06  1035   0.240E-02    0.105E-02
DAV:   9    -0.105135430797E+04   -0.18143E-05   -0.46416E-06   945   0.189E-02    0.377E-03
DAV:  10    -0.105135430883E+04   -0.86220E-06   -0.31049E-06   900   0.164E-02    0.308E-03
DAV:  11    -0.105135430914E+04   -0.31294E-06   -0.20532E-06   900   0.120E-02    0.241E-03
DAV:  12    -0.105135430932E+04   -0.17222E-06   -0.14405E-06   900   0.994E-03
   1 F= -.10513543E+04 E0= -.10513543E+04  d E =0.000000E+00
```

```
 k-point     2 :       0.0000    0.0000    0.0000
  band No.  band energies     occupation
    211       4.5684      2.00000
    212       4.5686      2.00000
    213       4.6493      2.00000
    214       4.6764      2.00000
    215       4.8009      2.00000
    216       5.1687      1.25004
    217       6.5397      0.00000
    218       6.6447      0.00000
    219       6.8212      0.00000
    220       6.8384      0.00000
    221       6.8392      0.00000
    222       7.0461      0.00000
 k-point     3 :      -0.2500   -0.2500   -0.5000
  band No.  band energies     occupation
    211       4.4515      2.00000
    212       4.4516      2.00000
    213       4.4836      2.00000
    214       4.5335      2.00000
    215       4.6092      2.00000
    216       4.6472      2.00000
    217       6.4733      0.00000
    218       6.4813      0.00000
    219       7.3419      0.00000
    220       7.3425      0.00000
    221       7.3744      0.00000
    222       7.3746      0.00000
```

In the supercell's zone the valence edge lies at Γ, and the conduction edge at (−0.25, −0.25, −0.5). The gap at rest is 6.4733 − 5.1687 = 1.3046 eV, the energy is −1051.3543 eV, and the root mean square force 0.089 eV/Å.

Vibrations mix levels that are closer than a phonon's energy, which here reaches 79 meV. So each edge is followed as the mean of a group of levels, cut off at the widest spacing that starts within 79 meV of the edge and ends beyond 35 meV. That is one level for the valence edge, at 5.1687 eV, and the mean of 2 levels within 0.008 eV for the conduction edge, at 6.4773 eV. Their separation at rest is 1.3086 eV, and its change is taken as the gap's shift.

#### Small supercell at 300 K

Pattern 1, forward: 12 cycles, energy −1049.4039 eV, root mean square force 0.763 eV/Å.

```
 k-point     2 :       0.0000    0.0000    0.0000
  band No.  band energies     occupation
    211       4.5099      2.00000
    212       4.5652      2.00000
    213       4.5840      2.00000
    214       4.6960      2.00000
    215       4.7566      2.00000
    216       5.0999      1.41210
    217       6.5344      0.00000
    218       6.5802      0.00000
    219       6.6477      0.00000
    220       6.7214      0.00000
    221       6.8177      0.00000
    222       6.9560      0.00000
 k-point     3 :      -0.2500   -0.2500   -0.5000
  band No.  band energies     occupation
    211       4.4235      2.00000
    212       4.4375      2.00000
    213       4.4952      2.00000
    214       4.5080      2.00000
    215       4.6297      2.00000
    216       4.6816      2.00000
    217       6.4155      0.00000
    218       6.5130      0.00000
    219       7.0740      0.00000
    220       7.1807      0.00000
    221       7.2478      0.00000
    222       7.2911      0.00000
```

Pattern 1, reversed: 12 cycles, energy −1049.2237 eV, root mean square force 0.919 eV/Å.

```
 k-point     2 :       0.0000    0.0000    0.0000
  band No.  band energies     occupation
    211       4.6396      2.00000
    212       4.6764      2.00000
    213       4.7088      2.00000
    214       4.7756      2.00000
    215       4.8255      2.00000
    216       5.1501      0.00000
    217       6.3458      0.00000
    218       6.6579      0.00000
    219       6.8391      0.00000
    220       6.8799      0.00000
    221       6.9506      0.00000
    222       7.1867      0.00000
 k-point     3 :      -0.2500   -0.2500   -0.5000
  band No.  band energies     occupation
    211       4.5267      2.00000
    212       4.5368      2.00000
    213       4.6131      2.00000
    214       4.6273      2.00000
    215       4.6719      2.00000
    216       4.7111      2.00000
    217       6.4056      0.00000
    218       6.5048      0.00000
    219       7.1702      0.00000
    220       7.2611      0.00000
    221       7.3469      0.00000
    222       7.4529      0.00000
```

Pattern 2, forward: 12 cycles, energy −1049.2723 eV, root mean square force 0.807 eV/Å.

```
 k-point     2 :       0.0000    0.0000    0.0000
  band No.  band energies     occupation
    211       4.6177      2.00000
    212       4.6835      2.00000
    213       4.7495      2.00000
    214       4.8151      2.00000
    215       4.8522      2.00000
    216       5.1445      1.99993
    217       6.3693      0.00000
    218       6.5616      0.00000
    219       6.7843      0.00000
    220       6.8154      0.00000
    221       6.9197      0.00000
    222       7.0185      0.00000
 k-point     3 :      -0.2500   -0.2500   -0.5000
  band No.  band energies     occupation
    211       4.4941      2.00000
    212       4.5611      2.00000
    213       4.6070      2.00000
    214       4.6698      2.00000
    215       4.7275      2.00000
    216       4.7893      2.00000
    217       6.3383      0.00000
    218       6.4736      0.00000
    219       7.1342      0.00000
    220       7.2053      0.00000
    221       7.2789      0.00000
    222       7.3883      0.00000
```

Pattern 2, reversed: 12 cycles, energy −1049.2350 eV, root mean square force 0.825 eV/Å.

```
 k-point     2 :       0.0000    0.0000    0.0000
  band No.  band energies     occupation
    211       4.5695      2.00000
    212       4.6302      2.00000
    213       4.7052      2.00000
    214       4.7449      2.00000
    215       4.7507      2.00000
    216       5.1044      0.19532
    217       6.5572      0.00000
    218       6.6873      0.00000
    219       6.7364      0.00000
    220       6.7659      0.00000
    221       6.8233      0.00000
    222       7.0746      0.00000
 k-point     3 :      -0.2500   -0.2500   -0.5000
  band No.  band energies     occupation
    211       4.4353      2.00000
    212       4.4983      2.00000
    213       4.5462      2.00000
    214       4.5894      2.00000
    215       4.6460      2.00000
    216       4.6920      2.00000
    217       6.4495      0.00000
    218       6.5909      0.00000
    219       7.0805      0.00000
    220       7.2612      0.00000
    221       7.3024      0.00000
    222       7.3705      0.00000
```

| Pattern | Separation, forward (eV) | Reversed (eV) | Their mean (eV) | Less that at rest (meV) | Valence edge's shift (meV) | Conduction edge's shift (meV) |
| --- | --- | --- | --- | --- | --- | --- |
| 1 | 1.3643 | 1.3051 | 1.3347 | +26.1 | −43.7 | −17.6 |
| 2 | 1.2615 | 1.4158 | 1.3386 | +30.0 | −44.3 | −14.2 |

The mean shift of the gap is +28.1 meV, with a standard error of 2.0 meV over the 2 patterns.

### Wider groups of levels

Displacements also make the edge's levels repel those a little further out. That narrows the gap in the real crystal too, but a supercell holds only a few of those levels, and one that happens to lie close can push far too hard. In a flat band the outermost level is also just that of the site which the displacements favour most. The mean of a wider group, cut off at the widest spacing between 0.15 and 0.35 eV from the edge, has none of these effects among its own levels, real or not, though it keeps those with deeper ones, and may take in other bands that move differently. Its difference from the edge's own shift is counted as an error. In the main supercell the wide groups have 1 and 3 of the valence and conduction levels, whose means lie 1.3252 eV apart at rest. In the small supercell the wide groups have 1 and 2 of the valence and conduction levels, whose means lie 1.3086 eV apart at rest.

| Supercell | T (K) | Pattern | Separation, forward (eV) | Reversed (eV) | Their mean less that at rest (meV) |
| --- | --- | --- | --- | --- | --- |
| Main | 0 | 1 | 1.3234 | 1.2477 | −39.6 |
| Main | 0 | 2 | 1.2610 | 1.3107 | −39.3 |
| Main | 0 | 3 | 1.3124 | 1.2667 | −35.6 |
| Main | 300 | 1 | 1.3280 | 1.2490 | −36.7 |
| Main | 300 | 2 | 1.2739 | 1.3126 | −31.9 |
| Main | 300 | 3 | 1.3330 | 1.2741 | −21.6 |
| Main | 600 | 1 | 1.3143 | 1.2295 | −53.3 |
| Main | 600 | 2 | 1.2594 | 1.2946 | −48.2 |
| Main | 600 | 3 | 1.3342 | 1.2606 | −27.7 |
| Small | 300 | 1 | 1.3643 | 1.3051 | +26.1 |
| Small | 300 | 2 | 1.2615 | 1.4158 | +30.0 |

### The amplitudes against DFT's forces

The displaced supercells also test the amplitudes. DFT's forces F do the work W = −F·u against the displacements u, which for harmonic motion is twice the energy E above rest. So 2E − W/2 is the quadratic part of DFT's energy, which should equal the potential's harmonic energy, and W/2 − E is the quartic part.

| T (K) | Pattern | Potential's harmonic energy (eV) | E, mean of the pair (eV) | W, mean of the pair (eV) | Quadratic part (eV) | Quartic part (eV) |
| --- | --- | --- | --- | --- | --- | --- |
| 0 | 1 | 3.441 | 3.754 | 7.530 | 3.744 | 0.011 |
| 0 | 2 | 3.441 | 3.722 | 7.460 | 3.713 | 0.009 |
| 0 | 3 | 3.441 | 3.725 | 7.470 | 3.715 | 0.010 |
| 300 | 1 | 5.722 | 6.373 | 12.852 | 6.321 | 0.052 |
| 300 | 2 | 5.722 | 6.228 | 12.487 | 6.213 | 0.015 |
| 300 | 3 | 5.722 | 6.242 | 12.543 | 6.213 | 0.030 |
| 600 | 1 | 9.822 | 11.089 | 22.546 | 10.905 | 0.184 |
| 600 | 2 | 9.822 | 10.747 | 21.606 | 10.691 | 0.056 |
| 600 | 3 | 9.822 | 10.796 | 21.798 | 10.692 | 0.103 |

The mean work over twice the potential's mean harmonic energy is r = 1.088 at 0 K, r = 1.103 at 300 K and r = 1.119 at 600 K. A ratio above 1, from either part, means that DFT's own amplitudes would be smaller. Their squares, and with them the shift, go as 1/√r at 0 K and nearer to 1/r when warm.

### Along molecular dynamics at 300 K

Harmonic displacements can strain bonds that real motion would keep, both because they run in straight lines and because the potential's modes are laid on DFT's positions, which aren't quite its own. As a check, the main supercell was also run by classical Langevin dynamics in PET-MAD at the static lattice, in steps of 3 fs. Its 11.4 ps took 666 s of wall time on 16 virtual x86-64 CPUs (AMD EPYC), loading included. Every atom was given a mass of 30 u, which leaves classical averages over positions unchanged. This has the potential's full anharmonicity, and no zero-point motion. The shifts are measured from the potential's own structure at rest, which cancels part of its error in the structure. In DFT that structure lies +0.449 eV from the one used above, with a root mean square force of 0.175 eV/Å, and its levels were:

```
 k-point     2 :       0.0000    0.0000    0.0000
  band No.  band energies     occupation
    643       4.6435      2.00000
    644       4.6436      2.00000
    645       4.6816      2.00000
    646       4.6816      2.00000
    647       4.8520      2.00000
    648       5.1130      2.00000
    649       6.5072      0.00000
    650       6.5073      0.00000
    651       6.6069      0.00000
    652       6.6402      0.00000
    653       6.6402      0.00000
    654       6.6505      0.00000
 k-point     3 :       0.2500   -0.2500    0.2500
  band No.  band energies     occupation
    643       4.6081      2.00000
    644       4.6408      2.00000
    645       4.6469      2.00000
    646       4.6772      2.00000
    647       4.8151      2.00000
    648       4.8970      2.00000
    649       6.4286      0.00000
    650       6.4295      0.00000
    651       6.4968      0.00000
    652       6.6716      0.00000
    653       6.7937      0.00000
    654       6.8586      0.00000
```

Its gap is 1.3156 eV, +0.2 meV from that of DFT's structure. As above, the valence edge is the mean of 1 and the conduction edge of 3 of its levels, and their separation is 6.4516 − 5.1130 = 1.3386 eV.

Snapshot 1, at 3 ps:

```
 k-point     2 :       0.0000    0.0000    0.0000
  band No.  band energies     occupation
    643       4.7391      2.00000
    644       4.7761      2.00000
    645       4.8065      2.00000
    646       4.8862      2.00000
    647       4.9658      2.00000
    648       5.0693      2.00000
    649       6.3383      0.00000
    650       6.3875      0.00000
    651       6.4481      0.00000
    652       6.5635      0.00000
    653       6.6569      0.00000
    654       6.6802      0.00000
 k-point     3 :       0.2500   -0.2500    0.2500
  band No.  band energies     occupation
    643       4.7353      2.00000
    644       4.7506      2.00000
    645       4.7822      2.00000
    646       4.8711      2.00000
    647       4.8747      2.00000
    648       4.9633      2.00000
    649       6.2861      0.00000
    650       6.3508      0.00000
    651       6.4455      0.00000
    652       6.5518      0.00000
    653       6.7291      0.00000
    654       6.7572      0.00000
```

Snapshot 2, at 4.2 ps:

```
 k-point     2 :       0.0000    0.0000    0.0000
  band No.  band energies     occupation
    643       4.6838      2.00000
    644       4.7083      2.00000
    645       4.7556      2.00000
    646       4.7685      2.00000
    647       4.9028      2.00000
    648       5.1068      2.00000
    649       6.4138      0.00000
    650       6.4359      0.00000
    651       6.4710      0.00000
    652       6.6072      0.00000
    653       6.6446      0.00000
    654       6.6698      0.00000
 k-point     3 :       0.2500   -0.2500    0.2500
  band No.  band energies     occupation
    643       4.6754      2.00000
    644       4.6940      2.00000
    645       4.7156      2.00000
    646       4.7734      2.00000
    647       4.8771      2.00000
    648       4.9223      2.00000
    649       6.3516      0.00000
    650       6.3807      0.00000
    651       6.4604      0.00000
    652       6.6248      0.00000
    653       6.6966      0.00000
    654       6.7087      0.00000
```

Snapshot 3, at 5.4 ps:

```
 k-point     2 :       0.0000    0.0000    0.0000
  band No.  band energies     occupation
    643       4.7282      2.00000
    644       4.7337      2.00000
    645       4.7877      2.00000
    646       4.8182      2.00000
    647       4.8885      2.00000
    648       5.0785      2.00000
    649       6.3138      0.00000
    650       6.4421      0.00000
    651       6.4550      0.00000
    652       6.5001      0.00000
    653       6.5712      0.00000
    654       6.6058      0.00000
 k-point     3 :       0.2500   -0.2500    0.2500
  band No.  band energies     occupation
    643       4.7185      2.00000
    644       4.7402      2.00000
    645       4.7600      2.00000
    646       4.8158      2.00000
    647       4.8648      2.00000
    648       4.8853      2.00000
    649       6.2618      0.00000
    650       6.3371      0.00000
    651       6.4260      0.00000
    652       6.5806      0.00000
    653       6.6515      0.00000
    654       6.7013      0.00000
```

Snapshot 4, at 6.6 ps:

```
 k-point     2 :       0.0000    0.0000    0.0000
  band No.  band energies     occupation
    643       4.7043      2.00000
    644       4.7552      2.00000
    645       4.7824      2.00000
    646       4.8075      2.00000
    647       4.8759      2.00000
    648       5.0980      2.00000
    649       6.3838      0.00000
    650       6.4367      0.00000
    651       6.5342      0.00000
    652       6.5602      0.00000
    653       6.6177      0.00000
    654       6.6678      0.00000
 k-point     3 :       0.2500   -0.2500    0.2500
  band No.  band energies     occupation
    643       4.6664      2.00000
    644       4.7131      2.00000
    645       4.7523      2.00000
    646       4.8009      2.00000
    647       4.8566      2.00000
    648       4.9079      2.00000
    649       6.3389      0.00000
    650       6.3874      0.00000
    651       6.4552      0.00000
    652       6.5879      0.00000
    653       6.7127      0.00000
    654       6.7456      0.00000
```

Snapshot 5, at 7.8 ps:

```
 k-point     2 :       0.0000    0.0000    0.0000
  band No.  band energies     occupation
    643       4.7272      2.00000
    644       4.7560      2.00000
    645       4.7803      2.00000
    646       4.8306      2.00000
    647       4.9613      2.00000
    648       5.1314      2.00000
    649       6.3708      0.00000
    650       6.3892      0.00000
    651       6.5084      0.00000
    652       6.5475      0.00000
    653       6.5763      0.00000
    654       6.6457      0.00000
 k-point     3 :       0.2500   -0.2500    0.2500
  band No.  band energies     occupation
    643       4.7251      2.00000
    644       4.7528      2.00000
    645       4.7835      2.00000
    646       4.8257      2.00000
    647       4.9424      2.00000
    648       4.9680      2.00000
    649       6.2982      0.00000
    650       6.3512      0.00000
    651       6.4208      0.00000
    652       6.5520      0.00000
    653       6.7201      0.00000
    654       6.7897      0.00000
```

Snapshot 6, at 9 ps:

```
 k-point     2 :       0.0000    0.0000    0.0000
  band No.  band energies     occupation
    643       4.6688      2.00000
    644       4.6897      2.00000
    645       4.7168      2.00000
    646       4.7756      2.00000
    647       4.9116      2.00000
    648       5.1045      2.00000
    649       6.3284      0.00000
    650       6.4435      0.00000
    651       6.4811      0.00000
    652       6.4975      0.00000
    653       6.6123      0.00000
    654       6.6774      0.00000
 k-point     3 :       0.2500   -0.2500    0.2500
  band No.  band energies     occupation
    643       4.6554      2.00000
    644       4.6740      2.00000
    645       4.6994      2.00000
    646       4.7536      2.00000
    647       4.8945      2.00000
    648       4.9118      2.00000
    649       6.3026      0.00000
    650       6.3414      0.00000
    651       6.3987      0.00000
    652       6.6053      0.00000
    653       6.7036      0.00000
    654       6.7283      0.00000
```

Snapshot 7, at 10.2 ps:

```
 k-point     2 :       0.0000    0.0000    0.0000
  band No.  band energies     occupation
    643       4.7194      2.00000
    644       4.7271      2.00000
    645       4.7627      2.00000
    646       4.8086      2.00000
    647       4.9090      2.00000
    648       5.1178      2.00000
    649       6.3315      0.00000
    650       6.4252      0.00000
    651       6.4304      0.00000
    652       6.5108      0.00000
    653       6.5861      0.00000
    654       6.6238      0.00000
 k-point     3 :       0.2500   -0.2500    0.2500
  band No.  band energies     occupation
    643       4.7062      2.00000
    644       4.7347      2.00000
    645       4.7412      2.00000
    646       4.7743      2.00000
    647       4.8823      2.00000
    648       4.9275      2.00000
    649       6.2759      0.00000
    650       6.3235      0.00000
    651       6.4273      0.00000
    652       6.5818      0.00000
    653       6.6734      0.00000
    654       6.7432      0.00000
```

Snapshot 8, at 11.4 ps:

```
 k-point     2 :       0.0000    0.0000    0.0000
  band No.  band energies     occupation
    643       4.7433      2.00000
    644       4.7619      2.00000
    645       4.7801      2.00000
    646       4.8376      2.00000
    647       4.8895      2.00000
    648       5.0887      2.00000
    649       6.3404      0.00000
    650       6.4069      0.00000
    651       6.4384      0.00000
    652       6.4977      0.00000
    653       6.6227      0.00000
    654       6.6371      0.00000
 k-point     3 :       0.2500   -0.2500    0.2500
  band No.  band energies     occupation
    643       4.7202      2.00000
    644       4.7339      2.00000
    645       4.7552      2.00000
    646       4.7754      2.00000
    647       4.8554      2.00000
    648       4.8915      2.00000
    649       6.3056      0.00000
    650       6.3237      0.00000
    651       6.4395      0.00000
    652       6.6167      0.00000
    653       6.6687      0.00000
    654       6.7174      0.00000
```

| Snapshot | Potential's energy above rest (eV) | DFT's (eV) | Valence edge (eV) | Conduction edge (eV) | Shift of their separation (meV) | The same by the wide groups (meV) |
| --- | --- | --- | --- | --- | --- | --- |
| 1 | 4.466 | 5.122 | 5.0693 | 6.3608 | −47.1 | −47.1 |
| 2 | 4.670 | 5.006 | 5.1068 | 6.3976 | −47.9 | −47.9 |
| 3 | 4.828 | 5.466 | 5.0785 | 6.3416 | −75.5 | −75.5 |
| 4 | 4.500 | 4.675 | 5.0980 | 6.3938 | −42.8 | −42.8 |
| 5 | 4.655 | 5.052 | 5.1314 | 6.3567 | −113.3 | −113.3 |
| 6 | 4.599 | 4.918 | 5.1045 | 6.3476 | −95.6 | −95.6 |
| 7 | 4.235 | 4.736 | 5.1178 | 6.3422 | −114.2 | −114.2 |
| 8 | 4.722 | 5.347 | 5.0887 | 6.3563 | −71.1 | −71.1 |

The mean shift is −75.9 meV, with a standard error of 10.3 meV over the 8 snapshots. The wide groups, of 1 and 3 levels, give −75.9 meV, and that difference, the standard error and the difference between the two gaps at rest make an error bar of 10.3 meV in quadrature. DFT's mean energy above rest is 1.10 times the potential's. In the snapshots the root mean square displacements along one axis are 8.4 pm for O, 6.7 pm for Pt and 6.6 pm for Po, and the farthest that any atom lies from its site is 0.49 Å.

### Polar waves longer than the supercell

A periodic supercell holds no wave longer than itself, and so misses the long-range field of those longitudinal optical phonons, which binds a free electron and a free hole. That part is added by Fröhlich's model, to lowest order, over a sphere of wave vectors with the volume of the supercell's zone. Its radius is q = (6π²/1725)^(1/3) = 0.3250 Å⁻¹. A phonon of energy ħω and strength s moves an edge of mass m into the gap by s (e²k/π) [(n + 1) arctan(q/k) + (n/2) ln|(q − k)/(q + k)|], where k = √(2mω/ħ), n is its Bose occupation and e² = 14.400 eV Å. The second term, for absorption, works against the first, so this part need not grow on warming. Its singularity at q = k is rounded off over a tenth of k.

The phonons and strengths are the poles of the inverse of the direction-averaged permittivity, from this structure's Born charges, modes at Γ and electronic permittivity, ε∞ = 8.900. Those three are taken from the calculation of the permittivity and Born charges, by perturbation theory and finite displacements. The strengths add up to 0.0786, which is 1/ε∞ less the inverse of the static permittivity. The bands' curvatures are second differences of VASP's r²SCAN levels in the relaxed structure, at each edge and 0.05 Å⁻¹ to either side of it:

| Inverse mass (1/mₑ) | Along x | Along y | Along z |
| --- | --- | --- | --- |
| Holes | 1.669 | 2.005 | 4.808 |
| Electrons | 1.315 | 2.394 | 1.076 |

The masses are the inverses of these. The formula is averaged over 400 directions d, along each of which the inverse mass is the sum of d²/m over x, y and z.

| Phonon (meV) | Strength s | Hole at 0 K (meV) | Electron at 0 K (meV) | Hole at 300 K (meV) | Electron at 300 K (meV) | Hole at 600 K (meV) | Electron at 600 K (meV) |
| --- | --- | --- | --- | --- | --- | --- | --- |
| 9.22 | 0.0001 | 0.0 | 0.0 | 0.1 | 0.1 | 0.2 | 0.2 |
| 9.93 | 0.0008 | 0.2 | 0.2 | 0.5 | 0.6 | 0.9 | 1.1 |
| 10.42 | 0.0062 | 1.3 | 1.7 | 3.9 | 4.9 | 6.9 | 8.7 |
| 13.28 | 0.0077 | 1.9 | 2.4 | 4.4 | 5.6 | 7.8 | 9.7 |
| 14.94 | 0.0009 | 0.2 | 0.3 | 0.5 | 0.6 | 0.9 | 1.1 |
| 16.09 | 0.0118 | 3.1 | 4.0 | 6.5 | 8.1 | 11.0 | 13.7 |
| 19.76 | 0.0023 | 0.7 | 0.9 | 1.2 | 1.5 | 2.0 | 2.5 |
| 20.58 | 0.0027 | 0.8 | 1.0 | 1.4 | 1.8 | 2.3 | 2.8 |
| 22.88 | 0.0029 | 0.9 | 1.1 | 1.5 | 1.8 | 2.3 | 2.9 |
| 26.01 | 0.0015 | 0.5 | 0.6 | 0.8 | 0.9 | 1.2 | 1.5 |
| 27.00 | 0.0004 | 0.1 | 0.2 | 0.2 | 0.2 | 0.3 | 0.3 |
| 29.81 | 0.0023 | 0.8 | 1.0 | 1.1 | 1.4 | 1.7 | 2.1 |
| 32.34 | 0.0015 | 0.5 | 0.7 | 0.7 | 0.9 | 1.1 | 1.3 |
| 48.28 | 0.0003 | 0.1 | 0.2 | 0.1 | 0.2 | 0.2 | 0.2 |
| 52.37 | 0.0127 | 5.7 | 7.1 | 6.4 | 7.9 | 8.4 | 10.2 |
| 64.56 | 0.0034 | 1.6 | 2.0 | 1.8 | 2.2 | 2.2 | 2.6 |
| 65.97 | 0.0003 | 0.2 | 0.2 | 0.2 | 0.2 | 0.2 | 0.3 |
| 66.40 | 0.0038 | 1.9 | 2.3 | 2.0 | 2.5 | 2.4 | 3.0 |
| 73.26 | 0.0036 | 1.8 | 2.3 | 1.9 | 2.4 | 2.3 | 2.8 |
| 77.99 | 0.0008 | 0.4 | 0.5 | 0.4 | 0.5 | 0.5 | 0.6 |
| 79.32 | 0.0126 | 6.7 | 8.2 | 6.9 | 8.5 | 8.1 | 9.8 |
| Sum | 0.0786 | 29.5 | 37.0 | 42.5 | 52.9 | 62.8 | 77.5 |

Both edges move into the gap, so its shift is minus their sum. A band isn't parabolic over the whole sphere, so the sum is repeated with every mass halved and doubled, and the larger change is its error bar.

| T (K) | Shift of the gap (meV) | With the masses halved | Doubled | Error bar |
| --- | --- | --- | --- | --- |
| 0 | −66.5 | −49.4 | −87.5 | 21.0 |
| 300 | −95.3 | −71.4 | −123.9 | 28.6 |
| 600 | −140.2 | −106.0 | −179.2 | 39.0 |

Fröhlich's coupling constant, the sum of s e²k/2ħω averaged over directions, is 1.07 for holes and 1.41 for electrons with these masses. The carriers' calculation uses its own bands' thermally averaged masses and one effective phonon, so its constants differ.

### Thermal expansion

The gap's change with volume is left out here, so the shifts are at a fixed lattice.

### Error bars and the sum

The sampling error is the standard error over the patterns. The error from the choice of levels is the difference from the wide groups' mean shifts, of −38.2 meV at 0 K, −30.0 meV at 300 K and −43.1 meV at 600 K. The error from the size is the difference between the two supercells' wide groups at 300 K, |−30.0 − (+28.1)| = 58.1 meV, or that difference's standard error of 4.9 meV if it is more. It includes the smaller supercell's sampling noise and its coarser sum over the electrons' wave vectors, and tests no direction in which the two are equally long. At another temperature it is multiplied by the ratio of the wide groups' shifts, capped at 2. The error from the amplitudes is the shift times |1/√r − 1| at 0 K, and times |1/r − 1| above.

| T (K) | Sampling (meV) | Choice of levels (meV) | Supercell's size, by the wider groups (meV) | Amplitudes (meV) | In quadrature (meV) | DFT's restoring work over the harmonic one |
| --- | --- | --- | --- | --- | --- | --- |
| 0 | 1.3 | 0.0 | 73.9 | 1.6 | 73.9 | 1.09 |
| 300 | 4.4 | 0.0 | 58.1 | 2.8 | 58.4 | 1.10 |
| 600 | 7.8 | 0.0 | 83.3 | 4.6 | 83.8 | 1.12 |

The parts add up as follows, and their bars in quadrature.

| T (K) | In the supercell (meV) | By longer polar waves (meV) | In all (meV) |
| --- | --- | --- | --- |
| 0 | −38 ± 74 | −66 ± 21 | −104 ± 77 |
| 300 | −30 ± 58 | −95 ± 29 | −125 ± 65 |
| 600 | −43 ± 84 | −140 ± 39 | −183 ± 92 |
| 300, by classical dynamics | −76 ± 10 | −95 ± 29 | −171 ± 30 |

Between 300 and 600 K the slope is (−183 − (−125))/300 = −0.193 meV/K. The patterns' own slopes in the supercell are −0.055, −0.054 and −0.020 meV/K, with a standard error of 0.011. The errors from the levels, the size and the amplitudes change between those temperatures by 0.000, 0.084 and 0.006 meV/K, and all four in quadrature give ±0.085 meV/K.

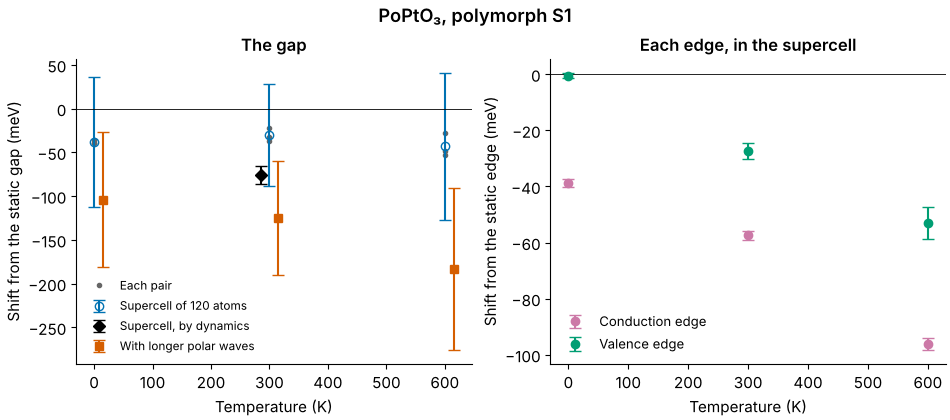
The gap's shift from its value with the atoms at rest, with its error bars (left), and each edge's shift in the main supercell, with its standard error (right). Points of one temperature are set a little apart. The diamond is measured from the potential's own structure at rest.

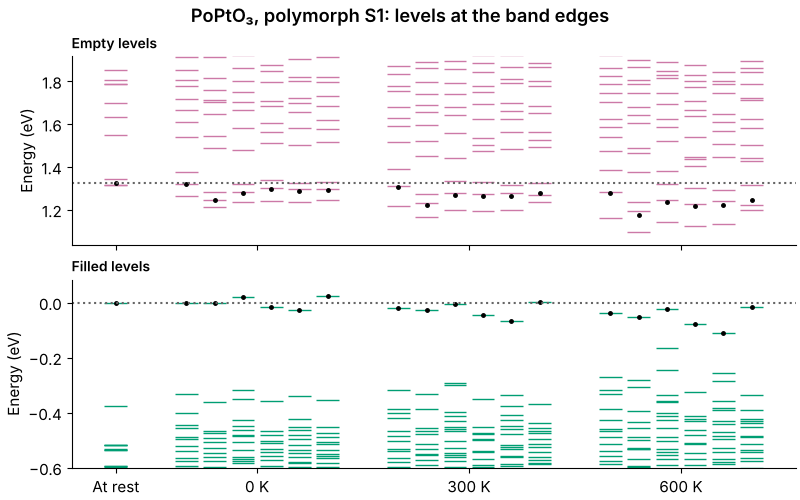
The levels at each band edge's wave vector in the main supercell, at rest and in each displaced arrangement that is used, measured from the highest filled level at rest. Black dots are the means that stand for the edges, and the dotted lines are those at rest.

### Limits

No bar covers the functional's error in the coupling. Self-trapping and spin–orbit coupling are left out. Each edge is followed at one wave vector, and another may pass it.

With spin–orbit coupling this polymorph's edges, and their masses, may not be those followed here, which no bar covers.

The row by dynamics has 8 snapshots of the potential's anharmonic motion, in which DFT's energy above rest is 1.10 times the potential's and atoms lie up to 0.49 Å from their sites. It is measured from the potential's own structure, whose gap is 1.316 eV and on which DFT's root mean square force is 0.17 eV/Å, so its edges need not be the same states. Its bar covers that gap's difference from DFT's structure's, sampling and the choice of levels. It lacks the supercell's zero-point motion, so it can't be set against the row at 0 K.

The longer polar waves' part is for a free electron and a free hole, and would be smaller for a bound pair. Its bar is from halving and doubling the masses.

Thermal expansion is left out.

Of the two rows at 300 K the harmonic one is the main result, as it has the zero-point motion, and the one by dynamics is a check on it.

### Wall time and hardware

Phonons by finite displacements in PET-MAD, supercells of 120 and 40 atoms: 54 s of wall time on 16 virtual x86-64 CPUs (Intel(R) Xeon(R) Processor), loading included
VASP, r²SCAN+rVV10, self-consistent supercell of 120 atoms: a median of 35 min of wall time each (14 to 60 over 19 runs, to the nearest minute), on 60 virtual x86-64 CPUs of shared hosts
VASP, r²SCAN+rVV10, self-consistent supercell of 40 atoms: a median of 2 min of wall time each (1 to 3 over 5 runs, to the nearest minute), on 60 virtual x86-64 CPUs of shared hosts
VASP, r²SCAN+rVV10, snapshot of the dynamics in a supercell of 120 atoms: a median of 19 min of wall time each (16 to 110 over 9 runs, to the nearest minute), on 60 virtual x86-64 CPUs of shared hosts
Molecular dynamics in PET-MAD, 120 atoms, 3800 steps: 666 s of wall time on 16 virtual x86-64 CPUs (AMD EPYC), loading included

## Molecular dynamics of PoPtO3, polymorph S1

Classical molecular dynamics in the open learned potential PET-MAD (pet-mad-s v1.6.0), which learned r²SCAN, by velocity Verlet with stochastic rescaling of the velocities and of the cell, which sample the constant-temperature, constant-pressure ensemble. It asks whether the structure survives heat, where it melts, and how its atoms move. The nuclei are classical, which overstates the heat capacity and the expansion of light or stiffly bound atoms near room temperature, and understates their motion. The potential has no explicit electrons. The runs last tens of picoseconds in small boxes, so surviving them shows that nothing happens quickly, and says nothing of slow decomposition. PET-MAD has no spin–orbit coupling, and no bar covers that. The atomic mass is taken as 209 for Po, and the heat and damage of radioactive decay are left out.

### The box

Relaxed again in the learned potential PET-MAD, the cell has 20 atoms, with a = 4.746, b = 6.234 and c = 9.882 Å, α = 90.0°, β = 90.0° and γ = 90.0°. Its volume is 14.617 Å³ per atom, 1.7% more than in r²SCAN+rVV10. This is the smallest cell with its shortest edges, and all directions below refer to it.

| Atom | Element | x | y | z |
| --- | --- | --- | --- | --- |
| 1 | O | 0.6570 | 0.2499 | 0.3963 |
| 2 | O | 0.8430 | 0.2498 | 0.8960 |
| 3 | O | 0.3433 | 0.7497 | 0.6038 |
| 4 | O | 0.1561 | 0.7499 | 0.1035 |
| 5 | O | 0.2533 | 0.9897 | 0.3369 |
| 6 | O | 0.2466 | 0.5097 | 0.8372 |
| 7 | O | 0.7487 | 0.4914 | 0.6628 |
| 8 | O | 0.7518 | 0.0101 | 0.1628 |
| 9 | O | 0.7482 | 0.0094 | 0.6630 |
| 10 | O | 0.7524 | 0.4902 | 0.1631 |
| 11 | O | 0.2531 | 0.5101 | 0.3370 |
| 12 | O | 0.2484 | 0.9913 | 0.8376 |
| 13 | Pt | 0.9979 | 0.9993 | 0.9995 |
| 14 | Pt | 0.4999 | 0.5000 | 0.5001 |
| 15 | Pt | 0.9985 | 0.5004 | 0.9997 |
| 16 | Pt | 0.5004 | 0.9998 | 0.5000 |
| 17 | Po | 0.0723 | 0.2500 | 0.7037 |
| 18 | Po | 0.9284 | 0.7496 | 0.2968 |
| 19 | Po | 0.4287 | 0.2497 | 0.2035 |
| 20 | Po | 0.5719 | 0.7499 | 0.7966 |

It was repeated 3×2×1 times, which gives 120 atoms and a box 9.9 Å wide at its narrowest. The time step was 2 fs, set by the lightest atom.

### Heating until it flows

Three independent runs began at 100 K and were heated at 20 K/ps at zero pressure, with the cell free to change size and shape. The first run's table has every element. Each row is a mean over 2 ps. An element's order is the projection of its 20 strongest Bragg amplitudes on those of the crystal at rest, Re Σ F(hkl) F₀(hkl)* / Σ |F₀(hkl)|². Vibration lowers it gently, and melting takes it to 0. Its move is the mean squared shift, in Å², of its atoms' mean positions since two rows before. The order counts as lost from where its mean over the atoms stays under 0.25, which sliding layers or turning groups can bring about too. The box flows from where every element's move stays over 1.5 Å².

| T (K) | Enthalpy (meV/atom) | V (Å³/atom) | O order | Pt order | Po order | Mean order | O move | Pt move | Po move |
| --- | --- | --- | --- | --- | --- | --- | --- | --- | --- |
| 120 | 0.0 | 14.675 | 0.99 | 1.00 | 1.00 | 0.99 | 0.00 | 0.00 | 0.00 |
| 160 | 10.8 | 14.683 | 0.98 | 0.99 | 0.99 | 0.99 | 0.00 | 0.00 | 0.00 |
| 200 | 22.3 | 14.635 | 0.97 | 0.99 | 0.99 | 0.98 | 0.00 | 0.00 | 0.00 |
| 240 | 29.8 | 14.681 | 0.97 | 0.99 | 0.99 | 0.98 | 0.00 | 0.00 | 0.00 |
| 280 | 40.7 | 14.672 | 0.96 | 0.99 | 0.99 | 0.97 | 0.00 | 0.00 | 0.00 |
| 320 | 54.6 | 14.740 | 0.96 | 0.99 | 0.98 | 0.97 | 0.00 | 0.00 | 0.00 |
| 360 | 58.9 | 14.761 | 0.96 | 0.98 | 0.98 | 0.97 | 0.00 | 0.00 | 0.00 |
| 400 | 71.3 | 14.739 | 0.96 | 0.98 | 0.98 | 0.97 | 0.00 | 0.00 | 0.00 |
| 440 | 85.5 | 14.656 | 0.95 | 0.98 | 0.97 | 0.96 | 0.00 | 0.00 | 0.00 |
| 480 | 91.3 | 14.722 | 0.95 | 0.98 | 0.98 | 0.96 | 0.00 | 0.00 | 0.00 |
| 520 | 103.0 | 14.745 | 0.94 | 0.98 | 0.97 | 0.96 | 0.00 | 0.00 | 0.00 |
| 560 | 115.2 | 14.814 | 0.94 | 0.98 | 0.97 | 0.95 | 0.00 | 0.00 | 0.00 |
| 600 | 126.8 | 14.795 | 0.94 | 0.98 | 0.97 | 0.95 | 0.00 | 0.00 | 0.00 |
| 640 | 149.5 | 14.738 | 0.92 | 0.97 | 0.96 | 0.94 | 0.00 | 0.00 | 0.00 |
| 680 | 145.4 | 14.791 | 0.93 | 0.97 | 0.97 | 0.94 | 0.00 | 0.00 | 0.00 |
| 720 | 148.4 | 14.889 | 0.93 | 0.97 | 0.97 | 0.95 | 0.00 | 0.00 | 0.00 |
| 760 | 161.6 | 14.769 | 0.92 | 0.97 | 0.96 | 0.94 | 0.00 | 0.00 | 0.00 |
| 800 | 171.3 | 14.873 | 0.91 | 0.97 | 0.96 | 0.93 | 0.00 | 0.00 | 0.00 |
| 840 | 184.6 | 14.877 | 0.91 | 0.97 | 0.96 | 0.93 | 0.00 | 0.00 | 0.00 |
| 880 | 195.7 | 14.872 | 0.91 | 0.97 | 0.95 | 0.93 | 0.00 | 0.00 | 0.00 |
| 920 | 204.0 | 14.915 | 0.90 | 0.96 | 0.96 | 0.92 | 0.00 | 0.00 | 0.00 |
| 960 | 221.7 | 15.022 | 0.89 | 0.96 | 0.95 | 0.92 | 0.00 | 0.00 | 0.00 |
| 1000 | 232.2 | 15.013 | 0.89 | 0.96 | 0.96 | 0.92 | 0.00 | 0.00 | 0.00 |
| 1040 | 253.9 | 15.054 | 0.88 | 0.95 | 0.95 | 0.91 | 0.00 | 0.00 | 0.00 |
| 1080 | 264.9 | 14.946 | 0.87 | 0.95 | 0.94 | 0.90 | 0.00 | 0.00 | 0.00 |
| 1120 | 259.6 | 15.008 | 0.87 | 0.95 | 0.94 | 0.90 | 0.00 | 0.00 | 0.00 |
| 1160 | 281.4 | 15.129 | 0.86 | 0.94 | 0.94 | 0.89 | 0.00 | 0.00 | 0.00 |
| 1200 | 278.6 | 14.973 | 0.86 | 0.95 | 0.94 | 0.90 | 0.00 | 0.00 | 0.00 |
| 1240 | 296.1 | 15.074 | 0.85 | 0.94 | 0.94 | 0.89 | 0.00 | 0.00 | 0.00 |
| 1280 | 312.3 | 15.086 | 0.86 | 0.95 | 0.94 | 0.89 | 0.00 | 0.00 | 0.00 |
| 1320 | 331.0 | 15.131 | 0.84 | 0.93 | 0.94 | 0.88 | 0.00 | 0.00 | 0.00 |
| 1360 | 333.2 | 15.163 | 0.84 | 0.93 | 0.92 | 0.87 | 0.00 | 0.00 | 0.00 |
| 1400 | 354.1 | 15.241 | 0.83 | 0.92 | 0.92 | 0.87 | 0.00 | 0.00 | 0.00 |
| 1440 | 352.8 | 15.244 | 0.85 | 0.93 | 0.92 | 0.88 | 0.00 | 0.00 | 0.00 |
| 1480 | 349.4 | 15.197 | 0.85 | 0.93 | 0.92 | 0.88 | 0.00 | 0.00 | 0.00 |
| 1520 | 367.4 | 15.080 | 0.82 | 0.93 | 0.92 | 0.86 | 0.00 | 0.00 | 0.01 |
| 1560 | 414.0 | 15.150 | 0.82 | 0.92 | 0.90 | 0.85 | 0.00 | 0.00 | 0.00 |
| 1600 | 397.5 | 15.011 | 0.80 | 0.93 | 0.91 | 0.85 | 0.00 | 0.00 | 0.00 |
| 1640 | 417.5 | 15.209 | 0.80 | 0.90 | 0.90 | 0.84 | 0.01 | 0.00 | 0.00 |
| 1680 | 423.7 | 15.077 | 0.80 | 0.92 | 0.91 | 0.85 | 0.00 | 0.00 | 0.00 |
| 1720 | 458.0 | 15.126 | 0.78 | 0.91 | 0.90 | 0.83 | 0.01 | 0.00 | 0.00 |
| 1760 | 444.8 | 15.222 | 0.78 | 0.90 | 0.89 | 0.82 | 0.01 | 0.00 | 0.01 |
| 1800 | 456.8 | 15.340 | 0.79 | 0.89 | 0.90 | 0.83 | 0.01 | 0.00 | 0.01 |
| 1840 | 492.3 | 15.375 | 0.78 | 0.90 | 0.91 | 0.83 | 0.01 | 0.00 | 0.01 |
| 1880 | 460.7 | 15.242 | 0.80 | 0.90 | 0.91 | 0.84 | 0.01 | 0.00 | 0.01 |
| 1920 | 469.7 | 15.176 | 0.79 | 0.91 | 0.90 | 0.83 | 0.01 | 0.00 | 0.01 |
| 1960 | 544.8 | 15.643 | 0.74 | 0.91 | 0.87 | 0.80 | 0.01 | 0.00 | 0.01 |
| 2000 | 502.2 | 15.426 | 0.76 | 0.91 | 0.87 | 0.81 | 0.01 | 0.00 | 0.00 |
| 2040 | 560.6 | 15.481 | 0.71 | 0.88 | 0.86 | 0.78 | 0.01 | 0.00 | 0.01 |
| 2080 | 564.6 | 15.567 | 0.72 | 0.88 | 0.86 | 0.78 | 0.01 | 0.00 | 0.01 |
| 2120 | 524.5 | 15.492 | 0.75 | 0.89 | 0.87 | 0.80 | 0.01 | 0.01 | 0.01 |
| 2160 | 578.9 | 15.436 | 0.71 | 0.87 | 0.84 | 0.77 | 0.01 | 0.01 | 0.01 |
| 2200 | 592.7 | 15.582 | 0.69 | 0.88 | 0.81 | 0.75 | 0.02 | 0.00 | 0.02 |
| 2240 | 607.3 | 15.419 | 0.71 | 0.87 | 0.81 | 0.76 | 0.02 | 0.01 | 0.02 |
| 2280 | 627.7 | 15.677 | 0.66 | 0.87 | 0.82 | 0.73 | 0.02 | 0.01 | 0.02 |
| 2320 | 621.2 | 15.530 | 0.70 | 0.86 | 0.84 | 0.76 | 0.03 | 0.01 | 0.03 |
| 2360 | 650.0 | 15.877 | 0.70 | 0.86 | 0.86 | 0.76 | 0.03 | 0.01 | 0.05 |
| 2400 | 627.8 | 15.556 | 0.70 | 0.86 | 0.85 | 0.76 | 0.02 | 0.01 | 0.01 |
| 2440 | 686.3 | 15.634 | 0.67 | 0.86 | 0.85 | 0.75 | 0.01 | 0.01 | 0.01 |
| 2480 | 711.8 | 15.749 | 0.64 | 0.84 | 0.84 | 0.72 | 0.02 | 0.01 | 0.02 |
| 2520 | 725.0 | 15.733 | 0.60 | 0.84 | 0.82 | 0.69 | 0.08 | 0.03 | 0.04 |
| 2560 | 928.0 | 16.953 | 0.20 | 0.45 | 0.46 | 0.30 | 1.75 | 0.74 | 0.56 |
| 2600 | 1068.2 | 18.587 | 0.01 | 0.02 | 0.05 | 0.02 | 9.92 | 7.00 | 5.42 |
| 2640 | 1081.0 | 18.911 | -0.01 | 0.01 | 0.01 | 0.00 | 21.51 | 14.10 | 11.88 |
| 2680 | 1095.1 | 18.430 | -0.01 | -0.01 | -0.01 | -0.01 | 21.39 | 20.07 | 15.46 |
| 2720 | 1215.1 | 20.157 | -0.01 | -0.01 | 0.02 | 0.00 | 23.74 | 22.01 | 14.41 |
| 2760 | 1187.2 | 20.057 | 0.02 | 0.00 | 0.03 | 0.02 | 26.83 | 20.06 | 21.52 |

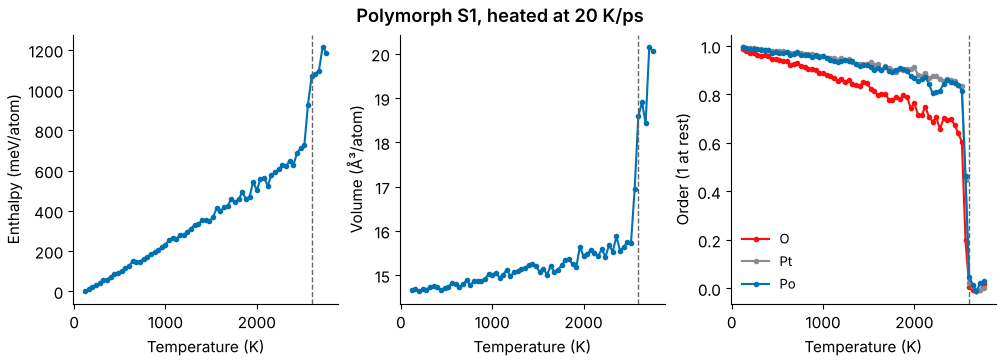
The enthalpy (from the first point), volume and each element's order as polymorph S1 is heated at 20 K/ps in the learned potential PET-MAD. The dashed line, at 2600 K, is where the order's mean over the atoms falls under 0.25 for good.

Heated at 20 K/ps, the crystal lost its order at about 2600 K and flowed from there. A perfect crystal with no surface superheats at this rate, so it would melt below where it flowed.

Another run, with the order's mean over the atoms, and the least move among the elements:

| T (K) | Enthalpy (meV/atom) | V (Å³/atom) | Mean order | Move |
| --- | --- | --- | --- | --- |
| 120 | 0.0 | 14.602 | 0.99 | 0.00 |
| 160 | 11.3 | 14.621 | 0.98 | 0.00 |
| 200 | 22.0 | 14.672 | 0.98 | 0.00 |
| 240 | 32.0 | 14.723 | 0.98 | 0.00 |
| 280 | 41.1 | 14.712 | 0.98 | 0.00 |
| 320 | 53.6 | 14.753 | 0.97 | 0.00 |
| 360 | 62.7 | 14.767 | 0.97 | 0.00 |
| 400 | 74.9 | 14.687 | 0.96 | 0.00 |
| 440 | 81.6 | 14.729 | 0.96 | 0.00 |
| 480 | 95.2 | 14.764 | 0.96 | 0.00 |
| 520 | 98.4 | 14.867 | 0.96 | 0.00 |
| 560 | 118.9 | 14.751 | 0.95 | 0.00 |
| 600 | 129.2 | 14.770 | 0.95 | 0.00 |
| 640 | 147.5 | 14.636 | 0.94 | 0.00 |
| 680 | 158.2 | 14.932 | 0.94 | 0.00 |
| 720 | 170.1 | 14.868 | 0.93 | 0.00 |
| 760 | 162.2 | 14.875 | 0.94 | 0.00 |
| 800 | 182.3 | 14.851 | 0.93 | 0.00 |
| 840 | 190.1 | 14.874 | 0.93 | 0.00 |
| 880 | 198.7 | 14.915 | 0.92 | 0.00 |
| 920 | 208.7 | 14.922 | 0.93 | 0.00 |
| 960 | 221.0 | 14.933 | 0.92 | 0.00 |
| 1000 | 236.0 | 14.909 | 0.91 | 0.00 |
| 1040 | 241.8 | 14.911 | 0.91 | 0.00 |
| 1080 | 250.2 | 15.043 | 0.91 | 0.00 |
| 1120 | 263.1 | 15.043 | 0.90 | 0.00 |
| 1160 | 270.8 | 14.973 | 0.90 | 0.00 |
| 1200 | 279.4 | 14.983 | 0.90 | 0.00 |
| 1240 | 308.7 | 15.123 | 0.88 | 0.00 |
| 1280 | 328.5 | 15.234 | 0.88 | 0.00 |
| 1320 | 332.4 | 15.092 | 0.87 | 0.00 |
| 1360 | 328.4 | 15.069 | 0.88 | 0.00 |
| 1400 | 352.4 | 15.000 | 0.87 | 0.00 |
| 1440 | 363.0 | 15.041 | 0.86 | 0.00 |
| 1480 | 370.6 | 15.152 | 0.87 | 0.00 |
| 1520 | 380.8 | 15.040 | 0.86 | 0.00 |
| 1560 | 397.6 | 15.050 | 0.84 | 0.00 |
| 1600 | 397.1 | 15.150 | 0.84 | 0.00 |
| 1640 | 427.8 | 15.234 | 0.86 | 0.00 |
| 1680 | 405.2 | 15.162 | 0.86 | 0.00 |
| 1720 | 440.9 | 15.335 | 0.84 | 0.00 |
| 1760 | 454.4 | 15.381 | 0.85 | 0.00 |
| 1800 | 471.8 | 15.301 | 0.84 | 0.00 |
| 1840 | 472.5 | 15.231 | 0.83 | 0.00 |
| 1880 | 481.8 | 15.191 | 0.83 | 0.00 |
| 1920 | 481.0 | 15.461 | 0.83 | 0.00 |
| 1960 | 514.4 | 15.383 | 0.82 | 0.00 |
| 2000 | 503.3 | 15.412 | 0.82 | 0.00 |
| 2040 | 533.8 | 15.513 | 0.81 | 0.00 |
| 2080 | 580.8 | 15.356 | 0.82 | 0.00 |
| 2120 | 583.6 | 15.461 | 0.78 | 0.00 |
| 2160 | 582.5 | 15.496 | 0.78 | 0.00 |
| 2200 | 567.4 | 15.714 | 0.76 | 0.00 |
| 2240 | 618.8 | 15.642 | 0.74 | 0.00 |
| 2280 | 613.0 | 15.452 | 0.75 | 0.00 |
| 2320 | 638.9 | 15.404 | 0.74 | 0.01 |
| 2360 | 659.6 | 15.783 | 0.75 | 0.01 |
| 2400 | 700.3 | 15.674 | 0.74 | 0.01 |
| 2440 | 741.2 | 15.991 | 0.66 | 0.03 |
| 2480 | 867.1 | 17.008 | 0.36 | 0.45 |
| 2520 | 1018.3 | 18.223 | 0.05 | 3.28 |
| 2560 | 1083.3 | 19.139 | -0.02 | 10.08 |
| 2600 | 1109.2 | 18.835 | 0.00 | 11.02 |
| 2640 | 1101.9 | 18.460 | 0.00 | 8.56 |
| 2680 | 1082.6 | 18.866 | 0.00 | 8.86 |

Another run, with the order's mean over the atoms, and the least move among the elements:

| T (K) | Enthalpy (meV/atom) | V (Å³/atom) | Mean order | Move |
| --- | --- | --- | --- | --- |
| 120 | 0.0 | 14.653 | 0.99 | 0.00 |
| 160 | 10.4 | 14.650 | 0.98 | 0.00 |
| 200 | 19.2 | 14.742 | 0.98 | 0.00 |
| 240 | 28.3 | 14.724 | 0.98 | 0.00 |
| 280 | 36.2 | 14.690 | 0.98 | 0.00 |
| 320 | 47.9 | 14.733 | 0.97 | 0.00 |
| 360 | 55.9 | 14.702 | 0.97 | 0.00 |
| 400 | 68.2 | 14.732 | 0.97 | 0.00 |
| 440 | 82.7 | 14.756 | 0.96 | 0.00 |
| 480 | 94.1 | 14.644 | 0.96 | 0.00 |
| 520 | 113.7 | 14.782 | 0.95 | 0.00 |
| 560 | 112.5 | 14.774 | 0.95 | 0.00 |
| 600 | 123.8 | 14.777 | 0.95 | 0.00 |
| 640 | 135.1 | 14.831 | 0.94 | 0.00 |
| 680 | 142.0 | 14.829 | 0.93 | 0.00 |
| 720 | 153.6 | 14.851 | 0.93 | 0.00 |
| 760 | 163.8 | 14.784 | 0.93 | 0.00 |
| 800 | 165.8 | 14.876 | 0.94 | 0.00 |
| 840 | 179.9 | 14.932 | 0.94 | 0.00 |
| 880 | 206.1 | 14.908 | 0.93 | 0.00 |
| 920 | 217.1 | 14.899 | 0.92 | 0.00 |
| 960 | 216.0 | 14.833 | 0.93 | 0.00 |
| 1000 | 228.4 | 14.892 | 0.92 | 0.00 |
| 1040 | 254.9 | 14.992 | 0.90 | 0.00 |
| 1080 | 248.6 | 14.890 | 0.92 | 0.00 |
| 1120 | 249.3 | 14.934 | 0.91 | 0.00 |
| 1160 | 273.5 | 14.851 | 0.89 | 0.00 |
| 1200 | 288.3 | 14.889 | 0.89 | 0.00 |
| 1240 | 304.3 | 14.912 | 0.89 | 0.00 |
| 1280 | 293.4 | 14.963 | 0.90 | 0.00 |
| 1320 | 319.9 | 15.091 | 0.87 | 0.00 |
| 1360 | 323.9 | 15.132 | 0.88 | 0.00 |
| 1400 | 355.7 | 15.148 | 0.87 | 0.00 |
| 1440 | 355.2 | 15.064 | 0.86 | 0.00 |
| 1480 | 348.7 | 15.113 | 0.87 | 0.00 |
| 1520 | 373.2 | 15.247 | 0.88 | 0.00 |
| 1560 | 363.0 | 15.172 | 0.87 | 0.00 |
| 1600 | 410.4 | 15.201 | 0.85 | 0.00 |
| 1640 | 450.8 | 15.127 | 0.83 | 0.00 |
| 1680 | 444.6 | 15.315 | 0.84 | 0.00 |
| 1720 | 453.4 | 15.468 | 0.83 | 0.00 |
| 1760 | 459.3 | 15.516 | 0.84 | 0.00 |
| 1800 | 455.9 | 15.258 | 0.83 | 0.00 |
| 1840 | 479.2 | 15.199 | 0.83 | 0.00 |
| 1880 | 462.4 | 15.521 | 0.83 | 0.00 |
| 1920 | 485.6 | 15.415 | 0.82 | 0.00 |
| 1960 | 537.9 | 15.593 | 0.82 | 0.00 |
| 2000 | 581.5 | 15.847 | 0.77 | 0.01 |
| 2040 | 547.1 | 15.515 | 0.79 | 0.00 |
| 2080 | 539.2 | 15.194 | 0.79 | 0.01 |
| 2120 | 545.4 | 15.424 | 0.79 | 0.00 |
| 2160 | 564.8 | 15.506 | 0.80 | 0.00 |
| 2200 | 612.4 | 15.578 | 0.74 | 0.00 |
| 2240 | 620.5 | 15.751 | 0.75 | 0.01 |
| 2280 | 640.8 | 15.648 | 0.77 | 0.01 |
| 2320 | 662.1 | 15.706 | 0.75 | 0.01 |
| 2360 | 629.7 | 15.349 | 0.75 | 0.01 |
| 2400 | 659.9 | 15.555 | 0.75 | 0.01 |
| 2440 | 636.9 | 15.372 | 0.74 | 0.01 |
| 2480 | 707.4 | 15.813 | 0.69 | 0.00 |
| 2520 | 663.6 | 15.753 | 0.74 | 0.01 |
| 2560 | 722.5 | 15.575 | 0.68 | 0.01 |
| 2600 | 856.5 | 16.477 | 0.36 | 0.47 |
| 2640 | 1049.6 | 17.792 | 0.04 | 3.92 |
| 2680 | 1091.2 | 18.506 | 0.01 | 8.48 |
| 2720 | 1111.6 | 18.401 | 0.00 | 14.51 |
| 2760 | 1149.6 | 19.119 | 0.02 | 20.61 |
| 2800 | 1114.4 | 18.267 | -0.01 | 19.94 |

Read in the same way, the runs give:

| Run | Order lost (K) | Flows (K) |
| --- | --- | --- |
| 1 | 2600 | 2600 |
| 2 | 2520 | 2520 |
| 3 | 2640 | 2640 |

Over 3 independent heating runs the order was lost at 2587 ± 35 K. That error is the runs' scatter, and leaves out the potential's own. It is the standard error of the mean, or half the step between rows if that is larger.

### The crystal beside its own melt

A second copy of the box was melted, and cooled to 1800 K. That melt and the crystal were each followed there for 4 ps at zero pressure. The enthalpy is from the crystal at rest. Errors are from five blocks, and are doubled, since blocks so short are correlated.

|  | Enthalpy (meV/atom) | V (Å³/atom) |
| --- | --- | --- |
| Crystal | 500.9 ± 10.9 | 15.503 ± 0.106 |
| Melt | 815.1 ± 17.6 | 17.479 ± 0.398 |

So the heat of melting at that temperature is 815.1 − 500.9 = 314 ± 21 meV per atom, and the volume changes by 17.479/15.503 − 1 = 13%. A melt that is thick at that temperature may not have had time to settle, which those errors leave out.

A surface takes away the barrier to melting, so such a melt was stacked on a slab of the crystal 19.8 Å thick, cut across the c axis where that leaves the least dipole. That gave 360 atoms, 31.9 Å long, with two interfaces of 186 Å². Copies settled for 2 ps at each temperature and then ran for 20 ps at zero pressure. Melting takes up heat and freezing gives it out, so the enthalpy shows which side grows. The table has it in meV per atom, from the mean of each run's first three values.

| Time (ps) | 1460 K | 1640 K | 1820 K | 2000 K | 2180 K | 2370 K |
| --- | --- | --- | --- | --- | --- | --- |
| 0.5 | -2.9 | 14.2 | 6.3 | 7.6 | -18.7 | -8.9 |
| 1.5 | -5.9 | -0.5 | 7.7 | 1.4 | -2.2 | -5.5 |
| 2.5 | 8.7 | -13.6 | -14.1 | -9.0 | 20.9 | 14.4 |
| 3.5 | -2.3 | 28.8 | 11.2 | -2.2 | 37.1 | 29.7 |
| 4.5 | -10.9 | 19.6 | 15.9 | 17.0 | 22.8 | 80.3 |
| 5.5 | -29.8 | 1.6 | 11.5 | 37.6 | 32.6 | 113.8 |
| 6.5 | -28.9 | 9.2 | 17.7 | 69.2 | 71.9 | 82.6 |
| 7.5 | -24.8 | -3.0 | 15.5 | 63.0 | 88.3 | 104.1 |
| 8.5 | -22.5 | 24.0 | 29.7 | 55.3 | 54.3 | 84.7 |
| 9.5 | -43.2 | 4.6 | 36.6 | 35.0 | 122.3 | 109.7 |
| 10.5 | -36.8 | -11.2 | 5.8 | 27.7 | 93.8 | 105.1 |
| 11.5 | -44.1 | -6.8 | 0.8 | 30.0 | 110.8 | 113.1 |
| 12.5 | -36.2 | -3.1 | 7.2 | 32.4 | 116.3 | 102.2 |
| 13.5 | -34.4 | 13.4 | 19.2 | 43.9 | 83.1 | 77.0 |
| 14.5 | -30.1 | 15.2 | 20.3 | 62.4 | 68.3 | 80.5 |
| 15.5 | -31.9 | -6.6 | 24.9 | 80.6 | 87.9 | 76.1 |
| 16.5 | -33.9 | -5.5 | 16.1 | 76.2 | 104.7 | 100.3 |
| 17.5 | -41.1 | -13.9 | 40.6 | 48.8 | 92.7 | 113.2 |
| 18.5 | -41.3 | -17.2 | 38.2 | 63.3 | 111.7 | 109.3 |
| 19.5 | -45.1 | -10.3 | 31.5 | 79.8 | 137.2 | 98.6 |

The mean of the last three values, over the heat of melting of 314 meV per atom, is the run's rise, which is about the share of the box that melted between those times. It misses what melted sooner, so it can be small in a hot run whose slab has gone. Its error is from the scatter between successive values, taken 1.6 times since they are correlated. The table also gives the share of each element's atoms in the slab that ended within 1.5 Å of where they began, and the share of the melt's atoms within 0.7 Å of the crystal's lattice, carried on beyond its faces, at the start and at the end. A run melts if its rise is over 6% and over twice its error. If instead no element kept 30% of its places, its slab counts as gone, by melting while it settled, provided that a colder run melted. Otherwise it has only left its places, as sliding would do too. It grows if half the melt ends on the lattice, or if the enthalpy fell by 6% and the share on the lattice rose by 10 points, since a cold melt also gives out heat by relaxing.

| T (K) | Rise (%) | O kept (%) | Pt kept (%) | Po kept (%) | Melt on the lattice (%) | Verdict |
| --- | --- | --- | --- | --- | --- | --- |
| 1460 | -14 ± 3 | 100 | 100 | 96 | 5 to 17 | grows |
| 1640 | -4 ± 5 | 96 | 100 | 90 | 11 to 10 | steady |
| 1820 | 12 ± 4 | 83 | 83 | 83 | 8 to 1 | melts |
| 2000 | 20 ± 4 | 38 | 46 | 48 | 6 to 4 | melts |
| 2180 | 36 ± 7 | 1 | 0 | 4 | 7 to 3 | melts |
| 2370 | 34 ± 6 | 0 | 0 | 0 | 5 to 5 | melts |

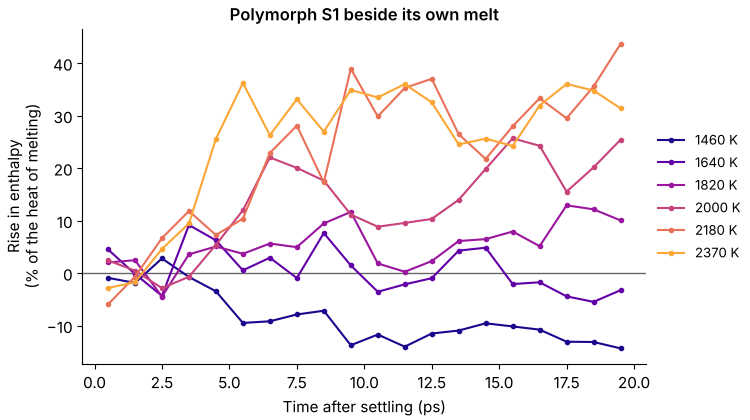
The enthalpy of a box of polymorph S1 and its melt against time, at 6 temperatures, from each run's start and as a share of the heat of melting. A rising line is melting, and a falling one is growth or a relaxing melt. A level line is a slab that neither melts nor grows, or one that has already gone.

Beside its own melt it grew at 1460 K and melted from 1820 K, so the potential's melting point lies between the two. A complex crystal grows far more slowly than it melts, and a slab this thin can melt a little below the bulk. This is melting to a liquid of the same composition, and a real sample may first split into other compounds, which takes longer than any of these runs.

### Runs at fixed temperatures

Independent runs began from the crystal at rest. Each settled for 5 ps and was measured for 10 ps at zero pressure, and then ran for 10 ps in its mean cell with a weak thermostat, so that the vibrations are undisturbed. The temperatures were chosen from the runs above. The enthalpy is measured from the crystal at rest, and errors are from five blocks, taken 1.5 times since blocks so short are correlated.

| T set (K) | T found (K) | Enthalpy (meV/atom) | V (Å³/atom) | a (Å) | b (Å) | c (Å) | α (°) | β (°) | γ (°) |
| --- | --- | --- | --- | --- | --- | --- | --- | --- | --- |
| 300 | 308 | 79.8 ± 3.5 | 14.692 ± 0.007 | 4.721 ± 0.023 | 6.270 ± 0.020 | 9.929 ± 0.016 | 90.11 ± 0.10 | 89.98 ± 0.22 | 90.00 ± 0.15 |
| 650 | 671 | 174.8 ± 3.1 | 14.833 ± 0.037 | 4.773 ± 0.044 | 6.266 ± 0.024 | 9.922 ± 0.055 | 90.09 ± 0.10 | 89.84 ± 0.25 | 90.23 ± 0.17 |
| 1000 | 993 | 261.5 ± 5.2 | 14.943 ± 0.032 | 4.779 ± 0.070 | 6.276 ± 0.049 | 9.971 ± 0.060 | 90.02 ± 0.12 | 90.33 ± 0.34 | 89.97 ± 0.13 |
| 1325 | 1274 | 339.4 ± 6.4 | 15.022 ± 0.070 | 4.748 ± 0.024 | 6.359 ± 0.015 | 9.955 ± 0.048 | 90.03 ± 0.21 | 89.76 ± 0.78 | 89.67 ± 0.21 |
| 1675 | 1666 | 454.4 ± 9.3 | 15.244 ± 0.041 | 4.720 ± 0.019 | 6.416 ± 0.038 | 10.075 ± 0.075 | 90.21 ± 0.36 | 90.37 ± 0.29 | 90.18 ± 0.14 |

A run that is still changing shows a drift. These are successive tenths of each measured stretch, as the enthalpy in meV per atom and V in Å³ per atom.

| Tenth | 300 K | 650 K | 1000 K | 1325 K | 1675 K |
| --- | --- | --- | --- | --- | --- |
| 1 | 75.3, 14.718 | 168.8, 14.873 | 243.3, 14.979 | 341.7, 14.927 | 475.3, 15.341 |
| 2 | 74.7, 14.668 | 183.9, 14.874 | 259.2, 14.914 | 359.9, 15.019 | 467.9, 15.318 |
| 3 | 76.0, 14.673 | 171.3, 14.740 | 273.2, 14.988 | 342.8, 15.139 | 475.9, 15.278 |
| 4 | 81.4, 14.684 | 170.1, 14.767 | 269.9, 15.015 | 311.6, 14.806 | 456.1, 15.178 |
| 5 | 77.9, 14.659 | 175.0, 14.854 | 260.9, 15.030 | 338.0, 15.109 | 450.0, 15.275 |
| 6 | 76.0, 14.727 | 182.1, 14.921 | 253.2, 14.887 | 345.8, 14.992 | 436.2, 15.214 |
| 7 | 78.9, 14.735 | 180.2, 14.874 | 264.8, 14.914 | 350.4, 14.940 | 462.6, 15.212 |
| 8 | 81.2, 14.682 | 178.5, 14.830 | 265.4, 14.968 | 314.1, 14.908 | 440.5, 15.304 |
| 9 | 88.2, 14.699 | 175.9, 14.785 | 260.7, 14.826 | 328.8, 15.124 | 423.7, 15.070 |
| 10 | 88.8, 14.679 | 162.0, 14.814 | 264.4, 14.911 | 360.6, 15.258 | 456.2, 15.250 |

Straight lines were put through the runs at 300, 650, 1000, 1325 and 1675 K. They take the two coldest runs, and further ones for as long as the framework stands, no element diffuses and the relaxed frame stays within 3 meV per atom of the coldest's (below). A line's slope is Σ (T − T̄) y / Σ (T − T̄)², where T is the temperature found and Σ (T − T̄)² = 1104237 K². With y = ln V, the volume's expansion is 28.876/1104237 = 26 ± 2 × 10⁻⁶/K. The same for a, b and c gives -2 ± 6, 18 ± 5 and 10 ± 5 × 10⁻⁶/K. With y the enthalpy in meV, the heat capacity is 304133/1104237 = 0.2754 meV/K per atom, or 3.20 ± 0.07 k. The errors are from the blocks' errors, or from the points' scatter about the line where that is larger. These are means over that range with classical nuclei, and a classical harmonic crystal has exactly 3 k.

### Whether it survives

The last frame of each run was relaxed at 0 K, cell and all. A crystal that only vibrated returns to its starting energy, one that gathered defects ends above it, and an end below it is a lower structure or distortion that this box can hold. The framework counts as standing if the order's mean over the atoms is over 0.2 and some element's is over 0.3.

| T (K) | O order | Pt order | Po order | Mean order | Relaxed energy (meV/atom) | Relaxed V (Å³/atom) | Atoms off their sites |
| --- | --- | --- | --- | --- | --- | --- | --- |
| 300 | 0.96 | 0.99 | 0.98 | 0.97 | 0.0 | 14.617 | 0 |
| 650 | 0.92 | 0.97 | 0.97 | 0.94 | 0.0 | 14.621 | 0 |
| 1000 | 0.90 | 0.96 | 0.95 | 0.92 | 0.0 | 14.620 | 0 |
| 1325 | 0.84 | 0.94 | 0.92 | 0.87 | 0.0 | 14.614 | 0 |
| 1675 | 0.81 | 0.93 | 0.92 | 0.85 | 0.0 | 14.614 | 0 |

The framework stood for 25 ps at 300, 650, 1000, 1325 and 1675 K. Relaxed at 0 K, the last frame from 300, 650, 1000, 1325 and 1675 K returned to the starting structure. No element's own diffusion was resolved while the framework stood.

### Thermal motion

The atoms' paths were followed over the last 20 ps of each run.

The mean squared displacement of O, in Å²:

| Time (ps) | 300 K | 650 K | 1000 K | 1325 K | 1675 K |
| --- | --- | --- | --- | --- | --- |
| 0.05 | 0.034 | 0.071 | 0.109 | 0.152 | 0.201 |
| 0.10 | 0.054 | 0.109 | 0.165 | 0.224 | 0.294 |
| 0.15 | 0.046 | 0.094 | 0.143 | 0.201 | 0.273 |
| 0.20 | 0.047 | 0.104 | 0.160 | 0.226 | 0.300 |
| 0.30 | 0.055 | 0.114 | 0.174 | 0.238 | 0.322 |
| 0.50 | 0.046 | 0.104 | 0.147 | 0.212 | 0.280 |
| 0.80 | 0.045 | 0.085 | 0.137 | 0.190 | 0.262 |
| 1.25 | 0.044 | 0.101 | 0.151 | 0.221 | 0.296 |
| 2.00 | 0.046 | 0.099 | 0.148 | 0.211 | 0.286 |
| 3.00 | 0.045 | 0.085 | 0.131 | 0.195 | 0.283 |
| 4.00 | 0.043 | 0.094 | 0.143 | 0.205 | 0.267 |
| 5.00 | 0.044 | 0.101 | 0.146 | 0.197 | 0.279 |
| 6.00 | 0.045 | 0.087 | 0.144 | 0.211 | 0.267 |
| 7.00 | 0.045 | 0.105 | 0.147 | 0.205 | 0.277 |
| 8.00 | 0.046 | 0.104 | 0.159 | 0.209 | 0.267 |

The mean squared displacement of Pt, in Å²:

| Time (ps) | 300 K | 650 K | 1000 K | 1325 K | 1675 K |
| --- | --- | --- | --- | --- | --- |
| 0.05 | 0.008 | 0.018 | 0.025 | 0.037 | 0.045 |
| 0.10 | 0.024 | 0.051 | 0.073 | 0.106 | 0.132 |
| 0.15 | 0.035 | 0.076 | 0.109 | 0.159 | 0.202 |
| 0.20 | 0.040 | 0.087 | 0.126 | 0.183 | 0.236 |
| 0.30 | 0.036 | 0.078 | 0.120 | 0.167 | 0.224 |
| 0.50 | 0.025 | 0.062 | 0.085 | 0.135 | 0.161 |
| 0.80 | 0.029 | 0.054 | 0.081 | 0.118 | 0.157 |
| 1.25 | 0.027 | 0.067 | 0.092 | 0.145 | 0.190 |
| 2.00 | 0.025 | 0.063 | 0.083 | 0.127 | 0.172 |
| 3.00 | 0.026 | 0.043 | 0.076 | 0.118 | 0.177 |
| 4.00 | 0.024 | 0.063 | 0.081 | 0.125 | 0.169 |
| 5.00 | 0.030 | 0.069 | 0.089 | 0.122 | 0.169 |
| 6.00 | 0.026 | 0.052 | 0.082 | 0.125 | 0.152 |
| 7.00 | 0.027 | 0.065 | 0.086 | 0.137 | 0.164 |
| 8.00 | 0.028 | 0.074 | 0.097 | 0.124 | 0.159 |

The mean squared displacement of Po, in Å²:

| Time (ps) | 300 K | 650 K | 1000 K | 1325 K | 1675 K |
| --- | --- | --- | --- | --- | --- |
| 0.05 | 0.008 | 0.017 | 0.028 | 0.038 | 0.047 |
| 0.10 | 0.023 | 0.050 | 0.081 | 0.113 | 0.140 |
| 0.15 | 0.032 | 0.073 | 0.119 | 0.172 | 0.215 |
| 0.20 | 0.035 | 0.081 | 0.135 | 0.199 | 0.252 |
| 0.30 | 0.033 | 0.079 | 0.129 | 0.189 | 0.245 |
| 0.50 | 0.021 | 0.058 | 0.085 | 0.138 | 0.172 |
| 0.80 | 0.027 | 0.053 | 0.094 | 0.138 | 0.176 |
| 1.25 | 0.027 | 0.071 | 0.106 | 0.159 | 0.206 |
| 2.00 | 0.024 | 0.066 | 0.092 | 0.153 | 0.189 |
| 3.00 | 0.024 | 0.046 | 0.083 | 0.138 | 0.200 |
| 4.00 | 0.023 | 0.060 | 0.089 | 0.145 | 0.185 |
| 5.00 | 0.028 | 0.068 | 0.094 | 0.128 | 0.191 |
| 6.00 | 0.025 | 0.050 | 0.091 | 0.140 | 0.168 |
| 7.00 | 0.025 | 0.063 | 0.100 | 0.153 | 0.184 |
| 8.00 | 0.026 | 0.068 | 0.109 | 0.150 | 0.173 |

U is the variance of an atom's position along one direction, for the atoms that kept to one site, with their mean position over each picosecond within 1 Å of it, and B = 8π²U is the thermal factor that diffraction would measure. Their errors are from the scatter among copies of one site, and from how far the run was off its temperature, and are doubled, since the copies don't move independently. The counts and the furthest move compare an atom's mean position in the last picosecond with that in the first, so they leave out vibration and fast turning. D is a sixth of the slope of the mean squared displacement, between a tenth and four tenths of the run. It is resolved if it's over three times its error, from resampling the atoms, and ten atoms went beyond 2 Å, or if it's over twice its error and five went beyond 6 Å. The element then diffuses if two went beyond 6 Å, and otherwise D is an upper limit. Short of that, it changes place if any atom went beyond 2 Å, and strays if over a quarter of its atoms didn't keep to one site. Otherwise it vibrates, off its site if half its atoms ended over 0.5 Å from any.

| T (K) | Element | Atoms | Kept one site | Median from a site (Å) | U (Å²) | B (Å²) | Over 2 Å | Over 6 Å | Furthest (Å) | D (cm²/s) | Verdict |
| --- | --- | --- | --- | --- | --- | --- | --- | --- | --- | --- | --- |
| 300 | O | 72 | 72 | 0.02 | 0.0074 ± 0.0004 | 0.59 ± 0.03 | 0 | 0 | 0.1 | not resolved | vibrates |
| 300 | Pt | 24 | 24 | 0.01 | 0.0045 ± 0.0003 | 0.35 ± 0.02 | 0 | 0 | 0.0 | not resolved | vibrates |
| 300 | Po | 24 | 24 | 0.01 | 0.0041 ± 0.0003 | 0.32 ± 0.02 | 0 | 0 | 0.0 | not resolved | vibrates |
| 650 | O | 72 | 72 | 0.03 | 0.0159 ± 0.0010 | 1.26 ± 0.08 | 0 | 0 | 0.1 | not resolved | vibrates |
| 650 | Pt | 24 | 24 | 0.02 | 0.0099 ± 0.0007 | 0.78 ± 0.06 | 0 | 0 | 0.1 | not resolved | vibrates |
| 650 | Po | 24 | 24 | 0.02 | 0.0099 ± 0.0007 | 0.78 ± 0.06 | 0 | 0 | 0.1 | not resolved | vibrates |
| 1000 | O | 72 | 72 | 0.04 | 0.0244 ± 0.0005 | 1.92 ± 0.04 | 0 | 0 | 0.1 | not resolved | vibrates |
| 1000 | Pt | 24 | 24 | 0.02 | 0.0145 ± 0.0008 | 1.15 ± 0.06 | 0 | 0 | 0.1 | not resolved | vibrates |
| 1000 | Po | 24 | 24 | 0.03 | 0.0161 ± 0.0005 | 1.27 ± 0.04 | 0 | 0 | 0.1 | not resolved | vibrates |
| 1325 | O | 72 | 72 | 0.05 | 0.0343 ± 0.0027 | 2.71 ± 0.21 | 0 | 0 | 0.2 | not resolved | vibrates |
| 1325 | Pt | 24 | 24 | 0.04 | 0.0212 ± 0.0020 | 1.68 ± 0.16 | 0 | 0 | 0.1 | not resolved | vibrates |
| 1325 | Po | 24 | 24 | 0.04 | 0.0237 ± 0.0021 | 1.87 ± 0.17 | 0 | 0 | 0.1 | not resolved | vibrates |
| 1675 | O | 72 | 72 | 0.07 | 0.0461 ± 0.0009 | 3.64 ± 0.07 | 0 | 0 | 0.2 | not resolved | vibrates |
| 1675 | Pt | 24 | 24 | 0.04 | 0.0276 ± 0.0009 | 2.18 ± 0.07 | 0 | 0 | 0.2 | not resolved | vibrates |
| 1675 | Po | 24 | 24 | 0.05 | 0.0304 ± 0.0012 | 2.40 ± 0.09 | 0 | 0 | 0.2 | not resolved | vibrates |

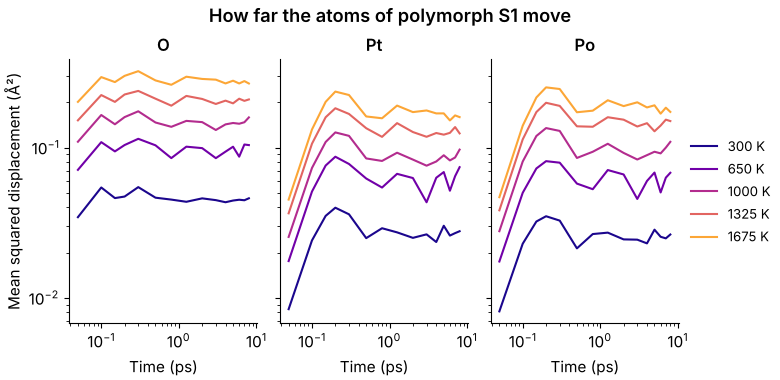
Each element's mean squared displacement against time in polymorph S1, with no defects put in. A level line is bounded motion, such as vibration or a group's turning, and one that keeps rising is hopping, diffusion or the sliding of layers or chains.

### Radial distributions

g(r) is the density of one element's atoms at a distance r from another's, over their mean density. It was gathered in the mean cell in steps of 0.05 Å, and is printed in steps of 0.1 Å from the first that isn't empty.

At 300 K:

| r (Å) | O–O | O–Pt | O–Po | Pt–Pt | Pt–Po | Po–Po |
| --- | --- | --- | --- | --- | --- | --- |
| 1.85 | 0 | 0.22 | 0 | 0 | 0 | 0 |
| 1.95 | 0 | 9.03 | 0 | 0 | 0 | 0 |
| 2.05 | 0 | 9.64 | 0.82 | 0 | 0 | 0 |
| 2.15 | 0 | 0.51 | 7.71 | 0 | 0 | 0 |
| 2.25 | 0 | 0 | 8.38 | 0 | 0 | 0 |
| 2.35 | 0 | 0 | 2.60 | 0 | 0 | 0 |
| 2.45 | 0.47 | 0 | 0.26 | 0 | 0 | 0 |
| 2.55 | 2.01 | 0 | 0 | 0 | 0 | 0 |
| 2.65 | 1.78 | 0 | 0 | 0 | 0 | 0 |
| 2.75 | 1.85 | 0 | 0 | 0 | 0 | 0 |
| 2.85 | 2.26 | 0 | 0 | 0 | 0.01 | 0 |
| 2.95 | 2.49 | 0 | 0 | 0.35 | 0.06 | 0 |
| 3.05 | 2.53 | 0 | 0.01 | 3.33 | 0.66 | 0 |
| 3.15 | 1.66 | 0 | 0.05 | 6.22 | 2.87 | 0 |
| 3.25 | 1.22 | 0.01 | 0.19 | 1.91 | 6.34 | 0 |
| 3.35 | 0.94 | 0.14 | 0.63 | 0.09 | 8.69 | 0 |
| 3.45 | 0.51 | 0.95 | 1.78 | 0 | 2.68 | 0 |
| 3.55 | 0.23 | 2.09 | 2.40 | 0 | 0.48 | 0 |
| 3.65 | 0.09 | 2.50 | 1.90 | 0 | 2.63 | 0 |
| 3.75 | 0.06 | 2.25 | 0.67 | 0 | 3.88 | 0.01 |
| 3.85 | 0.18 | 1.84 | 0.31 | 0 | 1.49 | 0.59 |
| 3.95 | 0.96 | 0.91 | 0.82 | 0 | 0.09 | 4.78 |
| 4.05 | 1.11 | 0.42 | 1.54 | 0 | 0.01 | 6.37 |
| 4.15 | 0.63 | 0.20 | 1.37 | 0 | 0 | 2.49 |
| 4.25 | 0.98 | 0.32 | 0.83 | 0.01 | 0 | 0.16 |
| 4.35 | 0.88 | 0.69 | 0.68 | 0.03 | 0 | 0.02 |
| 4.45 | 0.42 | 1.21 | 0.59 | 0.15 | 0 | 0.04 |
| 4.55 | 0.35 | 1.49 | 0.49 | 0.66 | 0 | 0.50 |
| 4.65 | 0.53 | 1.62 | 0.63 | 1.47 | 0 | 1.75 |
| 4.75 | 0.83 | 2.08 | 1.14 | 1.63 | 0 | 1.86 |
| 4.85 | 1.50 | 2.53 | 1.23 | 1.02 | 0 | 0.96 |

At 650 K:

| r (Å) | O–O | O–Pt | O–Po | Pt–Pt | Pt–Po | Po–Po |
| --- | --- | --- | --- | --- | --- | --- |
| 1.85 | 0 | 0.58 | 0 | 0 | 0 | 0 |
| 1.95 | 0 | 8.22 | 0.05 | 0 | 0 | 0 |
| 2.05 | 0 | 9.04 | 1.71 | 0 | 0 | 0 |
| 2.15 | 0 | 1.58 | 6.58 | 0 | 0 | 0 |
| 2.25 | 0 | 0.03 | 7.25 | 0 | 0 | 0 |
| 2.35 | 0.05 | 0 | 3.22 | 0 | 0 | 0 |
| 2.45 | 0.60 | 0 | 0.85 | 0 | 0 | 0 |
| 2.55 | 1.78 | 0 | 0.13 | 0 | 0 | 0 |
| 2.65 | 1.99 | 0 | 0.01 | 0 | 0 | 0 |
| 2.75 | 1.84 | 0 | 0 | 0.03 | 0 | 0 |
| 2.85 | 1.89 | 0 | 0 | 0.29 | 0.04 | 0 |
| 2.95 | 2.35 | 0 | 0.01 | 1.01 | 0.34 | 0 |
| 3.05 | 2.43 | 0 | 0.04 | 3.40 | 1.10 | 0 |
| 3.15 | 2.01 | 0.01 | 0.12 | 3.91 | 2.70 | 0 |
| 3.25 | 1.23 | 0.06 | 0.32 | 2.52 | 5.44 | 0 |
| 3.35 | 0.82 | 0.41 | 0.76 | 0.73 | 7.20 | 0 |
| 3.45 | 0.58 | 1.10 | 1.39 | 0.10 | 3.78 | 0 |
| 3.55 | 0.28 | 1.82 | 1.84 | 0.03 | 1.58 | 0 |
| 3.65 | 0.20 | 2.35 | 1.64 | 0 | 2.52 | 0 |
| 3.75 | 0.17 | 2.02 | 1.18 | 0 | 2.88 | 0.11 |
| 3.85 | 0.31 | 1.65 | 0.85 | 0 | 1.81 | 0.94 |
| 3.95 | 0.81 | 0.95 | 0.95 | 0 | 0.51 | 3.93 |
| 4.05 | 0.98 | 0.53 | 1.08 | 0 | 0.11 | 5.54 |
| 4.15 | 0.72 | 0.38 | 1.06 | 0.01 | 0.01 | 2.92 |
| 4.25 | 0.80 | 0.44 | 0.95 | 0.01 | 0 | 0.91 |
| 4.35 | 0.76 | 0.74 | 0.82 | 0.08 | 0 | 0.14 |
| 4.45 | 0.54 | 1.15 | 0.63 | 0.23 | 0 | 0.08 |
| 4.55 | 0.46 | 1.40 | 0.56 | 0.58 | 0 | 0.49 |
| 4.65 | 0.61 | 1.89 | 0.77 | 1.17 | 0 | 1.16 |
| 4.75 | 0.92 | 2.02 | 1.07 | 1.05 | 0 | 1.32 |
| 4.85 | 1.56 | 2.00 | 1.32 | 0.83 | 0 | 1.21 |

At 1000 K:

| r (Å) | O–O | O–Pt | O–Po | Pt–Pt | Pt–Po | Po–Po |
| --- | --- | --- | --- | --- | --- | --- |
| 1.85 | 0 | 1.12 | 0 | 0 | 0 | 0 |
| 1.95 | 0 | 7.72 | 0.25 | 0 | 0 | 0 |
| 2.05 | 0 | 8.09 | 2.40 | 0 | 0 | 0 |
| 2.15 | 0 | 2.30 | 6.06 | 0 | 0 | 0 |
| 2.25 | 0 | 0.29 | 5.63 | 0 | 0 | 0 |
| 2.35 | 0.18 | 0.01 | 3.39 | 0 | 0 | 0 |
| 2.45 | 0.67 | 0 | 1.53 | 0 | 0 | 0 |
| 2.55 | 1.47 | 0 | 0.37 | 0 | 0 | 0 |
| 2.65 | 2.01 | 0 | 0.15 | 0.03 | 0 | 0 |
| 2.75 | 1.74 | 0 | 0.02 | 0 | 0 | 0 |
| 2.85 | 1.97 | 0 | 0.02 | 0.41 | 0.16 | 0 |
| 2.95 | 2.31 | 0 | 0.05 | 1.41 | 0.58 | 0 |
| 3.05 | 2.48 | 0.01 | 0.09 | 2.91 | 1.42 | 0 |
| 3.15 | 1.79 | 0.02 | 0.18 | 3.75 | 2.66 | 0 |
| 3.25 | 1.32 | 0.16 | 0.41 | 2.32 | 4.40 | 0 |
| 3.35 | 0.88 | 0.49 | 0.70 | 0.94 | 5.84 | 0 |
| 3.45 | 0.62 | 1.09 | 1.35 | 0.30 | 4.51 | 0 |
| 3.55 | 0.39 | 1.68 | 1.53 | 0.02 | 2.66 | 0 |
| 3.65 | 0.26 | 2.02 | 1.54 | 0 | 2.32 | 0.06 |
| 3.75 | 0.24 | 2.18 | 1.27 | 0 | 2.50 | 0.42 |
| 3.85 | 0.36 | 1.54 | 1.03 | 0 | 1.68 | 1.65 |
| 3.95 | 0.73 | 1.02 | 0.99 | 0 | 0.90 | 3.48 |
| 4.05 | 0.94 | 0.62 | 0.94 | 0 | 0.29 | 4.07 |
| 4.15 | 0.73 | 0.45 | 0.99 | 0 | 0.10 | 2.85 |
| 4.25 | 0.71 | 0.51 | 0.97 | 0.05 | 0 | 1.50 |
| 4.35 | 0.74 | 0.70 | 0.86 | 0.13 | 0 | 0.52 |
| 4.45 | 0.63 | 1.08 | 0.72 | 0.29 | 0.01 | 0.37 |
| 4.55 | 0.55 | 1.44 | 0.68 | 0.72 | 0 | 0.66 |
| 4.65 | 0.67 | 1.78 | 0.85 | 0.84 | 0 | 0.86 |
| 4.75 | 0.95 | 1.97 | 1.04 | 1.02 | 0 | 1.06 |
| 4.85 | 1.46 | 1.97 | 1.29 | 0.78 | 0 | 1.15 |

At 1325 K:

| r (Å) | O–O | O–Pt | O–Po | Pt–Pt | Pt–Po | Po–Po |
| --- | --- | --- | --- | --- | --- | --- |
| 1.75 | 0 | 0.05 | 0 | 0 | 0 | 0 |
| 1.85 | 0 | 1.87 | 0.04 | 0 | 0 | 0 |
| 1.95 | 0 | 6.81 | 0.49 | 0 | 0 | 0 |
| 2.05 | 0 | 7.11 | 2.81 | 0 | 0 | 0 |
| 2.15 | 0.01 | 2.92 | 5.25 | 0 | 0 | 0 |
| 2.25 | 0.06 | 0.63 | 4.83 | 0 | 0 | 0 |
| 2.35 | 0.27 | 0.10 | 3.27 | 0 | 0 | 0 |
| 2.45 | 0.81 | 0.02 | 1.76 | 0 | 0 | 0 |
| 2.55 | 1.31 | 0 | 0.78 | 0 | 0 | 0 |
| 2.65 | 1.88 | 0 | 0.34 | 0 | 0.01 | 0 |
| 2.75 | 1.83 | 0 | 0.11 | 0.05 | 0.18 | 0 |
| 2.85 | 2.05 | 0.01 | 0.07 | 0.51 | 0.28 | 0 |
| 2.95 | 2.07 | 0.01 | 0.06 | 1.14 | 0.85 | 0 |
| 3.05 | 2.13 | 0.03 | 0.16 | 2.01 | 1.50 | 0 |
| 3.15 | 1.88 | 0.12 | 0.26 | 2.97 | 2.73 | 0 |
| 3.25 | 1.27 | 0.35 | 0.56 | 2.44 | 4.45 | 0 |
| 3.35 | 1.02 | 0.55 | 0.78 | 1.66 | 4.97 | 0 |
| 3.45 | 0.65 | 1.06 | 1.11 | 0.67 | 4.30 | 0 |
| 3.55 | 0.48 | 1.55 | 1.27 | 0.30 | 2.93 | 0.03 |
| 3.65 | 0.35 | 1.73 | 1.35 | 0.06 | 2.45 | 0.13 |
| 3.75 | 0.30 | 1.79 | 1.38 | 0 | 2.21 | 0.56 |
| 3.85 | 0.45 | 1.52 | 1.21 | 0 | 1.59 | 1.56 |
| 3.95 | 0.70 | 1.23 | 1.13 | 0 | 0.85 | 2.71 |
| 4.05 | 0.85 | 0.79 | 1.06 | 0.01 | 0.54 | 3.63 |
| 4.15 | 0.74 | 0.63 | 0.96 | 0.07 | 0.23 | 2.95 |
| 4.25 | 0.67 | 0.56 | 0.89 | 0.14 | 0.07 | 1.70 |
| 4.35 | 0.73 | 0.82 | 0.75 | 0.17 | 0.02 | 1.11 |
| 4.45 | 0.71 | 1.05 | 0.72 | 0.51 | 0.03 | 0.68 |
| 4.55 | 0.70 | 1.33 | 0.75 | 0.70 | 0.01 | 0.83 |
| 4.65 | 0.86 | 1.63 | 0.83 | 0.86 | 0 | 0.98 |
| 4.75 | 1.02 | 1.74 | 0.94 | 0.84 | 0 | 1.09 |
| 4.85 | 1.38 | 1.91 | 1.17 | 0.69 | 0.04 | 1.04 |

At 1675 K:

| r (Å) | O–O | O–Pt | O–Po | Pt–Pt | Pt–Po | Po–Po |
| --- | --- | --- | --- | --- | --- | --- |
| 1.75 | 0 | 0.11 | 0.01 | 0 | 0 | 0 |
| 1.85 | 0 | 2.28 | 0.02 | 0 | 0 | 0 |
| 1.95 | 0 | 6.39 | 0.94 | 0 | 0 | 0 |
| 2.05 | 0 | 6.68 | 2.74 | 0 | 0 | 0 |
| 2.15 | 0.01 | 3.00 | 4.27 | 0 | 0 | 0 |
| 2.25 | 0.07 | 1.08 | 4.63 | 0 | 0 | 0 |
| 2.35 | 0.31 | 0.18 | 3.35 | 0 | 0 | 0 |
| 2.45 | 0.83 | 0.01 | 1.81 | 0 | 0 | 0 |
| 2.55 | 1.38 | 0.01 | 1.05 | 0 | 0 | 0 |
| 2.65 | 1.79 | 0 | 0.48 | 0.06 | 0.03 | 0 |
| 2.75 | 1.92 | 0 | 0.32 | 0.08 | 0.17 | 0 |
| 2.85 | 2.01 | 0.01 | 0.16 | 0.40 | 0.30 | 0 |
| 2.95 | 2.15 | 0.01 | 0.14 | 1.09 | 1.02 | 0 |
| 3.05 | 1.85 | 0.04 | 0.25 | 1.69 | 1.55 | 0 |
| 3.15 | 1.64 | 0.12 | 0.37 | 2.49 | 2.33 | 0 |
| 3.25 | 1.27 | 0.29 | 0.56 | 2.42 | 3.79 | 0 |
| 3.35 | 0.96 | 0.73 | 0.81 | 2.04 | 4.78 | 0 |
| 3.45 | 0.74 | 0.96 | 1.00 | 0.87 | 4.16 | 0 |
| 3.55 | 0.56 | 1.42 | 1.22 | 0.43 | 3.35 | 0.11 |
| 3.65 | 0.41 | 1.61 | 1.22 | 0.17 | 2.61 | 0.27 |
| 3.75 | 0.42 | 1.65 | 1.23 | 0.01 | 2.23 | 0.76 |
| 3.85 | 0.53 | 1.40 | 1.15 | 0.06 | 1.84 | 1.36 |
| 3.95 | 0.69 | 1.22 | 1.15 | 0 | 1.08 | 2.71 |
| 4.05 | 0.85 | 1.00 | 0.99 | 0.05 | 0.53 | 2.88 |
| 4.15 | 0.76 | 0.79 | 1.03 | 0.07 | 0.35 | 3.01 |
| 4.25 | 0.70 | 0.69 | 0.89 | 0.19 | 0.12 | 2.08 |
| 4.35 | 0.70 | 0.83 | 0.80 | 0.25 | 0.05 | 1.27 |
| 4.45 | 0.72 | 1.00 | 0.73 | 0.62 | 0.02 | 0.86 |
| 4.55 | 0.78 | 1.28 | 0.78 | 0.66 | 0 | 0.96 |
| 4.65 | 0.87 | 1.51 | 0.90 | 0.91 | 0 | 0.96 |
| 4.75 | 1.08 | 1.60 | 0.97 | 0.92 | 0.01 | 1.04 |
| 4.85 | 1.28 | 1.82 | 1.09 | 0.65 | 0.02 | 0.97 |
| 4.95 | 1.46 | 1.60 | 1.20 | 0.53 | 0.06 | 1.10 |

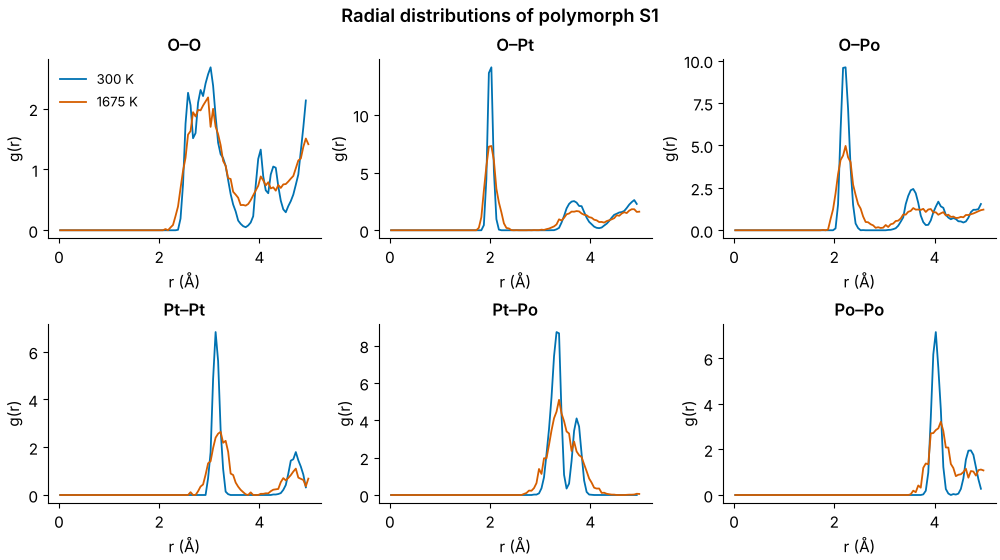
The radial distribution of each pair of elements in polymorph S1, at 300 and 1675 K.

The number of neighbours is the integral of 4πr²ρ g(r) out to the minimum after the first peak, on the finer steps. A peak under 0.8 doesn't count, and a pair is left out unless g(r), smoothed, then falls to under 1 and under 0.6 of the peak within the range gathered.

| T (K) | Pair | Peak (Å) | Height | Minimum (Å) | Of the second round the first | Of the first round the second |
| --- | --- | --- | --- | --- | --- | --- |
| 300 | O–O | 3.03 | 2.7 | 3.75 | 8.02 | 8.02 |
| 650 | O–O | 3.08 | 2.5 | 3.75 | 8.05 | 8.05 |
| 1000 | O–O | 3.03 | 2.6 | 3.75 | 8.08 | 8.08 |
| 1325 | O–O | 3.03 | 2.2 | 3.75 | 8.07 | 8.07 |
| 1675 | O–O | 2.98 | 2.2 | 3.75 | 7.92 | 7.92 |
| 300 | O–Pt | 2.02 | 14.1 | 2.35 | 1.33 | 4.00 |
| 650 | O–Pt | 2.02 | 11.5 | 2.45 | 1.33 | 4.00 |
| 1000 | O–Pt | 2.02 | 10.2 | 2.50 | 1.33 | 4.00 |
| 1325 | O–Pt | 2.02 | 8.2 | 2.65 | 1.33 | 4.00 |
| 1675 | O–Pt | 2.02 | 7.3 | 2.70 | 1.33 | 4.00 |
| 300 | O–Po | 2.23 | 9.6 | 2.75 | 1.67 | 5.00 |
| 650 | O–Po | 2.23 | 7.8 | 2.85 | 1.67 | 5.00 |
| 1000 | O–Po | 2.18 | 6.6 | 2.85 | 1.67 | 5.01 |
| 1325 | O–Po | 2.18 | 5.4 | 2.90 | 1.67 | 5.01 |
| 1675 | O–Po | 2.23 | 5.0 | 2.95 | 1.68 | 5.05 |
| 300 | Pt–Pt | 3.12 | 6.8 | 3.55 | 2.00 | 2.00 |
| 650 | Pt–Pt | 3.12 | 4.4 | 3.75 | 2.00 | 2.00 |
| 1000 | Pt–Pt | 3.18 | 4.0 | 3.70 | 2.00 | 2.00 |
| 1325 | Pt–Pt | 3.12 | 3.1 | 3.85 | 2.00 | 2.00 |
| 1675 | Pt–Pt | 3.23 | 2.6 | 4.00 | 2.00 | 2.00 |
| 1000 | Pt–Po | 3.33 | 6.5 | 4.35 | 6.00 | 6.00 |
| 1325 | Pt–Po | 3.38 | 5.1 | 4.70 | 6.00 | 6.00 |
| 1675 | Pt–Po | 3.38 | 5.1 | 4.65 | 6.00 | 6.00 |
| 300 | Po–Po | 4.03 | 7.1 | 4.40 | 4.00 | 4.00 |
| 650 | Po–Po | 4.08 | 5.7 | 4.45 | 4.02 | 4.02 |
| 1000 | Po–Po | 3.98 | 4.5 | 4.45 | 4.07 | 4.07 |
| 1325 | Po–Po | 4.08 | 3.7 | 4.50 | 4.20 | 4.20 |
| 1675 | Po–Po | 4.12 | 3.2 | 4.50 | 4.22 | 4.22 |

### Vibrational spectra

Each element's spectrum is the power of the Fourier transform of its velocities, in overlapping windows of 4 ps, with the frequencies corrected for the time step. For comparison the 360 harmonic modes of the same box were found at 0 K by finite displacements, up to 18.7 THz, and none is imaginary beyond 0.3i THz. The difference between the two is from expansion and anharmonic motion.

The spectrum of O in 1/THz, smoothed by a Gaussian of σ = 0.15 THz, up to 21.4 THz and without the empty rows:

| THz | Harmonic | 300 K | 650 K | 1000 K | 1325 K | 1675 K |
| --- | --- | --- | --- | --- | --- | --- |
| 0.12 | 0.003 | 0.000 | 0.000 | 0.000 | 0.000 | 0.000 |
| 0.62 | 0.000 | 0.000 | 0.000 | 0.000 | 0.000 | 0.001 |
| 0.88 | 0.000 | 0.000 | 0.001 | 0.001 | 0.002 | 0.002 |
| 1.12 | 0.004 | 0.003 | 0.008 | 0.007 | 0.008 | 0.007 |
| 1.38 | 0.010 | 0.008 | 0.013 | 0.012 | 0.012 | 0.011 |
| 1.62 | 0.010 | 0.012 | 0.011 | 0.012 | 0.013 | 0.014 |
| 1.88 | 0.015 | 0.013 | 0.011 | 0.014 | 0.015 | 0.016 |
| 2.12 | 0.016 | 0.012 | 0.013 | 0.016 | 0.016 | 0.014 |
| 2.38 | 0.011 | 0.010 | 0.013 | 0.015 | 0.016 | 0.014 |
| 2.62 | 0.011 | 0.012 | 0.014 | 0.013 | 0.016 | 0.015 |
| 2.88 | 0.013 | 0.017 | 0.018 | 0.015 | 0.018 | 0.017 |
| 3.12 | 0.020 | 0.019 | 0.019 | 0.016 | 0.018 | 0.016 |
| 3.38 | 0.019 | 0.018 | 0.014 | 0.012 | 0.017 | 0.017 |
| 3.62 | 0.019 | 0.016 | 0.011 | 0.015 | 0.020 | 0.023 |
| 3.88 | 0.013 | 0.016 | 0.016 | 0.022 | 0.024 | 0.030 |
| 4.12 | 0.041 | 0.025 | 0.024 | 0.029 | 0.030 | 0.032 |
| 4.38 | 0.047 | 0.036 | 0.031 | 0.035 | 0.040 | 0.035 |
| 4.62 | 0.062 | 0.052 | 0.045 | 0.046 | 0.046 | 0.045 |
| 4.88 | 0.077 | 0.063 | 0.069 | 0.049 | 0.051 | 0.055 |
| 5.12 | 0.056 | 0.063 | 0.076 | 0.048 | 0.055 | 0.061 |
| 5.38 | 0.041 | 0.059 | 0.058 | 0.053 | 0.052 | 0.062 |
| 5.62 | 0.038 | 0.044 | 0.046 | 0.060 | 0.051 | 0.060 |
| 5.88 | 0.050 | 0.044 | 0.052 | 0.072 | 0.059 | 0.062 |
| 6.12 | 0.084 | 0.057 | 0.069 | 0.077 | 0.070 | 0.071 |
| 6.38 | 0.081 | 0.068 | 0.077 | 0.072 | 0.074 | 0.076 |
| 6.62 | 0.084 | 0.076 | 0.067 | 0.071 | 0.077 | 0.071 |
| 6.88 | 0.103 | 0.066 | 0.062 | 0.070 | 0.075 | 0.064 |
| 7.12 | 0.054 | 0.050 | 0.054 | 0.061 | 0.062 | 0.057 |
| 7.38 | 0.033 | 0.035 | 0.041 | 0.046 | 0.046 | 0.047 |
| 7.62 | 0.006 | 0.017 | 0.028 | 0.034 | 0.034 | 0.038 |
| 7.88 | 0.000 | 0.007 | 0.017 | 0.024 | 0.026 | 0.031 |
| 8.12 | 0.000 | 0.006 | 0.012 | 0.017 | 0.022 | 0.028 |
| 8.38 | 0.002 | 0.006 | 0.012 | 0.014 | 0.021 | 0.028 |
| 8.62 | 0.011 | 0.007 | 0.012 | 0.016 | 0.023 | 0.027 |
| 8.88 | 0.004 | 0.010 | 0.015 | 0.020 | 0.025 | 0.026 |
| 9.12 | 0.009 | 0.018 | 0.020 | 0.023 | 0.029 | 0.027 |
| 9.38 | 0.049 | 0.034 | 0.023 | 0.023 | 0.032 | 0.029 |
| 9.62 | 0.030 | 0.036 | 0.021 | 0.024 | 0.031 | 0.031 |
| 9.88 | 0.001 | 0.023 | 0.019 | 0.027 | 0.031 | 0.035 |
| 10.12 | 0.004 | 0.021 | 0.022 | 0.028 | 0.033 | 0.041 |
| 10.38 | 0.038 | 0.022 | 0.026 | 0.030 | 0.035 | 0.047 |
| 10.62 | 0.028 | 0.019 | 0.033 | 0.033 | 0.037 | 0.050 |
| 10.88 | 0.007 | 0.022 | 0.039 | 0.039 | 0.041 | 0.049 |
| 11.12 | 0.028 | 0.035 | 0.044 | 0.046 | 0.044 | 0.048 |
| 11.38 | 0.062 | 0.053 | 0.052 | 0.046 | 0.045 | 0.051 |
| 11.62 | 0.085 | 0.061 | 0.050 | 0.041 | 0.046 | 0.054 |
| 11.88 | 0.034 | 0.047 | 0.038 | 0.041 | 0.048 | 0.059 |
| 12.12 | 0.016 | 0.032 | 0.035 | 0.042 | 0.052 | 0.067 |
| 12.38 | 0.014 | 0.036 | 0.045 | 0.046 | 0.057 | 0.073 |
| 12.62 | 0.066 | 0.054 | 0.059 | 0.055 | 0.063 | 0.078 |
| 12.88 | 0.067 | 0.068 | 0.067 | 0.069 | 0.071 | 0.085 |
| 13.12 | 0.080 | 0.064 | 0.069 | 0.081 | 0.080 | 0.089 |
| 13.38 | 0.087 | 0.068 | 0.069 | 0.087 | 0.091 | 0.089 |
| 13.62 | 0.072 | 0.074 | 0.080 | 0.095 | 0.100 | 0.094 |
| 13.88 | 0.046 | 0.098 | 0.097 | 0.109 | 0.103 | 0.101 |
| 14.12 | 0.162 | 0.143 | 0.109 | 0.118 | 0.097 | 0.099 |
| 14.38 | 0.134 | 0.155 | 0.120 | 0.121 | 0.095 | 0.085 |
| 14.62 | 0.124 | 0.143 | 0.128 | 0.115 | 0.095 | 0.072 |
| 14.88 | 0.124 | 0.128 | 0.127 | 0.100 | 0.083 | 0.071 |
| 15.12 | 0.085 | 0.112 | 0.120 | 0.081 | 0.070 | 0.073 |
| 15.38 | 0.126 | 0.090 | 0.090 | 0.070 | 0.070 | 0.071 |
| 15.62 | 0.079 | 0.055 | 0.061 | 0.066 | 0.074 | 0.072 |
| 15.88 | 0.022 | 0.041 | 0.054 | 0.066 | 0.075 | 0.078 |
| 16.12 | 0.063 | 0.058 | 0.059 | 0.074 | 0.077 | 0.079 |
| 16.38 | 0.058 | 0.075 | 0.068 | 0.080 | 0.078 | 0.077 |
| 16.62 | 0.118 | 0.083 | 0.082 | 0.087 | 0.082 | 0.081 |
| 16.88 | 0.075 | 0.089 | 0.096 | 0.099 | 0.089 | 0.081 |
| 17.12 | 0.114 | 0.117 | 0.113 | 0.104 | 0.099 | 0.078 |
| 17.38 | 0.129 | 0.136 | 0.127 | 0.106 | 0.102 | 0.073 |
| 17.62 | 0.130 | 0.124 | 0.128 | 0.114 | 0.095 | 0.068 |
| 17.88 | 0.154 | 0.119 | 0.126 | 0.107 | 0.079 | 0.062 |
| 18.12 | 0.100 | 0.121 | 0.116 | 0.080 | 0.064 | 0.052 |
| 18.38 | 0.162 | 0.119 | 0.088 | 0.058 | 0.051 | 0.043 |
| 18.62 | 0.141 | 0.092 | 0.057 | 0.043 | 0.042 | 0.037 |
| 18.88 | 0.038 | 0.052 | 0.036 | 0.036 | 0.036 | 0.030 |
| 19.12 | 0.001 | 0.026 | 0.026 | 0.030 | 0.029 | 0.026 |
| 19.38 | 0.000 | 0.015 | 0.020 | 0.023 | 0.024 | 0.022 |
| 19.62 | 0.000 | 0.011 | 0.015 | 0.018 | 0.020 | 0.018 |
| 19.88 | 0.000 | 0.009 | 0.012 | 0.015 | 0.017 | 0.016 |
| 20.12 | 0.000 | 0.006 | 0.010 | 0.013 | 0.014 | 0.015 |
| 20.38 | 0.000 | 0.005 | 0.009 | 0.011 | 0.012 | 0.012 |
| 20.62 | 0.000 | 0.004 | 0.007 | 0.009 | 0.010 | 0.010 |
| 20.88 | 0.000 | 0.003 | 0.005 | 0.008 | 0.009 | 0.009 |
| 21.12 | 0.000 | 0.003 | 0.004 | 0.006 | 0.008 | 0.008 |
| 21.38 | 0.000 | 0.002 | 0.004 | 0.005 | 0.007 | 0.007 |

The spectrum of Pt in 1/THz, smoothed by a Gaussian of σ = 0.15 THz, up to 21.4 THz and without the empty rows:

| THz | Harmonic | 300 K | 650 K | 1000 K | 1325 K | 1675 K |
| --- | --- | --- | --- | --- | --- | --- |
| 0.12 | 0.034 | 0.000 | 0.000 | 0.000 | 0.000 | 0.000 |
| 0.38 | 0.002 | 0.000 | 0.000 | 0.000 | 0.001 | 0.001 |
| 0.62 | 0.000 | 0.001 | 0.001 | 0.002 | 0.003 | 0.005 |
| 0.88 | 0.002 | 0.006 | 0.014 | 0.016 | 0.026 | 0.025 |
| 1.12 | 0.052 | 0.039 | 0.094 | 0.081 | 0.094 | 0.080 |
| 1.38 | 0.134 | 0.112 | 0.161 | 0.143 | 0.140 | 0.135 |
| 1.62 | 0.148 | 0.172 | 0.153 | 0.165 | 0.160 | 0.204 |
| 1.88 | 0.311 | 0.237 | 0.190 | 0.235 | 0.236 | 0.281 |
| 2.12 | 0.309 | 0.248 | 0.244 | 0.298 | 0.281 | 0.285 |
| 2.38 | 0.215 | 0.226 | 0.274 | 0.316 | 0.293 | 0.291 |
| 2.62 | 0.245 | 0.288 | 0.322 | 0.314 | 0.349 | 0.321 |
| 2.88 | 0.257 | 0.344 | 0.374 | 0.315 | 0.380 | 0.314 |
| 3.12 | 0.345 | 0.324 | 0.345 | 0.267 | 0.296 | 0.243 |
| 3.38 | 0.240 | 0.229 | 0.191 | 0.148 | 0.161 | 0.157 |
| 3.62 | 0.101 | 0.129 | 0.083 | 0.098 | 0.101 | 0.128 |
| 3.88 | 0.071 | 0.082 | 0.101 | 0.118 | 0.109 | 0.127 |
| 4.12 | 0.112 | 0.089 | 0.139 | 0.121 | 0.111 | 0.128 |
| 4.38 | 0.122 | 0.125 | 0.122 | 0.114 | 0.114 | 0.137 |
| 4.62 | 0.095 | 0.167 | 0.112 | 0.143 | 0.127 | 0.151 |
| 4.88 | 0.186 | 0.171 | 0.138 | 0.155 | 0.137 | 0.143 |
| 5.12 | 0.130 | 0.138 | 0.137 | 0.133 | 0.143 | 0.126 |
| 5.38 | 0.101 | 0.128 | 0.117 | 0.128 | 0.127 | 0.102 |
| 5.62 | 0.142 | 0.122 | 0.110 | 0.115 | 0.090 | 0.069 |
| 5.88 | 0.091 | 0.104 | 0.089 | 0.077 | 0.055 | 0.043 |
| 6.12 | 0.089 | 0.072 | 0.055 | 0.044 | 0.033 | 0.031 |
| 6.38 | 0.035 | 0.034 | 0.031 | 0.025 | 0.023 | 0.024 |
| 6.62 | 0.028 | 0.019 | 0.018 | 0.018 | 0.018 | 0.018 |
| 6.88 | 0.019 | 0.012 | 0.012 | 0.014 | 0.014 | 0.014 |
| 7.12 | 0.009 | 0.008 | 0.009 | 0.011 | 0.011 | 0.012 |
| 7.38 | 0.005 | 0.006 | 0.007 | 0.008 | 0.009 | 0.010 |
| 7.62 | 0.001 | 0.003 | 0.005 | 0.006 | 0.007 | 0.008 |
| 7.88 | 0.000 | 0.002 | 0.004 | 0.005 | 0.006 | 0.007 |
| 8.12 | 0.000 | 0.001 | 0.003 | 0.004 | 0.005 | 0.006 |
| 8.38 | 0.000 | 0.001 | 0.002 | 0.003 | 0.005 | 0.005 |
| 8.62 | 0.000 | 0.001 | 0.002 | 0.003 | 0.004 | 0.005 |
| 8.88 | 0.000 | 0.001 | 0.002 | 0.003 | 0.004 | 0.005 |
| 9.12 | 0.000 | 0.001 | 0.002 | 0.003 | 0.004 | 0.004 |
| 9.38 | 0.001 | 0.001 | 0.002 | 0.003 | 0.004 | 0.004 |
| 9.62 | 0.001 | 0.001 | 0.002 | 0.002 | 0.004 | 0.004 |
| 9.88 | 0.000 | 0.001 | 0.002 | 0.002 | 0.003 | 0.005 |
| 10.12 | 0.000 | 0.001 | 0.002 | 0.002 | 0.003 | 0.005 |
| 10.38 | 0.002 | 0.001 | 0.002 | 0.003 | 0.004 | 0.006 |
| 10.62 | 0.001 | 0.001 | 0.002 | 0.003 | 0.004 | 0.007 |
| 10.88 | 0.000 | 0.001 | 0.003 | 0.004 | 0.004 | 0.006 |
| 11.12 | 0.000 | 0.003 | 0.004 | 0.004 | 0.005 | 0.006 |
| 11.38 | 0.005 | 0.004 | 0.005 | 0.004 | 0.005 | 0.007 |
| 11.62 | 0.008 | 0.005 | 0.005 | 0.004 | 0.006 | 0.008 |
| 11.88 | 0.003 | 0.004 | 0.004 | 0.004 | 0.006 | 0.008 |
| 12.12 | 0.002 | 0.003 | 0.003 | 0.005 | 0.006 | 0.009 |
| 12.38 | 0.001 | 0.004 | 0.004 | 0.005 | 0.007 | 0.010 |
| 12.62 | 0.006 | 0.006 | 0.005 | 0.006 | 0.008 | 0.011 |
| 12.88 | 0.005 | 0.006 | 0.006 | 0.008 | 0.009 | 0.012 |
| 13.12 | 0.008 | 0.006 | 0.007 | 0.009 | 0.010 | 0.014 |
| 13.38 | 0.006 | 0.006 | 0.007 | 0.011 | 0.014 | 0.015 |
| 13.62 | 0.005 | 0.007 | 0.010 | 0.015 | 0.018 | 0.018 |
| 13.88 | 0.007 | 0.015 | 0.017 | 0.022 | 0.018 | 0.019 |
| 14.12 | 0.036 | 0.029 | 0.024 | 0.025 | 0.016 | 0.018 |
| 14.38 | 0.034 | 0.036 | 0.028 | 0.024 | 0.015 | 0.015 |
| 14.62 | 0.031 | 0.033 | 0.026 | 0.022 | 0.015 | 0.013 |
| 14.88 | 0.028 | 0.025 | 0.021 | 0.018 | 0.012 | 0.012 |
| 15.12 | 0.014 | 0.017 | 0.017 | 0.014 | 0.011 | 0.011 |
| 15.38 | 0.013 | 0.011 | 0.012 | 0.012 | 0.010 | 0.010 |
| 15.62 | 0.006 | 0.007 | 0.009 | 0.011 | 0.010 | 0.009 |
| 15.88 | 0.004 | 0.007 | 0.009 | 0.011 | 0.010 | 0.010 |
| 16.12 | 0.014 | 0.012 | 0.010 | 0.012 | 0.010 | 0.009 |
| 16.38 | 0.010 | 0.014 | 0.009 | 0.011 | 0.009 | 0.007 |
| 16.62 | 0.020 | 0.013 | 0.010 | 0.009 | 0.008 | 0.007 |
| 16.88 | 0.011 | 0.012 | 0.010 | 0.008 | 0.008 | 0.007 |
| 17.12 | 0.009 | 0.012 | 0.010 | 0.008 | 0.008 | 0.006 |
| 17.38 | 0.010 | 0.012 | 0.009 | 0.008 | 0.007 | 0.005 |
| 17.62 | 0.014 | 0.010 | 0.008 | 0.007 | 0.006 | 0.004 |
| 17.88 | 0.010 | 0.007 | 0.006 | 0.005 | 0.004 | 0.003 |
| 18.12 | 0.004 | 0.005 | 0.005 | 0.004 | 0.003 | 0.003 |
| 18.38 | 0.003 | 0.003 | 0.003 | 0.002 | 0.003 | 0.002 |
| 18.62 | 0.003 | 0.003 | 0.002 | 0.002 | 0.002 | 0.002 |
| 18.88 | 0.001 | 0.002 | 0.002 | 0.001 | 0.002 | 0.002 |
| 19.12 | 0.000 | 0.001 | 0.001 | 0.001 | 0.002 | 0.001 |
| 19.38 | 0.000 | 0.001 | 0.001 | 0.001 | 0.001 | 0.001 |
| 19.62 | 0.000 | 0.000 | 0.001 | 0.001 | 0.001 | 0.001 |
| 19.88 | 0.000 | 0.000 | 0.001 | 0.001 | 0.001 | 0.001 |
| 20.12 | 0.000 | 0.000 | 0.000 | 0.001 | 0.001 | 0.001 |
| 20.38 | 0.000 | 0.000 | 0.000 | 0.001 | 0.001 | 0.001 |
| 20.62 | 0.000 | 0.000 | 0.000 | 0.000 | 0.001 | 0.001 |
| 20.88 | 0.000 | 0.000 | 0.000 | 0.000 | 0.001 | 0.001 |
| 21.12 | 0.000 | 0.000 | 0.000 | 0.000 | 0.000 | 0.001 |

The spectrum of Po in 1/THz, smoothed by a Gaussian of σ = 0.15 THz, up to 21.4 THz and without the empty rows:

| THz | Harmonic | 300 K | 650 K | 1000 K | 1325 K | 1675 K |
| --- | --- | --- | --- | --- | --- | --- |
| 0.12 | 0.037 | 0.000 | 0.000 | 0.000 | 0.000 | 0.000 |
| 0.38 | 0.002 | 0.000 | 0.000 | 0.001 | 0.001 | 0.002 |
| 0.62 | 0.000 | 0.001 | 0.002 | 0.002 | 0.004 | 0.006 |
| 0.88 | 0.003 | 0.006 | 0.019 | 0.017 | 0.030 | 0.030 |
| 1.12 | 0.057 | 0.041 | 0.117 | 0.086 | 0.110 | 0.095 |
| 1.38 | 0.124 | 0.114 | 0.192 | 0.162 | 0.181 | 0.168 |
| 1.62 | 0.130 | 0.197 | 0.173 | 0.202 | 0.223 | 0.243 |
| 1.88 | 0.241 | 0.246 | 0.215 | 0.296 | 0.275 | 0.297 |
| 2.12 | 0.304 | 0.215 | 0.274 | 0.326 | 0.284 | 0.282 |
| 2.38 | 0.180 | 0.183 | 0.265 | 0.269 | 0.290 | 0.281 |
| 2.62 | 0.218 | 0.231 | 0.270 | 0.254 | 0.322 | 0.299 |
| 2.88 | 0.232 | 0.287 | 0.291 | 0.261 | 0.324 | 0.288 |
| 3.12 | 0.310 | 0.290 | 0.276 | 0.253 | 0.302 | 0.264 |
| 3.38 | 0.263 | 0.261 | 0.209 | 0.197 | 0.247 | 0.244 |
| 3.62 | 0.210 | 0.220 | 0.154 | 0.170 | 0.184 | 0.247 |
| 3.88 | 0.179 | 0.172 | 0.182 | 0.227 | 0.169 | 0.233 |
| 4.12 | 0.201 | 0.198 | 0.228 | 0.258 | 0.153 | 0.170 |
| 4.38 | 0.273 | 0.230 | 0.208 | 0.187 | 0.127 | 0.123 |
| 4.62 | 0.161 | 0.191 | 0.149 | 0.127 | 0.118 | 0.115 |
| 4.88 | 0.155 | 0.156 | 0.129 | 0.119 | 0.110 | 0.105 |
| 5.12 | 0.126 | 0.138 | 0.119 | 0.102 | 0.103 | 0.093 |
| 5.38 | 0.110 | 0.123 | 0.096 | 0.091 | 0.092 | 0.081 |
| 5.62 | 0.097 | 0.107 | 0.090 | 0.086 | 0.075 | 0.061 |
| 5.88 | 0.094 | 0.112 | 0.088 | 0.075 | 0.055 | 0.042 |
| 6.12 | 0.109 | 0.091 | 0.067 | 0.052 | 0.036 | 0.030 |
| 6.38 | 0.028 | 0.042 | 0.037 | 0.027 | 0.024 | 0.023 |
| 6.62 | 0.018 | 0.019 | 0.018 | 0.016 | 0.017 | 0.017 |
| 6.88 | 0.018 | 0.014 | 0.012 | 0.014 | 0.014 | 0.014 |
| 7.12 | 0.009 | 0.010 | 0.010 | 0.011 | 0.011 | 0.011 |
| 7.38 | 0.006 | 0.007 | 0.008 | 0.008 | 0.009 | 0.009 |
| 7.62 | 0.001 | 0.004 | 0.006 | 0.006 | 0.006 | 0.008 |
| 7.88 | 0.000 | 0.002 | 0.004 | 0.005 | 0.005 | 0.006 |
| 8.12 | 0.000 | 0.002 | 0.003 | 0.004 | 0.005 | 0.005 |
| 8.38 | 0.000 | 0.002 | 0.002 | 0.003 | 0.004 | 0.005 |
| 8.62 | 0.002 | 0.002 | 0.002 | 0.003 | 0.003 | 0.004 |
| 8.88 | 0.001 | 0.002 | 0.002 | 0.003 | 0.003 | 0.004 |
| 9.12 | 0.001 | 0.002 | 0.002 | 0.003 | 0.003 | 0.003 |
| 9.38 | 0.004 | 0.003 | 0.002 | 0.003 | 0.003 | 0.003 |
| 9.62 | 0.002 | 0.003 | 0.002 | 0.003 | 0.003 | 0.003 |
| 9.88 | 0.000 | 0.003 | 0.002 | 0.003 | 0.003 | 0.003 |
| 10.12 | 0.000 | 0.003 | 0.002 | 0.002 | 0.003 | 0.003 |
| 10.38 | 0.004 | 0.002 | 0.002 | 0.002 | 0.002 | 0.003 |
| 10.62 | 0.002 | 0.002 | 0.002 | 0.002 | 0.002 | 0.003 |
| 10.88 | 0.000 | 0.002 | 0.003 | 0.002 | 0.002 | 0.003 |
| 11.12 | 0.002 | 0.002 | 0.003 | 0.002 | 0.002 | 0.002 |
| 11.38 | 0.003 | 0.003 | 0.003 | 0.002 | 0.002 | 0.002 |
| 11.62 | 0.004 | 0.003 | 0.002 | 0.002 | 0.002 | 0.002 |
| 11.88 | 0.002 | 0.002 | 0.002 | 0.002 | 0.002 | 0.002 |
| 12.12 | 0.001 | 0.001 | 0.001 | 0.002 | 0.002 | 0.002 |
| 12.38 | 0.000 | 0.001 | 0.002 | 0.002 | 0.002 | 0.002 |
| 12.62 | 0.002 | 0.002 | 0.002 | 0.002 | 0.002 | 0.002 |
| 12.88 | 0.002 | 0.002 | 0.002 | 0.002 | 0.002 | 0.003 |
| 13.12 | 0.002 | 0.002 | 0.002 | 0.002 | 0.002 | 0.003 |
| 13.38 | 0.002 | 0.002 | 0.002 | 0.002 | 0.002 | 0.003 |
| 13.62 | 0.002 | 0.002 | 0.002 | 0.002 | 0.002 | 0.003 |
| 13.88 | 0.001 | 0.002 | 0.002 | 0.002 | 0.002 | 0.003 |
| 14.12 | 0.003 | 0.003 | 0.002 | 0.002 | 0.002 | 0.003 |
| 14.38 | 0.003 | 0.003 | 0.003 | 0.003 | 0.002 | 0.002 |
| 14.62 | 0.003 | 0.004 | 0.003 | 0.003 | 0.002 | 0.002 |
| 14.88 | 0.004 | 0.004 | 0.003 | 0.002 | 0.002 | 0.001 |
| 15.12 | 0.003 | 0.003 | 0.003 | 0.002 | 0.002 | 0.001 |
| 15.38 | 0.003 | 0.002 | 0.002 | 0.001 | 0.001 | 0.001 |
| 15.62 | 0.002 | 0.001 | 0.001 | 0.001 | 0.001 | 0.001 |
| 15.88 | 0.000 | 0.001 | 0.001 | 0.001 | 0.001 | 0.001 |
| 16.12 | 0.000 | 0.001 | 0.001 | 0.001 | 0.001 | 0.001 |
| 16.38 | 0.000 | 0.001 | 0.001 | 0.001 | 0.001 | 0.001 |
| 16.62 | 0.001 | 0.001 | 0.001 | 0.001 | 0.001 | 0.001 |
| 16.88 | 0.000 | 0.001 | 0.001 | 0.001 | 0.001 | 0.001 |
| 17.12 | 0.001 | 0.001 | 0.001 | 0.001 | 0.001 | 0.001 |
| 17.38 | 0.001 | 0.001 | 0.001 | 0.001 | 0.001 | 0.001 |
| 17.62 | 0.001 | 0.001 | 0.001 | 0.001 | 0.001 | 0.001 |
| 17.88 | 0.001 | 0.001 | 0.001 | 0.001 | 0.001 | 0.001 |
| 18.12 | 0.001 | 0.001 | 0.001 | 0.001 | 0.001 | 0.001 |
| 18.38 | 0.001 | 0.001 | 0.001 | 0.001 | 0.001 | 0.001 |
| 18.62 | 0.001 | 0.001 | 0.001 | 0.001 | 0.001 | 0.001 |
| 18.88 | 0.000 | 0.001 | 0.001 | 0.001 | 0.001 | 0.001 |
| 19.12 | 0.000 | 0.000 | 0.000 | 0.001 | 0.001 | 0.001 |
| 19.38 | 0.000 | 0.000 | 0.000 | 0.000 | 0.001 | 0.001 |
| 19.62 | 0.000 | 0.000 | 0.000 | 0.000 | 0.000 | 0.001 |

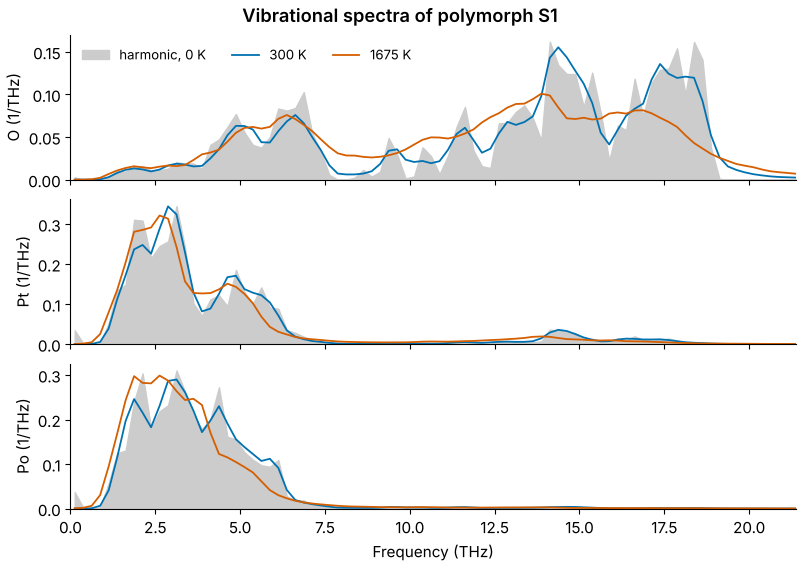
Each element's vibrational spectrum in polymorph S1, from its velocities at 300 and 1675 K, over the harmonic spectrum of the same box at 0 K (grey). Each curve has an area of 1.

Each element's mean frequency is the first moment of its spectrum before smoothing, from 0.2 THz to a quarter above the highest harmonic mode. Broad tails count in it, so it can rise while the peaks fall. The table has it in THz, with the error from the scatter between parts of the run, as a root mean square over the temperatures, and its change from the harmonic one.

| Element | Harmonic | 300 K | 650 K | 1000 K | 1325 K | 1675 K |
| --- | --- | --- | --- | --- | --- | --- |
| O | 12.69 | 12.92 ± 0.11 (+1.8%) | 12.72 ± 0.11 (+0.2%) | 12.52 ± 0.11 (−1.4%) | 12.26 ± 0.11 (−3.4%) | 12.00 ± 0.11 (−5.5%) |
| Pt | 4.31 | 4.47 ± 0.12 (+3.6%) | 4.28 ± 0.12 (−0.7%) | 4.29 ± 0.12 (−0.4%) | 4.15 ± 0.12 (−3.6%) | 4.18 ± 0.12 (−3.1%) |
| Po | 3.62 | 3.75 ± 0.06 (+3.7%) | 3.54 ± 0.06 (−2.1%) | 3.48 ± 0.06 (−3.9%) | 3.36 ± 0.06 (−7.1%) | 3.39 ± 0.06 (−6.4%) |

## Surface energies, cleavage and equilibrium shape of PoPtO₃, polymorph S1

### Set-up

The slabs are cut from polymorph S1, as DFT relaxed it. Miller indices refer to the conventional Pnma cell with a = 9.890, b = 6.335 and c = 4.588 Å, α = 90.0°, β = 90.0° and γ = 90.0°.

A face's energy γ is what it costs to make a unit of its area, found from a slab with two faces: γ = (E_slab − N e_crystal)/2A, where the slab has N atoms and A is the area of one side. It sets which faces a crystal shows, where it cleaves, and how much small particles or thin films pay for their surface.

The many faces and cuts are ranked first in PET-MAD, an open machine-learned potential trained on r²SCAN, with the D3 dispersion correction added. The faces tried are the lattice's densest planes and those whose planes of atoms lie furthest apart. Each is cut between every two planes of atoms, through a plane whose atoms can be shared between the two sides, and along the path that breaks the weakest bonds, which needn't be flat. Every slab has the crystal's own composition. The lowest cuts are relaxed with their middle held, first in their own symmetry and then after a random shake of 0.1 Å.

### The ranking in PET-MAD

| Face | Spacing of lattice planes (Å) | Widest empty space between planes of atoms (Å) | Faces of its kind, with their opposites |
| --- | --- | --- | --- |
| (100) | 9.89 | 1.00 | 2 |
| (010) | 6.33 | 1.52 | 2 |
| (110) | 5.33 | 0.84 | 4 |
| (001) | 4.59 | 0.39 | 2 |
| (101) | 4.16 | 0.63 | 4 |
| (210) | 3.90 | 0.63 | 4 |
| (011) | 3.72 | 0.63 | 4 |
| (111) | 3.48 | 0.61 | 8 |
| (201) | 3.36 | 0.63 | 4 |
| (120) | 3.02 | 0.31 | 4 |
| (012) | 2.16 | 0.69 | 4 |
| (310) | 2.92 | 0.68 | 4 |

For the cuts that were relaxed the program returned the following, with energies in J/m². Each relaxation has at most 90 steps, and a shake is kept only if it gains over 0.02 J/m² and 4%. A result is rejected if an atom moves over 3 Å, atoms come too close, the slab swells by 2.4 Å or its surface energy falls below −0.03 J/m², which may also drop a real reconstruction. Broken bonds are counted for one surface cell, whose area is given. A bond's cutoff is put in the widest gap among that pair's distances in the crystal, between 1.15 and 1.4 times the shortest, which gives 2.55 Å for Pt–O and 2.74 Å for Po–O.

| Face | Atoms | Area (Å²) | Like sides | Broken bonds | Largest move (Å) | As cut | Relaxed | Shaken |
| --- | --- | --- | --- | --- | --- | --- | --- | --- |
| (101) | 80 | 69.1 | yes | 4 Po–O | 0.42 | 1.087 | 0.828 | 0.828 |
| (001) | 60 | 62.7 | yes | 4 Po–O | 0.23 | 1.236 | 0.972 | 0.972 |
| (201) | 80 | 85.5 | no | 5 Po–O, 2 Pt–O | 1.95 | 1.611 | 1.094 | 1.094 |
| (101) | 80 | 69.1 | no | 4 Po–O, 1 Pt–O | 0.50 | 1.452 | 1.130 | 1.130 |
| (012) | 100 | 133.3 | no | 8 Po–O, 2 Pt–O | 0.33 | 1.385 | 1.146 | 1.146 |
| (111) | 80 | 82.6 | no | 4 Po–O, 3 Pt–O | 1.44 | 1.470 | 1.164 | 1.164 |
| (111) | 80 | 82.6 | no | 3 Pt–O, 4 Po–O | 1.47 | 1.471 | 1.164 | 1.164 |
| (011) | 80 | 77.4 | no | 4 Po–O, 2 Pt–O | 0.32 | 1.441 | 1.169 | 1.169 |
| (101) | 80 | 69.1 | no | 5 Po–O, 2 Pt–O | 1.82 | 1.724 | 1.195 | 1.195 |
| (201) | 80 | 85.5 | yes | 4 Po–O, 4 Pt–O | 1.59 | 1.864 | 1.252 | 1.252 |
| (011) | 160 | 154.7 | yes | 8 Pt–O, 8 Po–O | 1.76 | 2.062 | 1.266 | 1.266 |
| (201) | 80 | 85.5 | no | 6 Po–O, 2 Pt–O | 1.59 | 1.700 | 1.281 | 1.281 |
| (201) | 80 | 85.5 | no | 2 Pt–O, 6 Po–O | 1.58 | 1.715 | 1.288 | 1.288 |
| (111) | 160 | 165.3 | no | 8 Pt–O, 8 Po–O | 1.31 | 1.785 | 1.302 | 1.302 |
| (201) | 160 | 170.9 | no | 11 Po–O, 6 Pt–O | 2.00 | 1.778 | 1.309 | 1.309 |
| (111) | 160 | 165.3 | no | 8 Pt–O, 8 Po–O | 1.31 | 1.783 | 1.310 | 1.310 |
| (111) | 80 | 82.6 | no | 4 Pt–O, 4 Po–O | 1.31 | 1.783 | 1.310 | 1.310 |
| (201) | 160 | 170.9 | no | 11 Po–O, 6 Pt–O | 1.94 | 1.788 | 1.319 | 1.319 |
| (011) | 160 | 154.7 | yes | 8 Pt–O, 8 Po–O | 1.27 | 1.794 | 1.341 | 1.341 |
| (011) | 80 | 77.4 | yes | 4 Pt–O, 4 Po–O | 1.27 | 1.794 | 1.341 | 1.341 |
| (101) | 80 | 69.1 | yes | 6 Po–O | 0.54 | 1.674 | 1.350 | 1.350 |
| (111) | 80 | 82.6 | no | 7 Po–O, 2 Pt–O | 0.91 | 1.662 | 1.385 | 1.385 |
| (012) | 100 | 133.3 | no | 2 Pt–O, 10 Po–O | 0.63 | 1.655 | 1.387 | 1.387 |
| (011) | 160 | 154.7 | yes | 8 Pt–O, 8 Po–O | 1.23 | 1.828 | 1.399 | 1.399 |
| (110) | 60 | 53.9 | yes | 4 Po–O, 2 Pt–O | 0.31 | 1.687 | 1.413 | 1.413 |
| (110) | 60 | 53.9 | yes | 4 Po–O, 2 Pt–O | 0.30 | 1.688 | 1.413 | 1.413 |
| (100) | 40 | 29.1 | yes | 6 Po–O | 0.37 | 1.958 | 1.437 | 1.436 |
| (111) | 80 | 82.6 | no | 2 Pt–O, 7 Po–O | 0.98 | 1.742 | 1.463 | 1.463 |
| (010) | 60 | 45.4 | yes | 2 Pt–O, 4 Po–O | 0.76 | 1.833 | 1.496 | 1.496 |
| (010) | 60 | 45.4 | yes | 4 Po–O, 2 Pt–O | 0.73 | 1.831 | 1.498 | 1.498 |
| (001) | 60 | 62.7 | yes | 6 Po–O | 0.50 | 1.833 | 1.516 | 1.516 |
| (012) | 100 | 133.3 | yes | 10 Po–O, 6 Pt–O | 0.90 | 2.124 | 1.520 | 1.519 |
| (012) | 100 | 133.3 | yes | 10 Po–O, 6 Pt–O | 0.88 | 2.126 | 1.520 | 1.518 |
| (120) | 80 | 95.3 | yes | 8 Po–O, 4 Pt–O | 0.81 | 1.831 | 1.567 | 1.567 |
| (201) | 80 | 85.5 | no | 12 Po–O | 0.48 | 1.973 | 1.575 | 1.575 |
| (001) | 60 | 62.7 | yes | 4 Pt–O, 6 Po–O | 2.97 | 2.586 | 1.592 | 1.592 |
| (210) | 80 | 73.7 | no | 6 Po–O, 4 Pt–O | 0.78 | 1.882 | 1.603 | 1.603 |
| (100) | 40 | 29.1 | no | 1 Po–O, 2 Pt–O | 0.34 | 1.855 | 1.607 | 1.606 |
| (210) | 80 | 73.7 | no | 6 Po–O, 4 Pt–O | 0.73 | 1.885 | 1.612 | 1.612 |
| (100) | 40 | 29.1 | no | 1 Po–O, 2 Pt–O | 0.40 | 1.860 | 1.617 | 1.616 |
| (100) | 40 | 29.1 | no | 1 Po–O, 2 Pt–O | 0.29 | 1.870 | 1.617 | 1.617 |
| (100) | 40 | 29.1 | no | 2 Pt–O, 1 Po–O | 0.30 | 1.870 | 1.623 | 1.623 |
| (120) | 80 | 95.3 | no | 8 Po–O, 4 Pt–O | 0.56 | 1.965 | 1.633 | 1.633 |
| (120) | 80 | 95.3 | no | 8 Po–O, 4 Pt–O | 0.73 | 1.952 | 1.646 | 1.646 |
| (001) | 60 | 62.7 | no | 4 Po–O, 2 Pt–O | 0.71 | 2.207 | 1.683 | 1.683 |
| (001) | 60 | 62.7 | no | 4 Po–O, 2 Pt–O | 0.72 | 2.221 | 1.698 | 1.697 |
| (110) | 60 | 53.9 | no | 4 Po–O, 3 Pt–O | 1.68 | 2.242 | 1.710 | 1.710 |
| (210) | 80 | 73.7 | no | 4 Po–O, 4 Pt–O | 0.94 | 2.101 | 1.713 | 1.713 |
| (110) | 60 | 53.9 | no | 4 Po–O, 3 Pt–O | 1.68 | 2.239 | 1.714 | 1.714 |
| (310) | 80 | 98.3 | no | 7 Po–O, 6 Pt–O | 0.64 | 2.007 | 1.720 | 1.720 |
| (210) | 160 | 147.5 | yes | 8 Pt–O, 8 Po–O | 0.83 | 2.099 | 1.723 | 1.723 |
| (210) | 80 | 73.7 | yes | 4 Pt–O, 4 Po–O | 0.83 | 2.099 | 1.723 | 1.723 |
| (210) | 160 | 147.5 | no | 8 Pt–O, 8 Po–O | 0.81 | 2.099 | 1.725 | 1.725 |
| (010) | 60 | 45.4 | no | 4 Po–O, 2 Pt–O | 0.46 | 2.125 | 1.728 | 1.728 |
| (010) | 60 | 45.4 | no | 4 Po–O, 2 Pt–O | 0.47 | 2.143 | 1.744 | 1.744 |
| (310) | 80 | 98.3 | yes | 6 Po–O, 6 Pt–O | 0.41 | 2.037 | 1.766 | 1.766 |
| (310) | 80 | 98.3 | yes | 6 Po–O, 6 Pt–O | 0.42 | 2.041 | 1.767 | 1.767 |
| (310) | 160 | 196.6 | no | 15 Po–O, 12 Pt–O | 1.76 | 2.290 | 1.769 | 1.769 |
| (010) | 60 | 45.4 | yes | 4 Po–O, 2 Pt–O | 0.45 | 2.278 | 1.813 | 1.813 |
| (120) | 80 | 95.3 | no | 10 Po–O, 4 Pt–O | 2.06 | 2.339 | 1.838 | 1.838 |
| (120) | 80 | 95.3 | yes | 10 Po–O, 4 Pt–O | 1.56 | 2.342 | 1.847 | 1.847 |
| (310) | 80 | 98.3 | no | 16 Po–O, 2 Pt–O | 0.63 | 2.435 | 1.907 | 1.907 |
| (210) | 80 | 73.7 | no | 10 Po–O, 2 Pt–O | 0.64 | 2.487 | 1.918 | 1.918 |
| (101) | 80 | 69.1 | no | 8 Pt–O, 6 Po–O | 2.55 | 3.466 | 2.020 (cut to 40 steps, as more were rejected) | rejected |

A face's best cut is its lowest, though a tie within 5% goes to one with like sides, and then to the one with fewest atoms. The whole ranking took 8 minutes on a machine with 16 CPU cores.

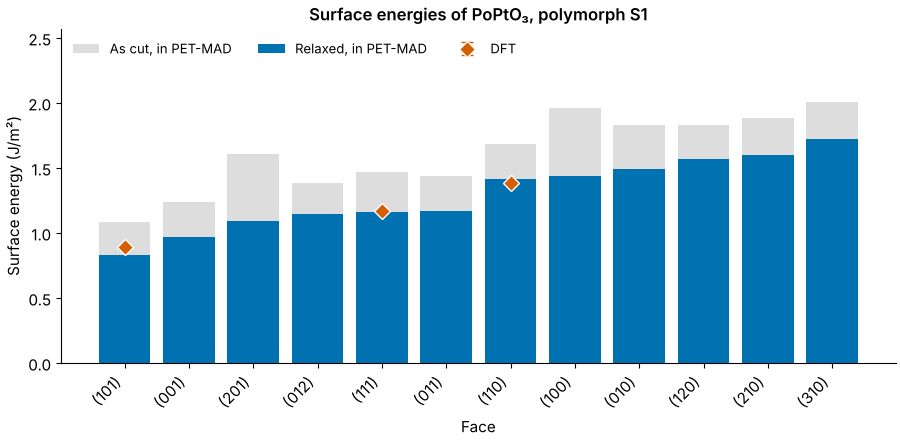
The energy of each face's best cut, before and after relaxing in PET-MAD, and in DFT for the faces that were run there, with their numerical errors where those are larger than the markers.

### The equilibrium shape

By Wulff's construction, the shape of least surface energy for its volume has each face at a distance from the centre in proportion to its γ. A face whose plane lies outside the others' doesn't appear. Where a slab's sides differ, both get their mean energy.

| Face | γ (J/m²) | Share of the area |
| --- | --- | --- |
| (101) | 0.828 | 44% |
| (001) | 0.972 | none |
| (201) | 1.094 | 8% |
| (012) | 1.146 | none |
| (111) | 1.164 | 18% |
| (011) | 1.169 | 6% |
| (110) | 1.413 | 16% |
| (100) | 1.437 | 5% |
| (010) | 1.496 | 4% |
| (120) | 1.567 | none |
| (210) | 1.603 | none |
| (310) | 1.720 | none |

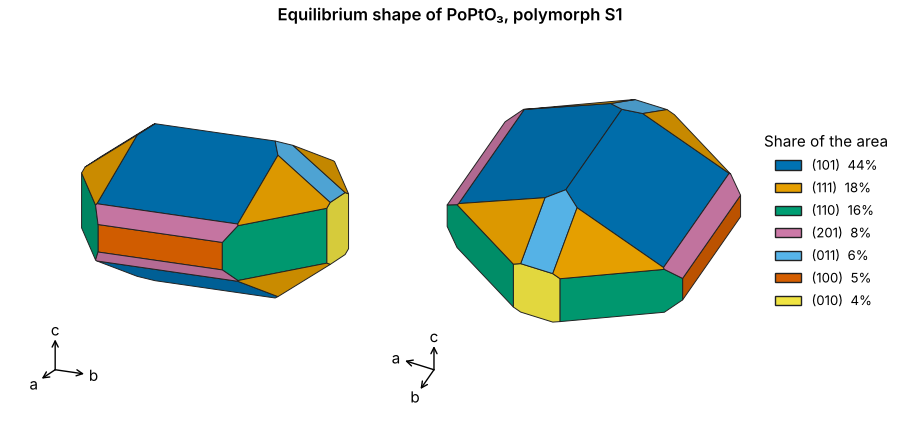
The equilibrium shape by Wulff's construction from PET-MAD's surface energies, seen from two directions. Faces that symmetry makes equal share a colour with their opposites, and the arrows are the cell's edges.

The mean over the area is Σ share × γ = 1.076 J/m², and the faces' spread about it is 23% of that. With the distances in units of γ, the shape has an area of 21.46 and a volume of 7.697, so its shape factor A/V^(2/3) is 5.50, against (36π)^(1/3) = 4.84 for a sphere. The crystal has 14.37 Å³ an atom, so a particle whose volume is that of a cube of side L has a surface energy per atom of 67.17 meV/Å² × 5.50 × 14.37 Å³/L, which is 106 meV for 5 nm, 27 meV for 20 nm and 5 meV for 100 nm.

### Slabs in DFT

The faces (101), (111) and (110) are calculated in r²SCAN+rVV10, in VASP with a 600 eV cutoff. Each run starts from PET-MAD's slab. After each DFT point, the next geometry is the least of PET-MAD's energy with its slope corrected to DFT's forces, within 0.2 Å.

#### The (101) face

The slab has 80 atoms in 4 repeats of the crystal, and as cut is 16.0 Å thick between its outermost atoms, with 14.3 Å of vacuum. Its surface cell is 6.335 by 10.902 Å at 90.0°, with an area of 69.07 Å², and its k-mesh is 4×2×1. The cut breaks 4 Po–O bonds in each surface cell. For speed the projectors are applied in real space, here and in the crystal's run. A symmetry turns one side into the other, so the slab has no dipole. The 32 atoms nearest the middle are held.

The crystal itself is calculated first, in a cell with the same surface vectors and a 4×2×6 mesh, so that errors of the mesh cancel. VASP printed:

```
  FREE ENERGIE OF THE ION-ELECTRON SYSTEM (eV)
  ---------------------------------------------------
  free  energy   TOTEN  =      -525.78417274 eV

  energy  without entropy=     -525.78417274  energy(sigma->0) =     -525.78417274

 POSITION                                       TOTAL-FORCE (eV/Angst)
 -----------------------------------------------------------------------------------
      0.00000      4.72625      1.86984        -0.000000     -0.004349     -0.004625
      0.00000     -1.31305      3.13796        -0.000000      0.003355      0.003178
      3.16762      2.31527      2.29219        -0.000000     -0.000686     -0.000280
      3.16762      8.35446      1.02478        -0.000000     -0.004209     -0.007461
      4.68845      4.46110      3.84730        -0.000457     -0.000237     -0.004499
      1.64668      0.02562      1.65877        -0.000975     -0.006206      0.002355
      1.52068      2.58005      0.31464        -0.000703     -0.003627     -0.002621
      4.81439      7.01558      2.50379        -0.001028      0.002282     -0.002614
      4.81456      2.58005      0.31464         0.000703     -0.003627     -0.002621
      1.52085      7.01558      2.50379         0.001028      0.002282     -0.002614
      1.64679      4.46110      3.84730         0.000457     -0.000237     -0.004499
      4.68856      0.02562      1.65877         0.000975     -0.006206      0.002355
      4.75150      8.97171      2.08140        -0.001133     -0.000070      0.000556
      1.58376      3.52053      2.08072         0.001225      0.003593      0.004971
      1.58373      8.97171      2.08140         0.001133     -0.000070      0.000556
      4.75148      3.52053      2.08072        -0.001225      0.003593      0.004971
      0.00000      0.86828      2.97412        -0.000000     -0.000459      0.012494
      3.16762      6.17323      1.18659        -0.000000      0.001530      0.007548
      0.00000      6.01015      3.64007        -0.000000      0.005720      0.009069
      3.16762      1.03012      0.52251        -0.000000      0.007630     -0.016216
 -----------------------------------------------------------------------------------
    total drift:                                0.000000      0.003431     -0.003488
```

Its 20 atoms have −525.7842 eV, or −26.28921 eV each, and its largest force is 0.018 eV/Å. Those leftover forces are taken off the slab's, and the work that they do is added back to its energy, so that only the face moves the atoms.

The slab's point 1:

```
       N       E                     dE             d eps       ncg     rms          rms(c)
DAV:   1    -0.209532601609E+04   -0.20953E+04   -0.16525E+01  8940   0.170E+01    0.359E+01
DAV:   2    -0.209530588013E+04    0.20136E-01   -0.15127E+00 11565   0.400E+00    0.125E+01
DAV:   3    -0.209524073208E+04    0.65148E-01   -0.17688E-01 11820   0.169E+00    0.778E+00
DAV:   4    -0.209524266501E+04   -0.19329E-02   -0.77116E-02 11310   0.992E-01    0.389E+00
DAV:   5    -0.209524298826E+04   -0.32325E-03   -0.30761E-02 11340   0.771E-01    0.599E-01
DAV:   6    -0.209524347219E+04   -0.48393E-03   -0.49383E-03 11325   0.317E-01    0.353E-01
DAV:   7    -0.209524375319E+04   -0.28100E-03   -0.83369E-04 10680   0.114E-01    0.332E-01
DAV:   8    -0.209524414540E+04   -0.39221E-03   -0.29438E-04  9885   0.782E-02    0.129E-01
DAV:   9    -0.209524435922E+04   -0.21381E-03   -0.10016E-04  6600   0.427E-02    0.380E-02
DAV:  10    -0.209524447369E+04   -0.11447E-03   -0.78362E-05  6075   0.466E-02    0.237E-02
DAV:  11    -0.209524455377E+04   -0.80084E-04   -0.29091E-05  5085   0.275E-02    0.144E-02
DAV:  12    -0.209524460653E+04   -0.52757E-04   -0.15639E-05  4710   0.220E-02    0.932E-03
DAV:  13    -0.209524468037E+04   -0.73841E-04   -0.17885E-05  4665   0.173E-02    0.923E-03
DAV:  14    -0.209524473654E+04   -0.56170E-04   -0.12523E-05  4905   0.174E-02    0.553E-03
DAV:  15    -0.209524482333E+04   -0.86789E-04   -0.33983E-05  4995   0.142E-02    0.324E-03
DAV:  16    -0.209524483892E+04   -0.15596E-04   -0.84109E-06  4890   0.149E-02
   1 F= -.20952448E+04 E0= -.20952448E+04  d E =-.358125E-11

  FREE ENERGIE OF THE ION-ELECTRON SYSTEM (eV)
  ---------------------------------------------------
  free  energy   TOTEN  =     -2095.24483892 eV

  energy  without entropy=    -2095.24483892  energy(sigma->0) =    -2095.24483892

 POSITION                                       TOTAL-FORCE (eV/Angst)
 -----------------------------------------------------------------------------------
      1.64845      2.84651      7.12085         0.008380     -0.054593      0.189858
      4.68679      2.84651      7.12085        -0.008380     -0.054593      0.189858
      3.16762      8.55111      7.73869        -0.000000     -0.189624      0.293332
      1.59459      0.19863      8.45925         0.125373      0.022948     -0.017476
      4.74065      0.19863      8.45925        -0.125373      0.022948     -0.017476
      0.00000      4.95881      8.61171        -0.000000      0.113553      0.169040
      3.16762      2.56464      9.18641         0.000000      0.058499      0.288688
      4.74330      7.13745      9.19797        -0.187988     -0.285135      0.055500
      1.59194      7.13745      9.19797         0.187988     -0.285135      0.055500
      0.00000      9.70256      9.91639         0.000000     -0.093218      0.245202
      4.78270      4.60400     10.72068         0.065109     -0.000312     -0.052087
      1.55254      4.60400     10.72068        -0.065109     -0.000312     -0.052087
      1.53530      0.67696     11.29977        -0.043875      0.014993     -0.046767
      4.79993      0.67696     11.29977         0.043875      0.014993     -0.046767
      3.16762      6.43091     12.02507        -0.000000     -0.007892      0.009048
      1.64672      8.99758     12.65523        -0.100001     -0.085557      0.049107
      4.68851      8.99758     12.65523         0.100001     -0.085557      0.049107
      0.00000      2.79570     12.86657         0.000000      0.099250      0.034329
      3.16762      0.38473     13.28892         0.000000      0.106439      0.009344
      4.81434      5.08519     13.50026        -0.306395     -0.163790     -0.034669
      1.52089      5.08519     13.50026         0.306395     -0.163790     -0.034669
      0.00000      7.65880     14.13434         0.000000     -0.093712      0.062144
      4.68837      2.53074     14.84407         0.094109      0.100721      0.026470
      1.64686      2.53074     14.84407        -0.094109      0.100721      0.026470
      1.52075      9.62160     15.47335         0.094109     -0.100721     -0.026470
      4.81448      9.62160     15.47335        -0.094109     -0.100721     -0.026470
      3.16762      4.49353     16.18308        -0.000000      0.093712     -0.062144
      1.64672      7.06714     16.81716        -0.306395      0.163790      0.034669
      4.68851      7.06714     16.81716         0.306395      0.163790      0.034669
      0.00000      0.86526     17.02850        -0.000000     -0.106439     -0.009344
      3.16762      9.35663     17.45085        -0.000000     -0.099250     -0.034329
      4.81434      3.15476     17.66219        -0.100001      0.085557     -0.049107
      1.52089      3.15476     17.66219         0.100001      0.085557     -0.049107
      0.00000      5.72143     18.29235         0.000000      0.007892     -0.009048
      4.70292      0.57303     19.01765        -0.043875     -0.014993      0.046767
      1.63232      0.57303     19.01765         0.043875     -0.014993      0.046767
      1.61508      7.54833     19.59674         0.065109      0.000312      0.052087
      4.72015      7.54833     19.59674        -0.065109      0.000312      0.052087
      3.16762      2.44978     20.40103        -0.000000      0.093218     -0.245202
      1.57568      5.01488     21.11945        -0.187988      0.285135     -0.055500
      4.75956      5.01488     21.11945         0.187988      0.285135     -0.055500
      0.00000      9.58769     21.13101        -0.000000     -0.058499     -0.288688
      3.16762      7.19353     21.70571        -0.000000     -0.113553     -0.169040
      4.76221      1.05136     21.85817         0.125373     -0.022948      0.017476
      1.57303      1.05136     21.85817        -0.125373     -0.022948      0.017476
      0.00000      3.60123     22.57873        -0.000000      0.189624     -0.293332
      4.81607      9.30582     23.19657         0.008380      0.054593     -0.189858
      1.51917      9.30582     23.19657        -0.008380      0.054593     -0.189858
      1.62853      3.79010      8.84840        -0.074109      0.074520     -0.119520
      4.70670      3.79010      8.84840         0.074109      0.074520     -0.119520
      4.70618      9.14667      8.87665         0.400505      0.022769     -0.397137
      1.62906      9.14667      8.87665        -0.400505      0.022769     -0.397137
      1.58381      1.59022     13.07774         0.185590      0.031330     -0.155647
      4.75143      1.59022     13.07774        -0.185590      0.031330     -0.155647
      4.75143      7.04139     13.07774         0.102413      0.185031     -0.146760
      1.58381      7.04139     13.07774        -0.102413      0.185031     -0.146760
      1.58381     10.56212     17.23968        -0.185590     -0.031330      0.155647
      4.75143     10.56212     17.23968         0.185590     -0.031330      0.155647
      4.75143      5.11095     17.23968        -0.102413     -0.185031      0.146760
      1.58381      5.11095     17.23968         0.102413     -0.185031      0.146760
      1.53909      8.36224     21.46902         0.074109     -0.074520      0.119520
      4.79615      8.36224     21.46902        -0.074109     -0.074520      0.119520
      4.79667      3.00566     21.44077        -0.400505     -0.022769      0.397137
      1.53856      3.00566     21.44077         0.400505     -0.022769      0.397137
      3.16762      1.44836      7.28965         0.000000     -0.204978     -0.114512
      3.16762      6.23679      8.10719         0.000000      0.490049      0.226662
      0.00000      0.95969      9.75934        -0.000000     -0.267035      0.047172
      0.00000      6.12399     10.46159        -0.000000      0.009490      0.074150
      3.16762     10.02369     11.47026         0.000000      0.068515     -0.008537
      3.16762      4.24269     12.18398         0.000000      0.547046     -0.027722
      0.00000      9.84008     13.97151         0.000000     -0.001696     -0.281847
      0.00000      4.08023     14.63652         0.000000     -0.360275      0.001828
      3.16762      8.07211     15.68090        -0.000000      0.360275     -0.001828
      3.16762      2.31225     16.34591        -0.000000      0.001696      0.281847
      0.00000      7.90964     18.13344        -0.000000     -0.547046      0.027722
      0.00000      2.12864     18.84716        -0.000000     -0.068515      0.008537
      3.16762      6.02834     19.85583         0.000000     -0.009490     -0.074150
      3.16762      0.29030     20.55808         0.000000      0.267035     -0.047172
      0.00000      5.91554     22.21023         0.000000     -0.490049     -0.226662
      0.00000     10.70398     23.02777        -0.000000      0.204978      0.114512
 -----------------------------------------------------------------------------------
    total drift:                                0.000000      0.000849     -0.000178
```

The slab's point 2, which is its lowest:

```
       N       E                     dE             d eps       ncg     rms          rms(c)
DAV:   1    -0.204850993652E+04   -0.20485E+04   -0.44706E+03  7875   0.211E+02    0.931E+01
DAV:   2    -0.209443414565E+04   -0.45924E+02   -0.43220E+02 10620   0.692E+01    0.160E+01
DAV:   3    -0.209546390130E+04   -0.10298E+01   -0.10204E+01 10635   0.114E+01    0.162E+01
DAV:   4    -0.209547292276E+04   -0.90215E-02   -0.72807E-01 11235   0.261E+00    0.140E+01
DAV:   5    -0.209541142038E+04    0.61502E-01   -0.30677E-01 10845   0.175E+00    0.716E+00
DAV:   6    -0.209545576115E+04   -0.44341E-01   -0.27279E-01 10035   0.127E+00    0.166E+00
DAV:   7    -0.209545599203E+04   -0.23089E-03   -0.44024E-02 11280   0.729E-01    0.101E+00
DAV:   8    -0.209545775237E+04   -0.17603E-02   -0.93886E-03 11115   0.268E-01    0.405E-01
DAV:   9    -0.209545715659E+04    0.59578E-03   -0.34656E-03 10470   0.198E-01    0.173E-01
DAV:  10    -0.209545754056E+04   -0.38397E-03   -0.12191E-03 10770   0.930E-02    0.851E-02
DAV:  11    -0.209545765774E+04   -0.11717E-03   -0.14066E-04  8880   0.474E-02    0.711E-02
DAV:  12    -0.209545784742E+04   -0.18968E-03   -0.73549E-05  6180   0.324E-02    0.388E-02
DAV:  13    -0.209545802862E+04   -0.18121E-03   -0.69022E-05  6240   0.259E-02    0.120E-02
DAV:  14    -0.209545809680E+04   -0.68181E-04   -0.13083E-05  4935   0.190E-02    0.853E-03
DAV:  15    -0.209545818081E+04   -0.84005E-04   -0.10311E-05  4650   0.134E-02    0.696E-03
DAV:  16    -0.209545826787E+04   -0.87066E-04   -0.10617E-05  4710   0.152E-02    0.459E-03
DAV:  17    -0.209545839754E+04   -0.12966E-03   -0.35562E-05  5265   0.135E-02    0.308E-03
DAV:  18    -0.209545845357E+04   -0.56034E-04   -0.10997E-05  5025   0.146E-02    0.247E-03
DAV:  19    -0.209545848895E+04   -0.35378E-04   -0.81478E-06  4725   0.105E-02    0.208E-03
DAV:  20    -0.209545852163E+04   -0.32678E-04   -0.91825E-06  4635   0.119E-02    0.145E-03
DAV:  21    -0.209545854709E+04   -0.25461E-04   -0.11261E-05  4935   0.106E-02    0.113E-03
DAV:  22    -0.209545854865E+04   -0.15628E-05   -0.62575E-06  4350   0.107E-02
   1 F= -.20954585E+04 E0= -.20954585E+04  d E =-.354662E-18

  FREE ENERGIE OF THE ION-ELECTRON SYSTEM (eV)
  ---------------------------------------------------
  free  energy   TOTEN  =     -2095.45854865 eV

  energy  without entropy=    -2095.45854865  energy(sigma->0) =    -2095.45854865

 POSITION                                       TOTAL-FORCE (eV/Angst)
 -----------------------------------------------------------------------------------
      1.63510      2.73964      7.21141        -0.002882     -0.023434     -0.001572
      4.70014      2.73964      7.21141         0.002882     -0.023434     -0.001572
      3.16762      8.44819      7.79650        -0.000000     -0.117195     -0.067015
      1.59995      0.10344      8.46741        -0.043536     -0.055460      0.036421
      4.73528      0.10344      8.46741         0.043536     -0.055460      0.036421
      0.00000      4.91185      8.66484         0.000000      0.003825     -0.005132
      3.16762      2.51761      9.27143         0.000000      0.036735      0.011625
      4.72107      7.04441      9.26602         0.031326      0.037626      0.042581
      1.61417      7.04441      9.26602        -0.031326      0.037626      0.042581
      0.00000      9.62446      9.96596        -0.000000     -0.098445     -0.185778
      4.79365      4.56640     10.75236        -0.034499      0.004852      0.035395
      1.54159      4.56640     10.75236         0.034499      0.004852      0.035395
      1.52982      0.66109     11.30371         0.005007     -0.026779      0.008279
      4.80542      0.66109     11.30371        -0.005007     -0.026779      0.008279
      3.16762      6.42762     12.02615         0.000000      0.001808     -0.014275
      1.64672      8.99758     12.65523        -0.051160     -0.073619      0.043352
      4.68851      8.99758     12.65523         0.051160     -0.073619      0.043352
      0.00000      2.79570     12.86657        -0.000000      0.083740      0.061597
      3.16762      0.38473     13.28892         0.000000      0.059476     -0.022721
      4.81434      5.08519     13.50026        -0.241476     -0.133058      0.022692
      1.52089      5.08519     13.50026         0.241476     -0.133058      0.022692
      0.00000      7.65880     14.13434        -0.000000     -0.075012      0.054329
      4.68837      2.53074     14.84407         0.076536      0.088706      0.000125
      1.64686      2.53074     14.84407        -0.076536      0.088706      0.000125
      1.52075      9.62160     15.47335         0.076536     -0.088706     -0.000125
      4.81448      9.62160     15.47335        -0.076536     -0.088706     -0.000125
      3.16762      4.49353     16.18308        -0.000000      0.075012     -0.054329
      1.64672      7.06714     16.81716        -0.241476      0.133058     -0.022692
      4.68851      7.06714     16.81716         0.241476      0.133058     -0.022692
      0.00000      0.86526     17.02850         0.000000     -0.059476      0.022721
      3.16762      9.35663     17.45085         0.000000     -0.083740     -0.061597
      4.81434      3.15476     17.66219        -0.051160      0.073619     -0.043352
      1.52089      3.15476     17.66219         0.051160      0.073619     -0.043352
      0.00000      5.72471     18.29127        -0.000000     -0.001808      0.014275
      4.69744      0.58890     19.01371         0.005007      0.026779     -0.008279
      1.63780      0.58890     19.01371        -0.005007      0.026779     -0.008279
      1.62603      7.58594     19.56506        -0.034499     -0.004852     -0.035395
      4.70920      7.58594     19.56506         0.034499     -0.004852     -0.035395
      3.16762      2.52788     20.35146         0.000000      0.098445      0.185778
      1.55345      5.10792     21.05140         0.031326     -0.037626     -0.042581
      4.78179      5.10792     21.05140        -0.031326     -0.037626     -0.042581
      0.00000      9.63472     21.04599        -0.000000     -0.036735     -0.011625
      3.16762      7.24048     21.65258        -0.000000     -0.003825      0.005132
      4.76757      1.14655     21.85000        -0.043536      0.055460     -0.036421
      1.56766      1.14655     21.85000         0.043536      0.055460     -0.036421
      0.00000      3.70415     22.52092        -0.000000      0.117195      0.067015
      4.80271      9.41270     23.10601        -0.002882      0.023434      0.001572
      1.53252      9.41270     23.10601         0.002882      0.023434      0.001572
      1.62853      3.73620      8.89836        -0.000467     -0.037243     -0.000710
      4.70670      3.73620      8.89836         0.000467     -0.037243     -0.000710
      4.74592      9.05326      8.87417        -0.269976     -0.011122      0.089527
      1.58932      9.05326      8.87417         0.269976     -0.011122      0.089527
      1.58381      1.59022     13.07774         0.139530     -0.017663     -0.155531
      4.75143      1.59022     13.07774        -0.139530     -0.017663     -0.155531
      4.75143      7.04139     13.07774         0.083963      0.163327     -0.106854
      1.58381      7.04139     13.07774        -0.083963      0.163327     -0.106854
      1.58381     10.56212     17.23968        -0.139530      0.017663      0.155531
      4.75143     10.56212     17.23968         0.139530      0.017663      0.155531
      4.75143      5.11095     17.23968        -0.083963     -0.163327      0.106854
      1.58381      5.11095     17.23968         0.083963     -0.163327      0.106854
      1.53908      8.41614     21.41906         0.000467      0.037243      0.000710
      4.79615      8.41614     21.41906        -0.000467      0.037243      0.000710
      4.75693      3.09908     21.44325         0.269976      0.011122     -0.089527
      1.57830      3.09908     21.44325        -0.269976      0.011122     -0.089527
      3.16762      1.35412      7.33928         0.000000      0.045870      0.009588
      3.16762      6.19321      8.15040        -0.000000      0.049007      0.005162
      0.00000      0.87682      9.76181        -0.000000      0.133067     -0.033122
      0.00000      6.08294     10.51106        -0.000000     -0.020116     -0.036817
      3.16762     10.02089     11.47358         0.000000      0.019113      0.057328
      3.16762      4.24269     12.18398         0.000000      0.351092      0.179622
      0.00000      9.84008     13.97151        -0.000000      0.014908     -0.248125
      0.00000      4.08023     14.63652         0.000000     -0.324199     -0.016441
      3.16762      8.07211     15.68090        -0.000000      0.324199      0.016441
      3.16762      2.31225     16.34591        -0.000000     -0.014908      0.248125
      0.00000      7.90964     18.13344        -0.000000     -0.351092     -0.179622
      0.00000      2.13144     18.84384        -0.000000     -0.019113     -0.057328
      3.16762      6.06940     19.80636         0.000000      0.020116      0.036817
      3.16762      0.37318     20.55561         0.000000     -0.133067      0.033122
      0.00000      5.95913     22.16702         0.000000     -0.049007     -0.005162
      0.00000     10.79822     22.97814        -0.000000     -0.045870     -0.009588
 -----------------------------------------------------------------------------------
    total drift:                                0.000000      0.000486     -0.002481
```

The whole job in r²SCAN+rVV10, with the crystal's run, took 60 minutes on a machine with 60 CPU cores. For each point the relaxation's driver returned the following. Its force is the largest on a free atom, after the crystal's are taken off.

| Point | Energy (eV) | Work added back (eV) | Largest force (eV/Å) | Surface energy (J/m²) | Expected further fall (J/m²) | Electronic cycles |
| --- | --- | --- | --- | --- | --- | --- |
| 1 | −2095.2448 | 0.0015 | 0.566 | 0.9155 | 0.0264 | 16 |
| 2 | −2095.4585 | 0.0021 | 0.286 | 0.8908 | 0.0039 | 22 |

At the lowest point, γ = (E_slab + W − N e_crystal)/2A = (−2095.4585 + (0.0021) − 80 × (−26.28921))/(2 × 69.07) = 0.05560 eV/Å², or 0.891 J/m². PET-MAD gave 0.828. The largest force on a held atom is 0.39 eV/Å. The relaxation ends here, since a further step is expected to gain under 0.004 J/m².

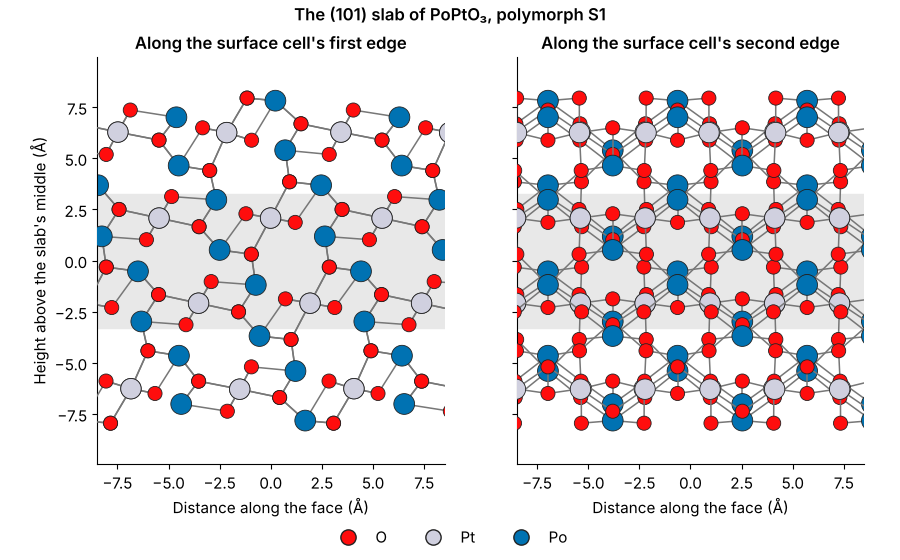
The (101) slab at its lowest point in DFT, seen edge on from two directions, with vacuum above and below. The grey band spans the atoms that were held where the crystal has them.

To test the thickness, the same cut is relaxed in PET-MAD with more repeats and a deeper skin of free atoms, in the cut's own symmetry. It returned:

| Atoms | Thickness (Å) | Energy (eV) | Crystal's energy per atom (eV) | γ (J/m²) |
| --- | --- | --- | --- | --- |
| 80 | 16.02 | −495.8183 | −6.286971 | 0.8281 |
| 100 | 20.18 | −621.6392 | −6.286971 | 0.8186 |

Once relaxed it has O and Po outermost. The atom that moved most is Po 65, by 0.32 Å. The atoms are numbered in the order of VASP's output. In the table x and y lie in the face and z is the height above the slab's middle, all in Å. The move is from the atom's place in the crystal, and a positive outward move is away from the middle. Neighbours are counted out to the bonds' cutoffs.

| Atom | x | y | z | Move | Outward | Neighbours in the crystal, as cut and relaxed |
| --- | --- | --- | --- | --- | --- | --- |
| O 1 | 1.635 | 2.740 | −7.948 | 0.206 | −0.061 | 3, 2, 2 |
| O 2 | 4.700 | 2.740 | −7.948 | 0.206 | −0.061 | 3, 2, 2 |
| O 3 | 3.168 | 8.448 | −7.363 | 0.113 | +0.064 | 3, 3, 3 |
| O 4 | 1.600 | 0.103 | −6.692 | 0.095 | +0.027 | 3, 3, 3 |
| O 5 | 4.735 | 0.103 | −6.692 | 0.095 | +0.027 | 3, 3, 3 |
| O 6 | 0.000 | 4.912 | −6.494 | 0.190 | +0.040 | 3, 3, 3 |
| O 7 | 3.168 | 2.518 | −5.888 | 0.248 | −0.144 | 3, 3, 3 |
| O 8 | 4.721 | 7.044 | −5.893 | 0.122 | +0.073 | 3, 3, 3 |
| O 9 | 1.614 | 7.044 | −5.893 | 0.122 | +0.073 | 3, 3, 3 |
| O 10 | 0.000 | 9.624 | −5.193 | 0.036 | +0.007 | 3, 3, 3 |
| O 11 | 4.794 | 4.566 | −4.407 | 0.164 | −0.070 | 3, 3, 3 |
| O 12 | 1.542 | 4.566 | −4.407 | 0.164 | −0.070 | 3, 3, 3 |
| O 13 | 1.530 | 0.661 | −3.856 | 0.017 | +0.008 | 3, 3, 3 |
| O 14 | 4.805 | 0.661 | −3.856 | 0.017 | +0.008 | 3, 3, 3 |
| O 15 | 3.168 | 6.428 | −3.133 | 0.005 | −0.004 | 3, 3, 3 |
| O 16 | 1.647 | 8.998 | −2.504 | held |  | 3, 3, 3 |
| O 17 | 4.689 | 8.998 | −2.504 | held |  | 3, 3, 3 |
| O 18 | 0.000 | 2.796 | −2.293 | held |  | 3, 3, 3 |
| O 19 | 3.168 | 0.385 | −1.870 | held |  | 3, 3, 3 |
| O 20 | 4.814 | 5.085 | −1.659 | held |  | 3, 3, 3 |
| O 21 | 1.521 | 5.085 | −1.659 | held |  | 3, 3, 3 |
| O 22 | 0.000 | 7.659 | −1.025 | held |  | 3, 3, 3 |
| O 23 | 4.688 | 2.531 | −0.315 | held |  | 3, 3, 3 |
| O 24 | 1.647 | 2.531 | −0.315 | held |  | 3, 3, 3 |
| O 25 | 1.521 | 9.622 | 0.314 | held |  | 3, 3, 3 |
| O 26 | 4.814 | 9.622 | 0.314 | held |  | 3, 3, 3 |
| O 27 | 3.168 | 4.494 | 1.024 | held |  | 3, 3, 3 |
| O 28 | 1.647 | 7.067 | 1.658 | held |  | 3, 3, 3 |
| O 29 | 4.689 | 7.067 | 1.658 | held |  | 3, 3, 3 |
| O 30 | 0.000 | 0.865 | 1.869 | held |  | 3, 3, 3 |
| O 31 | 3.168 | 9.357 | 2.292 | held |  | 3, 3, 3 |
| O 32 | 4.814 | 3.155 | 2.503 | held |  | 3, 3, 3 |
| O 33 | 1.521 | 3.155 | 2.503 | held |  | 3, 3, 3 |
| O 34 | 0.000 | 5.725 | 3.132 | 0.007 | −0.006 | 3, 3, 3 |
| O 35 | 4.697 | 0.589 | 3.854 | 0.016 | +0.007 | 3, 3, 3 |
| O 36 | 1.638 | 0.589 | 3.854 | 0.016 | +0.007 | 3, 3, 3 |
| O 37 | 1.626 | 7.586 | 4.406 | 0.165 | −0.071 | 3, 3, 3 |
| O 38 | 4.709 | 7.586 | 4.406 | 0.165 | −0.071 | 3, 3, 3 |
| O 39 | 3.168 | 2.528 | 5.192 | 0.036 | +0.006 | 3, 3, 3 |
| O 40 | 1.553 | 5.108 | 5.892 | 0.121 | +0.071 | 3, 3, 3 |
| O 41 | 4.782 | 5.108 | 5.892 | 0.121 | +0.071 | 3, 3, 3 |
| O 42 | 0.000 | 9.635 | 5.887 | 0.249 | −0.145 | 3, 3, 3 |
| O 43 | 3.168 | 7.240 | 6.493 | 0.190 | +0.039 | 3, 3, 3 |
| O 44 | 4.768 | 1.147 | 6.691 | 0.094 | +0.025 | 3, 3, 3 |
| O 45 | 1.568 | 1.147 | 6.691 | 0.094 | +0.025 | 3, 3, 3 |
| O 46 | 0.000 | 3.704 | 7.362 | 0.112 | +0.062 | 3, 3, 3 |
| O 47 | 4.803 | 9.413 | 7.947 | 0.206 | −0.062 | 3, 2, 2 |
| O 48 | 1.533 | 9.413 | 7.947 | 0.206 | −0.062 | 3, 2, 2 |
| Pt 49 | 1.629 | 3.736 | −6.261 | 0.221 | +0.018 | 4, 4, 4 |
| Pt 50 | 4.707 | 3.736 | −6.261 | 0.221 | +0.018 | 4, 4, 4 |
| Pt 51 | 4.746 | 9.053 | −6.285 | 0.092 | +0.043 | 4, 4, 4 |
| Pt 52 | 1.589 | 9.053 | −6.285 | 0.092 | +0.043 | 4, 4, 4 |
| Pt 53 | 1.584 | 1.590 | −2.081 | held |  | 4, 4, 4 |
| Pt 54 | 4.751 | 1.590 | −2.081 | held |  | 4, 4, 4 |
| Pt 55 | 4.751 | 7.041 | −2.081 | held |  | 4, 4, 4 |
| Pt 56 | 1.584 | 7.041 | −2.081 | held |  | 4, 4, 4 |
| Pt 57 | 1.584 | 10.562 | 2.080 | held |  | 4, 4, 4 |
| Pt 58 | 4.751 | 10.562 | 2.080 | held |  | 4, 4, 4 |
| Pt 59 | 4.751 | 5.111 | 2.080 | held |  | 4, 4, 4 |
| Pt 60 | 1.584 | 5.111 | 2.080 | held |  | 4, 4, 4 |
| Pt 61 | 1.539 | 8.416 | 6.260 | 0.221 | +0.017 | 4, 4, 4 |
| Pt 62 | 4.796 | 8.416 | 6.260 | 0.221 | +0.017 | 4, 4, 4 |
| Pt 63 | 4.757 | 3.099 | 6.284 | 0.091 | +0.041 | 4, 4, 4 |
| Pt 64 | 1.578 | 3.099 | 6.284 | 0.091 | +0.041 | 4, 4, 4 |
| Po 65 | 3.168 | 1.354 | −7.820 | 0.325 | +0.019 | 5, 5, 5 |
| Po 66 | 3.168 | 6.193 | −7.009 | 0.130 | −0.128 | 5, 3, 3 |
| Po 67 | 0.000 | 0.877 | −5.397 | 0.048 | +0.048 | 5, 5, 5 |
| Po 68 | 0.000 | 6.083 | −4.648 | 0.081 | −0.036 | 5, 5, 5 |
| Po 69 | 3.168 | 10.021 | −3.686 | 0.050 | +0.046 | 5, 5, 5 |
| Po 70 | 3.168 | 4.243 | −2.975 | held |  | 5, 5, 5 |
| Po 71 | 0.000 | 9.840 | −1.188 | held |  | 5, 5, 5 |
| Po 72 | 0.000 | 4.080 | −0.523 | held |  | 5, 5, 5 |
| Po 73 | 3.168 | 8.072 | 0.522 | held |  | 5, 5, 5 |
| Po 74 | 3.168 | 2.312 | 1.187 | held |  | 5, 5, 5 |
| Po 75 | 0.000 | 7.910 | 2.974 | held |  | 5, 5, 5 |
| Po 76 | 0.000 | 2.131 | 3.685 | 0.048 | +0.045 | 5, 5, 5 |
| Po 77 | 3.168 | 6.069 | 4.647 | 0.081 | −0.037 | 5, 5, 5 |
| Po 78 | 3.168 | 0.373 | 5.396 | 0.049 | +0.048 | 5, 5, 5 |
| Po 79 | 0.000 | 5.959 | 7.008 | 0.130 | −0.128 | 5, 3, 3 |
| Po 80 | 0.000 | −0.104 | 7.819 | 0.323 | +0.017 | 5, 5, 5 |

These are the cut slab's bonds that have an atom within 2 Å of the outermost ones, with the same pairs of atoms after relaxing.

| Bond | Count | Mean and range as cut (Å) | Relaxed (Å) |
| --- | --- | --- | --- |
| Pt–O | 32 | 2.002 (2.00) | 2.009 (1.96 to 2.05) |
| Po–O | 22 | 2.225 (2.15 to 2.27) | 2.186 (2.07 to 2.30) |

The surface stress f is the face's pull on the crystal along it. VASP printed these stresses for the slab's lowest point and then for the crystal, where a negative one is tension. x and y are those of the coordinates above, in which the surface cell's edges are (6.335, 0.000) and (0.000, 10.902) Å.

```
  Direction    XX          YY          ZZ          XY          YZ          ZX
  in kB     -10.79795   -16.25958    -3.30910     0.00000     0.26018     0.00000

  Direction    XX          YY          ZZ          XY          YZ          ZX
  in kB      -4.48619    -4.08780    -4.07657     0.00000     0.14793     0.00000
```

With the slab's cell of 2094.1 Å³, and the 1149.8 Å³ that its atoms fill in the crystal, f = −0.01 (σ_slab V_slab − σ_crystal V_crystal)/2A in N/m. So f_xx = −0.01 × (−10.798 × 2094.1 − (−4.486) × 1149.8)/(2 × 69.07) = 1.26 N/m, and likewise f_yy = 2.12 and f_xy = 0.00. Its principal values are 1.26 and 2.12 N/m. A positive value means that the face would shrink, and each is the mean of the slab's two sides.

At point 1, one step from the lowest, the slab's stress was:

```
  Direction    XX          YY          ZZ          XY          YZ          ZX
  in kB     -13.59575   -19.60283    -6.51865     0.00000     1.50782     0.00000
```

That step changes a principal value by at most 0.51 N/m.

The error bar of this face's principal stresses, in N/m, is 0.507 for the last step and 0.002 for the mesh, as tested on (110), which combine as √(0.507² + 0.002²) = 0.507. It leaves out the thickness and the held atoms.

By Tersoff and Hamann's rule, an STM's current follows the density of the states between the Fermi level and the bias, at the tip. The tip is set to follow the density that those states have on average 2.5 Å above the outermost atom, or 8 times their largest near 5 Å if that is more. From VASP's partial densities the program returned:

| States | Window on the slab's zero (eV) | Levels in it | Density followed (e/Å³) | Lowest and highest tip (Å) | Corrugation (Å) |
| --- | --- | --- | --- | --- | --- |
| filled | −0.15 to 0.36 | 70 | 1.19e−05 | 1.14 and 3.00 | 1.86 |
| empty | 0.75 to 1.26 | 12 | 6.62e−05 | −0.89 and 3.25 | at least 4.14 |

The tip is kept between −2.0 and 5 Å. An image that rests on few levels depends on the k-mesh. A crystal with a gap would have to be doped, or be a thin film on a conductor, to be imaged.

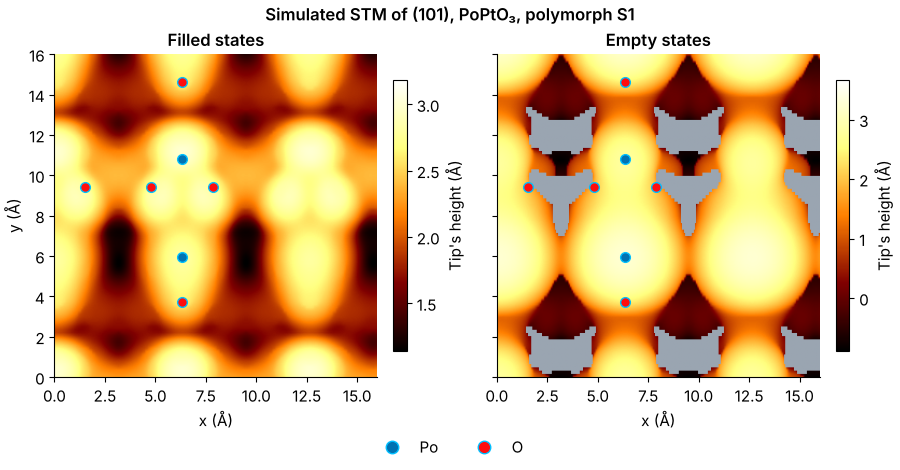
The (101) slab's upper side in a simulated constant-current STM, from its filled and empty states within 0.5 eV of the gap. Heights are from the outermost atom, and the atoms within 1.2 Å of that are marked in the left half. In the grey areas the tip came within 1.5 Å of an atom, or within 0.15 Å of its lowest allowed height, before it reached that current, and gaps of under about 1 Å between such areas are grey too.

#### The (111) face

The slab has 80 atoms in 4 repeats of the crystal, and as cut is 14.1 Å thick between its outermost atoms, with 14.3 Å of vacuum. Its surface cell is 7.822 by 10.902 Å at 75.7°, with an area of 82.64 Å², and its k-mesh is 3×2×1. The cut breaks 4 Po–O bonds and 3 Pt–O bonds in each surface cell. For speed the projectors are applied in real space, here and in the crystal's run. Its two sides differ, so a dipole correction is applied, and the energy is the mean of the two. The 33 atoms nearest the middle are held.

The crystal itself is calculated first, in a cell with the same surface vectors and a 3×2×7 mesh, so that errors of the mesh cancel. VASP printed:

```
  FREE ENERGIE OF THE ION-ELECTRON SYSTEM (eV)
  ---------------------------------------------------
  free  energy   TOTEN  =      -525.78452858 eV

  energy  without entropy=     -525.78452858  energy(sigma->0) =     -525.78452858

 POSITION                                       TOTAL-FORCE (eV/Angst)
 -----------------------------------------------------------------------------------
      4.19548      3.80863      3.17188         0.003030      0.000655     -0.004223
      7.41182      9.99984      0.75329        -0.001738      0.006092      0.004852
      0.81019      2.18284      1.78564        -0.001503     -0.005900      0.000001
      2.97501      7.86348      0.72636         0.003155     -0.006762     -0.007195
      4.43501      5.46607      0.44194         0.001599      0.000652     -0.001340
      7.17229      0.19190      0.42114        -0.004031     -0.005601      0.002475
      5.72494      1.20442      2.70702         0.001808     -0.003916     -0.002773
      3.19138      6.42676      2.86668         0.002047      0.001950     -0.003380
      3.26166      1.83175      1.03712         0.000594     -0.003607     -0.003596
      8.34585      7.10611      1.05831         0.003019      0.001702     -0.002721
      7.10256      4.78671      2.25033         0.000910      0.000827     -0.001806
      1.81400     -0.43554      2.09133        -0.002816     -0.005910      0.003299
      3.84796      8.27811      2.47913        -0.000911     -0.000158     -0.000496
      7.75935      3.64886      0.73925        -0.000510      0.003226      0.004101
      9.10429      8.93151      0.73981         0.000673     -0.000561      0.000577
      2.50298      2.99546      2.47854        -0.002410      0.003710      0.002812
      5.34669      1.52639      0.61636        -0.006646      0.000229      0.009890
      2.35059      5.77165      0.86160        -0.004111      0.000611      0.006294
      6.26135      6.59945      1.17294        -0.003686      0.004272      0.007042
      1.43464      0.69764      0.30658         0.011526      0.008489     -0.013812
 -----------------------------------------------------------------------------------
    total drift:                                0.000276      0.002709      0.002036
```

Its 20 atoms have −525.7845 eV, or −26.28923 eV each, and its largest force is 0.020 eV/Å. Those leftover forces are taken off the slab's, and the work that they do is added back to its energy, so that only the face moves the atoms.

The slab's point 1:

```
       N       E                     dE             d eps       ncg     rms          rms(c)
DAV:   1    -0.209135711627E+04   -0.20914E+04   -0.20542E+01  6240   0.197E+01    0.324E+01
DAV:   2    -0.209116837007E+04    0.18875E+00   -0.43129E+01  6975   0.140E+01    0.190E+01
DAV:   3    -0.209080845365E+04    0.35992E+00   -0.90853E-01  6930   0.459E+00    0.109E+01
DAV:   4    -0.209068349184E+04    0.12496E+00   -0.71267E-01  7455   0.446E+00    0.493E+00
DAV:   5    -0.209071377026E+04   -0.30278E-01   -0.45925E-01  6855   0.179E+00    0.272E+00
DAV:   6    -0.209068876312E+04    0.25007E-01   -0.80408E-02  7455   0.115E+00    0.145E+00
DAV:   7    -0.209068971827E+04   -0.95515E-03   -0.21096E-02  7110   0.416E-01    0.118E+00
DAV:   8    -0.209069091684E+04   -0.11986E-02   -0.88995E-03  6855   0.296E-01    0.506E-01
DAV:   9    -0.209069089292E+04    0.23921E-04   -0.10109E-03  7395   0.167E-01    0.189E-01
DAV:  10    -0.209069093249E+04   -0.39570E-04   -0.75163E-04  6975   0.995E-02    0.109E-01
DAV:  11    -0.209069099775E+04   -0.65259E-04   -0.23210E-04  5625   0.462E-02    0.755E-02
DAV:  12    -0.209069104372E+04   -0.45973E-04   -0.24796E-05  3390   0.253E-02    0.438E-02
DAV:  13    -0.209069115167E+04   -0.10795E-03   -0.86162E-05  4395   0.243E-02    0.270E-02
DAV:  14    -0.209069116899E+04   -0.17324E-04   -0.14233E-05  2820   0.224E-02
   1 F= -.20906912E+04 E0= -.20906912E+04  d E =-.106752E-18

  FREE ENERGIE OF THE ION-ELECTRON SYSTEM (eV)
  ---------------------------------------------------
  free  energy   TOTEN  =     -2090.69116899 eV

  energy  without entropy=    -2090.69116899  energy(sigma->0) =    -2090.69116899

 dipolmoment           0.000000      0.000000      0.142059 electrons x Angstroem

 POSITION                                       TOTAL-FORCE (eV/Angst)
 -----------------------------------------------------------------------------------
      5.90541      1.18099      7.21551        -0.011736     -0.029782      0.314297
      4.38179      3.75378      7.55317        -0.274289      0.640344      0.096843
      7.25086      9.49038      8.31068         0.119957      0.112021      0.132136
      1.80017      4.20696      8.48448        -0.079188     -0.082284     -0.224580
      8.17749      6.62468      8.60273        -0.045346      0.021728      0.265554
      4.82484      8.78411      8.43185        -0.203809      0.580153      0.318710
      0.63703      0.63190      8.88116        -0.158517     -0.002606      0.170414
      5.78309      5.83513      8.95973         0.056602      0.085659     -0.008554
      5.99602      0.85041      9.75769         0.049053      0.023455      0.287175
      9.75224      8.83103     10.02509        -0.036578      0.001100      0.109386
      4.34939      3.53064     10.12161        -0.010661      0.005231      0.222873
      5.79280     10.53401     10.60232        -0.016640     -0.054110      0.112268
      8.20669      5.18245     10.78612        -0.062992     -0.112314      0.133391
      1.54041      2.53562     11.09076        -0.007128      0.108404      0.117066
      4.48112      8.14350     11.82104        -0.040269      0.118288      0.005235
      6.87517      2.85257     11.84184         0.119082     -0.035910      0.018173
      5.41518      5.24998     12.12626        -0.018618     -0.031186      0.026824
      2.03000      7.38634     12.15319         0.095946      0.017206      0.329646
      8.39248      9.78335     12.43701         0.029135      0.040392      0.058267
      2.96403      4.49260     12.45820        -0.072233      0.032566      0.090831
      5.94101     10.13444     13.18554        -0.127747      0.068805     -0.047410
      6.94482      7.51606     13.49123        -0.056131     -0.132483      0.012130
      1.72074      2.17321     13.65022        -0.080399     -0.048952      0.066652
      3.03377      9.15602     14.10692         0.150431     -0.278139      0.150388
      5.63155      3.81326     14.26657        -0.183909     -0.000133     -0.525191
      6.63564      1.19513     14.57177         0.081559     -0.146504     -0.194186
      1.79021      6.83675     15.29950         0.104154     -0.075656      0.145809
      4.18426      1.54582     15.32029        -0.218064     -0.021392      0.027254
      2.72427      3.94323     15.60471         0.031679     -0.091265      0.520488
      7.16108      6.07959     15.63164        -0.036961     -0.113994     -0.124985
      5.70157      8.47660     15.91547        -0.279403      0.008239     -0.464463
      8.09510      3.18585     15.93666         0.240043      0.072009     -0.077171
      3.25010      8.82769     16.66400        -0.129730     -0.520470      0.039967
      4.37395      6.15906     16.88701         0.090774      0.033693     -0.007883
      6.83924      0.88624     17.13078        -0.055669      0.166349      0.280707
      7.92426      7.69935     17.55692        -0.192997      0.075577      0.045187
      2.94159      2.48292     17.78942         0.013384      0.029519     -0.034576
      6.63992     10.39888     18.02896        -0.009875      0.049065     -0.191975
      7.25952      5.58742     18.91326        -0.008648      0.027557      0.058470
      4.27716     10.38603     19.10688         0.126142      0.402774      0.002022
      7.98412      2.72437     19.03956         0.238604      0.295768      0.031220
      4.71484      4.90227     19.00214         0.047460     -0.130989     -0.045701
      3.57228      7.15968     19.50096         0.330565     -0.030257      0.190936
      5.36151      2.17277     19.29700         0.031076     -0.027407     -0.195441
      9.00781      7.87742     20.00995         0.021804     -0.076010     -0.037369
      1.85645      4.96715     20.51575        -0.017334     -0.259165     -0.283280
      7.64974     10.49905     20.39993         0.114960      0.185517      0.051757
      7.74467      1.62664     21.33348         0.060658      0.063842     -0.346020
      5.14192      2.29778      8.65814        -0.041012     -0.159635     -0.315012
      6.47433      7.68660      8.69914         0.110242     -0.389146     -0.645661
      7.67194      1.76149     10.35486         0.040651     -0.210116     -0.018342
      9.01417      7.01725     10.39302         0.023454      0.080838     -0.181687
      2.37752      1.03535     12.13915        -0.065608      0.591838     -0.148831
      3.72247      6.31801     12.13971        -0.101176      0.027655     -0.098816
      4.94314      0.38196     13.87843         0.045651      0.096170     -0.081653
      6.28813      5.66460     13.87902        -0.019323     -0.035764     -0.102797
     10.19926     10.29370     15.61761        -0.248180      0.741645      0.774409
      8.85354      5.01126     15.61817         0.022931     -0.074455     -0.036566
      4.94685      9.56371     17.41460         0.097393     -0.035389      0.001848
      3.64802      4.35351     17.36519         0.055270     -0.179481      0.120865
      7.73895      9.05190     19.01007         0.207353      0.201013      0.075232
      6.36039      3.83895     18.97100        -0.130532     -0.091733      0.399668
      2.82619      9.00238     19.69446        -0.248824     -0.043020     -0.317494
      0.93783      3.22630     20.73781        -0.337809     -0.279788     -0.229140
      9.31335     10.08133      8.19252        -0.040184     -0.133935     -0.350071
      2.74875      0.16251      8.58547         0.054243     -0.210773     -0.120356
      7.64023      4.51343      8.85289         0.245374      0.120017      0.304908
      3.69195      5.12177      8.88139         0.277888     -0.714890     -0.150834
      6.56546      8.64924     11.70647         0.288368     -0.555872     -0.266928
      2.65552      9.47799     12.01625        -0.089362      0.003517     -0.297185
      4.79076      3.15814     12.26149         0.051341      0.395545     -0.123066
      8.70151      3.98594     12.57283         0.157436     -0.005275      0.084487
      3.87455      7.34249     15.18493        -0.378032      0.582392     -1.394896
      7.78660      8.17124     15.49471         0.341782     -0.000709      0.144306
      2.09985      1.85139     15.73995        -0.155184      0.129599     -0.045876
      6.01060      2.67919     16.05129         0.477987     -0.776058      0.687300
      1.59016      6.06957     18.86000        -0.124295     -0.000375      0.391392
      5.47867      6.92107     18.59345        -0.162482     -0.126598     -0.186364
      6.93918      0.77924     19.63820         0.131386      0.021621      0.300351
      3.37890      1.26814     19.52326        -0.204945      0.066908      0.203520
 -----------------------------------------------------------------------------------
    total drift:                               -0.006247      0.004184     -0.018835
```

The slab's point 2:

```
       N       E                     dE             d eps       ncg     rms          rms(c)
DAV:   1    -0.204616266261E+04   -0.20462E+04   -0.44565E+03  5205   0.203E+02    0.822E+01
DAV:   2    -0.209022183101E+04   -0.44059E+02   -0.41483E+02  7320   0.686E+01    0.167E+01
DAV:   3    -0.209113126407E+04   -0.90943E+00   -0.10203E+01  7245   0.109E+01    0.158E+01
DAV:   4    -0.209106398428E+04    0.67280E-01   -0.70874E-01  7695   0.292E+00    0.136E+01
DAV:   5    -0.209099041826E+04    0.73566E-01   -0.54165E-01  7590   0.266E+00    0.574E+00
DAV:   6    -0.209101963036E+04   -0.29212E-01   -0.20307E-01  7110   0.133E+00    0.248E+00
DAV:   7    -0.209102299379E+04   -0.33634E-02   -0.47646E-02  7785   0.764E-01    0.112E+00
DAV:   8    -0.209102402095E+04   -0.10272E-02   -0.10344E-02  7230   0.303E-01    0.643E-01
DAV:   9    -0.209102440761E+04   -0.38666E-03   -0.37341E-03  7095   0.199E-01    0.328E-01
DAV:  10    -0.209102501845E+04   -0.61084E-03   -0.13720E-03  7545   0.130E-01    0.131E-01
DAV:  11    -0.209102521683E+04   -0.19838E-03   -0.25547E-04  6225   0.494E-02    0.109E-01
DAV:  12    -0.209102554336E+04   -0.32653E-03   -0.42097E-05  3420   0.231E-02    0.710E-02
DAV:  13    -0.209102600304E+04   -0.45968E-03   -0.12623E-04  4710   0.301E-02    0.233E-02
DAV:  14    -0.209102616602E+04   -0.16298E-03   -0.19386E-05  3390   0.215E-02    0.155E-02
DAV:  15    -0.209102628998E+04   -0.12396E-03   -0.12437E-05  3180   0.160E-02    0.120E-02
DAV:  16    -0.209102653843E+04   -0.24845E-03   -0.47363E-05  3720   0.180E-02    0.845E-03
DAV:  17    -0.209102675029E+04   -0.21186E-03   -0.26522E-05  3450   0.168E-02    0.632E-03
DAV:  18    -0.209102690996E+04   -0.15967E-03   -0.36394E-05  3555   0.167E-02    0.588E-03
DAV:  19    -0.209102699685E+04   -0.86884E-04   -0.19220E-05  3420   0.158E-02    0.572E-03
DAV:  20    -0.209102711041E+04   -0.11357E-03   -0.40101E-05  3450   0.148E-02    0.356E-03
DAV:  21    -0.209102714700E+04   -0.36586E-04   -0.10392E-05  3360   0.143E-02    0.224E-03
DAV:  22    -0.209102716490E+04   -0.17899E-04   -0.12025E-05  3225   0.104E-02
   1 F= -.20910272E+04 E0= -.20910272E+04  d E =-.379960E-40

  FREE ENERGIE OF THE ION-ELECTRON SYSTEM (eV)
  ---------------------------------------------------
  free  energy   TOTEN  =     -2091.02716490 eV

  energy  without entropy=    -2091.02716490  energy(sigma->0) =    -2091.02716490

 dipolmoment           0.000000      0.000000      0.088516 electrons x Angstroem
```

The slab's point 3, which is its lowest:

```
       N       E                     dE             d eps       ncg     rms          rms(c)
DAV:   1    -0.207993913310E+04   -0.20799E+04   -0.11661E+03  4995   0.885E+01    0.491E+01
DAV:   2    -0.209086544953E+04   -0.10926E+02   -0.10452E+02  7155   0.334E+01    0.817E+00
DAV:   3    -0.209108632652E+04   -0.22088E+00   -0.23335E+00  7005   0.463E+00    0.763E+00
DAV:   4    -0.209107686892E+04    0.94576E-02   -0.16129E-01  7710   0.131E+00    0.633E+00
DAV:   5    -0.209107019249E+04    0.66764E-02   -0.15447E-01  7290   0.125E+00    0.199E+00
DAV:   6    -0.209108131349E+04   -0.11121E-01   -0.55084E-02  6915   0.599E-01    0.838E-01
DAV:   7    -0.209108021591E+04    0.10976E-02   -0.93403E-03  7680   0.335E-01    0.620E-01
DAV:   8    -0.209108088252E+04   -0.66661E-03   -0.27040E-03  6810   0.125E-01    0.332E-01
DAV:   9    -0.209108090461E+04   -0.22090E-04   -0.10054E-03  6270   0.975E-02    0.175E-01
DAV:  10    -0.209108113509E+04   -0.23048E-03   -0.65489E-04  7230   0.675E-02    0.881E-02
DAV:  11    -0.209108121163E+04   -0.76541E-04   -0.59391E-05  4485   0.289E-02    0.688E-02
DAV:  12    -0.209108144008E+04   -0.22845E-03   -0.61143E-05  3960   0.223E-02    0.349E-02
DAV:  13    -0.209108157438E+04   -0.13430E-03   -0.30323E-05  3720   0.185E-02    0.142E-02
DAV:  14    -0.209108164053E+04   -0.66153E-04   -0.17141E-05  3330   0.162E-02    0.960E-03
DAV:  15    -0.209108170110E+04   -0.60568E-04   -0.16322E-05  3240   0.141E-02    0.757E-03
DAV:  16    -0.209108177423E+04   -0.73131E-04   -0.26713E-05  3495   0.140E-02    0.569E-03
DAV:  17    -0.209108184216E+04   -0.67926E-04   -0.38309E-05  3645   0.139E-02    0.431E-03
DAV:  18    -0.209108185421E+04   -0.12053E-04   -0.71330E-06  3135   0.112E-02
   1 F= -.20910819E+04 E0= -.20910819E+04  d E =-.635957E-47

  FREE ENERGIE OF THE ION-ELECTRON SYSTEM (eV)
  ---------------------------------------------------
  free  energy   TOTEN  =     -2091.08185421 eV

  energy  without entropy=    -2091.08185421  energy(sigma->0) =    -2091.08185421

 dipolmoment           0.000000      0.000000      0.115066 electrons x Angstroem

 POSITION                                       TOTAL-FORCE (eV/Angst)
 -----------------------------------------------------------------------------------
      5.90647      1.10166      7.23617        -0.004640      0.002953      0.006177
      4.31601      3.67213      7.52244        -0.002122     -0.012586      0.013004
      7.24469      9.46545      8.40226        -0.006749     -0.007993      0.024358
      1.72210      4.17482      8.30370        -0.024660     -0.000936     -0.004384
      8.12426      6.59369      8.63545        -0.007848     -0.007893      0.027464
      4.78854      8.80684      8.44351        -0.012159      0.027149      0.014141
      0.61317      0.55508      8.93938         0.001488      0.001707      0.000762
      5.71039      5.79819      8.76658        -0.024909     -0.019022     -0.011779
      5.99106      0.81555      9.78246         0.002543      0.002437      0.003239
      9.71226      8.82108     10.04539         0.007664     -0.000767      0.006416
      4.35192      3.46099     10.12336         0.007221     -0.002974      0.011304
      5.77130     10.51507     10.61490        -0.002963      0.004867      0.000526
      8.22947      5.16217     10.79999         0.001380     -0.003609     -0.020171
      1.53057      2.53485     11.09556         0.007639      0.001984      0.002123
      4.48112      8.14350     11.82104        -0.022270      0.082321      0.002364
      6.87517      2.85257     11.84184         0.050536     -0.014009     -0.001793
      5.41518      5.24998     12.12626        -0.024887     -0.051314     -0.101977
      2.03000      7.38634     12.15319         0.093505     -0.024675      0.275993
      8.39248      9.78335     12.43701        -0.020266      0.027119      0.099780
      2.96403      4.49260     12.45820        -0.056975      0.022218      0.022712
      5.94101     10.13444     13.18554        -0.100567      0.039129     -0.043770
      6.94482      7.51606     13.49123        -0.058932     -0.080561      0.000363
      1.72074      2.17321     13.65022        -0.061466     -0.050113      0.098428
      3.03377      9.15602     14.10692         0.088506     -0.239572      0.123927
      5.63155      3.81326     14.26657        -0.156655     -0.026444     -0.443829
      6.63564      1.19513     14.57177         0.032905     -0.092637     -0.143106
      1.79021      6.83675     15.29950         0.057345     -0.064879      0.160779
      4.18426      1.54582     15.32029        -0.162543      0.013982      0.043755
      2.72427      3.94323     15.60471         0.058156     -0.041009      0.561134
      7.16108      6.07959     15.63164        -0.056605     -0.120101     -0.103025
      5.70157      8.47660     15.91547        -0.321558     -0.046225     -0.496719
      8.09510      3.18585     15.93666         0.235959      0.096998     -0.103282
      3.25010      8.82769     16.66400         0.093480     -0.363577      0.045126
      4.34110      6.17325     16.89806        -0.018129     -0.025839      0.012847
      6.88923      0.91076     17.12889         0.013832      0.013104      0.045933
      7.83942      7.70384     17.57600         0.003802     -0.012029      0.041469
      2.91109      2.50978     17.78649         0.002143      0.005128     -0.026415
      6.66239     10.43544     17.99028         0.005443     -0.008850     -0.010551
      7.28218      5.67486     19.27011        -0.037465     -0.088249      0.022894
      4.30609     10.52348     19.04317         0.014644      0.042492     -0.010335
      8.02542      2.82856     18.99820         0.128414      0.078416     -0.116239
      4.71322      4.91677     19.01162        -0.018106     -0.017123     -0.021319
      3.68569      7.21535     19.63726         0.050914     -0.001649      0.001850
      5.40252      2.19152     18.99738         0.017791      0.089585     -0.046122
      9.06508      7.95124     20.01376        -0.005767     -0.022679     -0.033941
      2.02835      4.87644     20.51176        -0.005366      0.023784     -0.149794
      5.06216      0.04664     20.34946         0.034176     -0.010413     -0.031848
      7.76786      1.64170     21.22706         0.029878      0.039291      0.000591
      5.12343      2.21346      8.64526         0.000498     -0.003033     -0.011248
      6.42433      7.64306      8.60759         0.013667      0.005352     -0.036042
      7.66225      1.71641     10.37897        -0.019050     -0.005824      0.001962
      8.98627      7.01303     10.40441         0.013803     -0.003226     -0.004072
      2.37752      1.03535     12.13915        -0.041535      0.558434     -0.033652
      3.72247      6.31801     12.13971        -0.133598      0.075414     -0.068458
      4.94314      0.38196     13.87843         0.037639      0.074534     -0.096441
      6.28813      5.66460     13.87902        -0.003771     -0.042247     -0.062437
     10.19926     10.29370     15.61761        -0.103681      0.648865      0.707274
      8.85354      5.01126     15.61817         0.070416     -0.078874      0.027474
      4.96917      9.59294     17.39907        -0.001150      0.022553      0.008883
      3.65154      4.35353     17.36595        -0.001549     -0.016482     -0.009717
      7.77826      9.11835     18.98790         0.016576     -0.015749      0.038400
      6.38949      3.90331     19.02797        -0.027055      0.052750      0.047092
      2.87841      9.05585     19.62862        -0.037804      0.011624     -0.027033
      1.02186      3.18706     20.68395        -0.135017     -0.097249      0.164820
      9.31359     10.00448      8.19982         0.006321     -0.005623     -0.007408
      2.74514      0.14869      8.58904        -0.001344     -0.022019      0.001956
      7.63867      4.47856      8.88566         0.017901      0.023087     -0.002636
      3.67886      5.00245      8.84976         0.010995      0.003940     -0.005439
      6.56546      8.64924     11.70647         0.283376     -0.503934     -0.241120
      2.65552      9.47799     12.01625        -0.080831     -0.029586     -0.204595
      4.79076      3.15814     12.26149         0.083986      0.224887      0.110053
      8.70151      3.98594     12.57283         0.168950     -0.144020      0.371273
      3.87455      7.34249     15.18493        -0.398324      0.611527     -1.354684
      7.78660      8.17124     15.49471         0.294209     -0.037695      0.338606
      2.09985      1.85139     15.73995        -0.221172      0.165158     -0.131172
      6.01060      2.67919     16.05129         0.376888     -0.632913      0.586416
      1.56643      6.08915     18.98148         0.006477      0.019273      0.078065
      5.46844      6.92609     18.57868         0.006735      0.015839      0.030533
      6.97734      0.81936     19.51538         0.039786     -0.037872     -0.017460
      3.40480      1.34164     19.49930        -0.068100      0.006176      0.051744
 -----------------------------------------------------------------------------------
    total drift:                                0.003217     -0.003279      0.026998
```

The whole job in r²SCAN+rVV10, with the crystal's run, took 64 minutes on a machine with 60 CPU cores. For each point the relaxation's driver returned the following. Its force is the largest on a free atom, after the crystal's are taken off.

| Point | Energy (eV) | Work added back (eV) | Largest force (eV/Å) | Surface energy (J/m²) | Expected further fall (J/m²) | Electronic cycles |
| --- | --- | --- | --- | --- | --- | --- |
| 1 | −2090.6912 | −0.0044 | 0.785 | 1.2061 | 0.0351 | 14 |
| 2 | −2091.0272 | −0.0045 | 0.316 | 1.1736 | 0.0061 | 22 |
| 3 | −2091.0819 | −0.0043 | 0.234 | 1.1683 | 0.0022 | 18 |

At the lowest point, γ = (E_slab + W − N e_crystal)/2A = (−2091.0819 + (−0.0043) − 80 × (−26.28923))/(2 × 82.64) = 0.07292 eV/Å², or 1.168 J/m². PET-MAD gave 1.164. The largest force on a held atom is 1.54 eV/Å. The relaxation ends here, since a further step is expected to gain under 0.004 J/m².

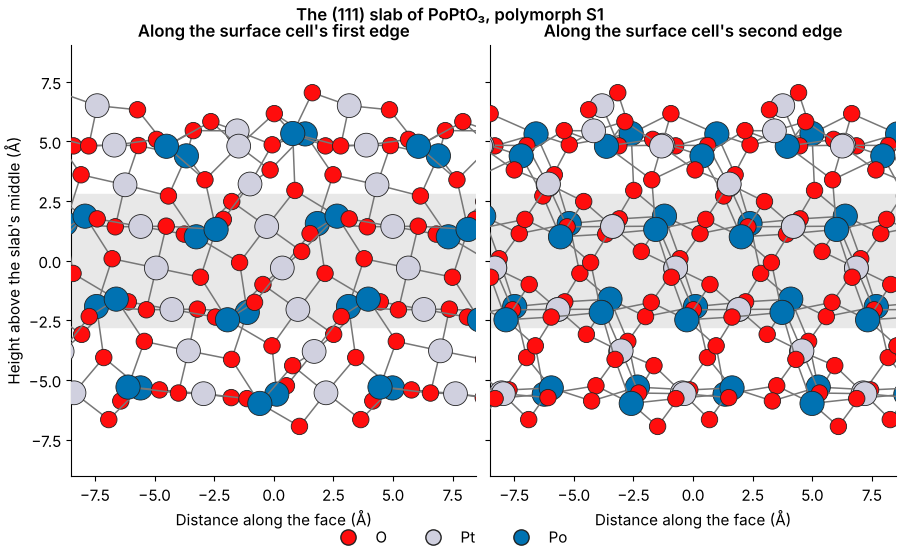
The (111) slab at its lowest point in DFT, seen edge on from two directions, with vacuum above and below. The grey band spans the atoms that were held where the crystal has them.

To test the thickness, the same cut is relaxed in PET-MAD with more repeats and a deeper skin of free atoms, in the cut's own symmetry. It returned:

| Atoms | Thickness (Å) | Energy (eV) | Crystal's energy per atom (eV) | γ (J/m²) |
| --- | --- | --- | --- | --- |
| 80 | 14.07 | −490.9509 | −6.286931 | 1.1636 |
| 100 | 17.55 | −616.8719 | −6.286931 | 1.1459 |

Once relaxed it has O and Pt outermost on top and O below. The atom that moved most is Pt 63, by 1.54 Å. The atoms are numbered in the order of VASP's output. In the table x and y lie in the face and z is the height above the slab's middle, all in Å. The move is from the atom's place in the crystal, and a positive outward move is away from the middle. Neighbours are counted out to the bonds' cutoffs.

| Atom | x | y | z | Move | Outward | Neighbours in the crystal, as cut and relaxed |
| --- | --- | --- | --- | --- | --- | --- |
| O 1 | 5.906 | 1.102 | −6.951 | 0.226 | −0.086 | 3, 2, 2 |
| O 2 | 4.316 | 3.672 | −6.664 | 0.204 | +0.092 | 3, 2, 2 |
| O 3 | 7.245 | 9.465 | −5.784 | 0.095 | −0.060 | 3, 3, 3 |
| O 4 | 1.722 | 4.175 | −5.883 | 0.065 | +0.060 | 3, 2, 2 |
| O 5 | 8.124 | 6.594 | −5.551 | 0.043 | +0.012 | 3, 3, 3 |
| O 6 | 4.789 | 8.807 | −5.743 | 0.266 | +0.231 | 3, 2, 2 |
| O 7 | 0.613 | 0.555 | −5.247 | 0.055 | +0.019 | 3, 3, 3 |
| O 8 | 5.710 | 5.798 | −5.420 | 0.220 | +0.213 | 3, 3, 3 |
| O 9 | 5.991 | 0.816 | −4.404 | 0.109 | −0.075 | 3, 3, 3 |
| O 10 | 9.712 | 8.821 | −4.141 | 0.083 | −0.033 | 3, 3, 3 |
| O 11 | 4.352 | 3.461 | −4.063 | 0.079 | +0.048 | 3, 3, 3 |
| O 12 | 5.771 | 10.515 | −3.572 | 0.071 | +0.014 | 3, 3, 3 |
| O 13 | 8.229 | 5.162 | −3.387 | 0.103 | −0.012 | 3, 3, 3 |
| O 14 | 1.531 | 2.535 | −3.091 | 0.042 | −0.002 | 3, 3, 3 |
| O 15 | 4.481 | 8.143 | −2.366 | held |  | 3, 3, 3 |
| O 16 | 6.875 | 2.853 | −2.345 | held |  | 3, 3, 3 |
| O 17 | 5.415 | 5.250 | −2.060 | held |  | 3, 3, 3 |
| O 18 | 2.030 | 7.386 | −2.034 | held |  | 3, 3, 3 |
| O 19 | 8.392 | 9.783 | −1.750 | held |  | 3, 3, 3 |
| O 20 | 2.964 | 4.493 | −1.729 | held |  | 3, 3, 3 |
| O 21 | 5.941 | 10.134 | −1.001 | held |  | 3, 3, 3 |
| O 22 | 6.945 | 7.516 | −0.696 | held |  | 3, 3, 3 |
| O 23 | 1.721 | 2.173 | −0.537 | held |  | 3, 3, 3 |
| O 24 | 3.034 | 9.156 | −0.080 | held |  | 3, 3, 3 |
| O 25 | 5.632 | 3.813 | 0.080 | held |  | 3, 3, 3 |
| O 26 | 6.636 | 1.195 | 0.385 | held |  | 3, 3, 3 |
| O 27 | 1.790 | 6.837 | 1.113 | held |  | 3, 3, 3 |
| O 28 | 4.184 | 1.546 | 1.134 | held |  | 3, 3, 3 |
| O 29 | 2.724 | 3.943 | 1.418 | held |  | 3, 3, 3 |
| O 30 | 7.161 | 6.080 | 1.445 | held |  | 3, 3, 3 |
| O 31 | 5.702 | 8.477 | 1.729 | held |  | 3, 3, 3 |
| O 32 | 8.095 | 3.186 | 1.750 | held |  | 3, 3, 3 |
| O 33 | 3.250 | 8.828 | 2.477 | held |  | 3, 3, 3 |
| O 34 | 4.341 | 6.173 | 2.711 | 0.118 | −0.072 | 3, 3, 3 |
| O 35 | 6.889 | 0.911 | 2.942 | 0.058 | 0.000 | 3, 3, 3 |
| O 36 | 7.839 | 7.704 | 3.389 | 0.357 | −0.009 | 3, 3, 4 |
| O 37 | 2.911 | 2.510 | 3.600 | 0.051 | +0.041 | 3, 3, 3 |
| O 38 | 6.662 | 10.435 | 3.804 | 0.068 | −0.060 | 3, 3, 3 |
| O 39 | 7.282 | 5.675 | 5.083 | 0.627 | +0.492 | 3, 3, 3 |
| O 40 | 1.615 | −0.042 | 4.856 | 0.392 | +0.244 | 3, 3, 4 |
| O 41 | 8.025 | 2.829 | 4.811 | 0.270 | −0.085 | 3, 3, 3 |
| O 42 | 4.713 | 4.917 | 4.825 | 0.299 | −0.098 | 3, 3, 3 |
| O 43 | 3.686 | 7.215 | 5.451 | 0.719 | +0.243 | 3, 3, 3 |
| O 44 | 5.403 | 2.192 | 4.811 | 0.522 | −0.418 | 3, 3, 3 |
| O 45 | 9.065 | 7.951 | 5.827 | 0.818 | −0.129 | 3, 3, 3 |
| O 46 | 2.028 | 4.876 | 6.325 | 0.470 | +0.064 | 3, 2, 2 |
| O 47 | 7.753 | 10.612 | 6.163 | 1.056 | −0.258 | 3, 2, 3 |
| O 48 | 7.768 | 1.642 | 7.040 | 0.536 | +0.004 | 3, 2, 2 |
| Pt 49 | 5.123 | 2.213 | −5.541 | 0.141 | +0.015 | 4, 4, 4 |
| Pt 50 | 6.424 | 7.643 | −5.579 | 0.058 | +0.054 | 4, 4, 4 |
| Pt 51 | 7.662 | 1.716 | −3.808 | 0.045 | +0.021 | 4, 4, 4 |
| Pt 52 | 8.986 | 7.013 | −3.782 | 0.042 | −0.004 | 4, 4, 4 |
| Pt 53 | 2.378 | 1.035 | −2.048 | held |  | 4, 4, 4 |
| Pt 54 | 3.722 | 6.318 | −2.047 | held |  | 4, 4, 4 |
| Pt 55 | 4.943 | 0.382 | −0.308 | held |  | 4, 4, 4 |
| Pt 56 | 6.288 | 5.665 | −0.308 | held |  | 4, 4, 4 |
| Pt 57 | 10.199 | 10.294 | 1.431 | held |  | 4, 4, 4 |
| Pt 58 | 8.854 | 5.011 | 1.431 | held |  | 4, 4, 4 |
| Pt 59 | 4.969 | 9.593 | 3.212 | 0.069 | +0.042 | 4, 4, 4 |
| Pt 60 | 3.652 | 4.354 | 3.179 | 0.055 | +0.008 | 4, 4, 4 |
| Pt 61 | 7.778 | 9.118 | 4.801 | 0.319 | −0.108 | 4, 4, 4 |
| Pt 62 | 6.389 | 3.903 | 4.841 | 0.309 | −0.069 | 4, 4, 4 |
| Pt 63 | 2.878 | 9.056 | 5.442 | 1.540 | −1.207 | 4, 2, 3 |
| Pt 64 | 1.022 | 3.187 | 6.497 | 0.234 | −0.152 | 4, 3, 3 |
| Po 65 | 9.314 | 10.004 | −5.987 | 0.080 | +0.028 | 5, 5, 5 |
| Po 66 | 2.745 | 0.149 | −5.598 | 0.125 | −0.051 | 5, 4, 4 |
| Po 67 | 7.639 | 4.479 | −5.301 | 0.188 | −0.103 | 5, 4, 4 |
| Po 68 | 3.679 | 5.002 | −5.337 | 0.395 | +0.245 | 5, 4, 4 |
| Po 69 | 6.565 | 8.649 | −2.480 | held |  | 5, 5, 5 |
| Po 70 | 2.656 | 9.478 | −2.170 | held |  | 5, 5, 5 |
| Po 71 | 4.791 | 3.158 | −1.925 | held |  | 5, 5, 5 |
| Po 72 | 8.702 | 3.986 | −1.614 | held |  | 5, 5, 5 |
| Po 73 | 3.875 | 7.342 | 0.998 | held |  | 5, 5, 5 |
| Po 74 | 7.787 | 8.171 | 1.308 | held |  | 5, 5, 5 |
| Po 75 | 2.100 | 1.851 | 1.553 | held |  | 5, 5, 5 |
| Po 76 | 6.011 | 2.679 | 1.865 | held |  | 5, 5, 5 |
| Po 77 | 9.388 | 6.089 | 4.795 | 0.501 | +0.318 | 5, 5, 5 |
| Po 78 | 5.468 | 6.926 | 4.392 | 0.546 | −0.394 | 5, 4, 5 |
| Po 79 | 6.977 | 0.819 | 5.329 | 0.477 | +0.297 | 5, 5, 6 |
| Po 80 | 3.405 | 1.342 | 5.313 | 0.095 | −0.030 | 5, 5, 5 |

These are the cut slab's bonds that have an atom within 2 Å of the outermost ones, with the same pairs of atoms after relaxing.

| Bond | Count | Mean and range as cut (Å) | Relaxed (Å) |
| --- | --- | --- | --- |
| Pt–O | 18 | 2.002 (2.00) | 1.998 (1.91 to 2.08) |
| Po–O | 33 | 2.205 (2.15 to 2.27) | 2.194 (1.98 to 2.65) |

No surface stress is taken from this slab, since a held atom is under more than 0.5 eV/Å or has lost a neighbour.

By Tersoff and Hamann's rule, an STM's current follows the density of the states between the Fermi level and the bias, at the tip. The tip is set to follow the density that those states have on average 2.5 Å above the outermost atom, or 8 times their largest near 5 Å if that is more. From VASP's partial densities the program returned:

| States | Window on the slab's zero (eV) | Levels in it | Density followed (e/Å³) | Lowest and highest tip (Å) | Corrugation (Å) |
| --- | --- | --- | --- | --- | --- |
| filled | −0.96 to −0.45 | 38 | 1.35e−05 | −0.17 and 2.62 | 2.79 |
| empty | 0.16 to 0.67 | 4 | 4.88e−06 | −0.29 and 3.33 | at least 3.62 |

The tip is kept between −2.0 and 5 Å. An image that rests on few levels depends on the k-mesh. A crystal with a gap would have to be doped, or be a thin film on a conductor, to be imaged.

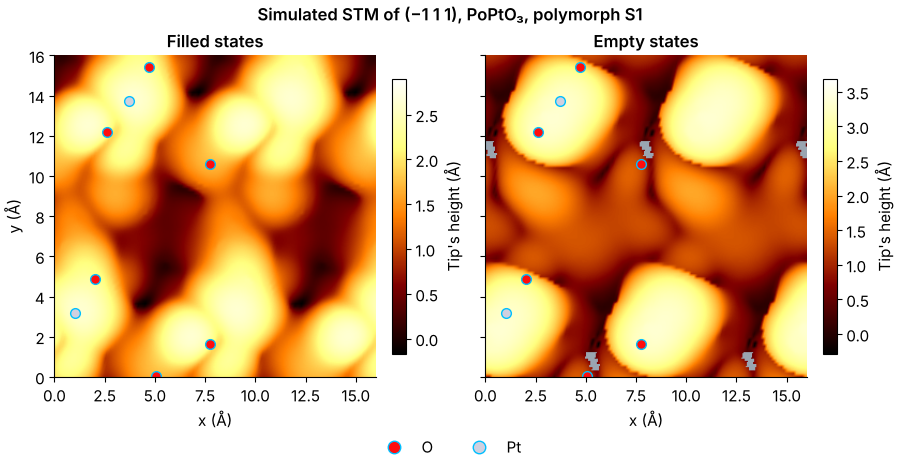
The (111) slab's upper side, which is (−1 1 1), in a simulated constant-current STM, from its filled and empty states within 0.5 eV of the gap. Heights are from the outermost atom, and the atoms within 1.2 Å of that are marked in the left half. In the grey areas the tip came within 1.5 Å of an atom, or within 0.15 Å of its lowest allowed height, before it reached that current, and gaps of under about 1 Å between such areas are grey too.

#### The (110) face

The slab has 60 atoms in 3 repeats of the crystal, and as cut is 15.2 Å thick between its outermost atoms, with 14.3 Å of vacuum. Its surface cell is 4.588 by 11.745 Å at 90.0°, with an area of 53.89 Å², and its k-mesh is 5×2×1. The cut breaks 4 Po–O bonds and 2 Pt–O bonds in each surface cell. For speed the projectors are applied in real space, here and in the crystal's run. Its two sides are alike as cut, and stay nearly so. A dipole correction is applied. The 20 atoms nearest the middle are held.

The crystal itself is calculated first, in a cell with the same surface vectors and a 5×2×5 mesh, so that errors of the mesh cancel. VASP printed:

```
  FREE ENERGIE OF THE ION-ELECTRON SYSTEM (eV)
  ---------------------------------------------------
  free  energy   TOTEN  =      -525.78559155 eV

  energy  without entropy=     -525.78559155  energy(sigma->0) =     -525.78559155

 POSITION                                       TOTAL-FORCE (eV/Angst)
 -----------------------------------------------------------------------------------
      1.59471     10.15236      3.20941        -0.005035      0.002417     -0.001548
      0.69887      2.57109      0.54212         0.003683     -0.000664      0.000426
      2.99232     13.55300      4.79287         0.001832      0.003037     -0.001945
      3.88928      5.97166      2.12562        -0.004039      0.003049     -0.001953
      3.50015      8.76601      2.14177        -0.003456      0.001087      0.000807
      3.38156      2.96079      2.24803         0.004703      0.002967     -0.003054
      1.08694     13.16308      3.08678        -0.000942      0.004037     -0.001443
      1.20652      7.35862      3.19284        -0.003668     -0.001538      0.000198
      1.08694     11.52261      0.52578        -0.000942      0.002999     -0.003064
      1.20652      5.58214      0.41949        -0.003668     -0.000823      0.001314
      3.50015     10.54252      4.91516        -0.003456     -0.000278     -0.001325
      3.38156      4.60154      4.80947         0.004703      0.004015     -0.001418
      0.00026      5.98011      4.00118         0.000260     -0.000665     -0.000890
      2.29334     11.85293      4.00091         0.002520     -0.003728      0.003800
      0.00026      4.27146      1.33373         0.000260      0.000531      0.000976
      2.29334     10.14442      1.33367         0.002520     -0.005010      0.001798
      4.21980     12.70815      1.57228         0.007913     -0.006783      0.004345
      0.36603      7.58055      1.09504         0.009233      0.001849     -0.001184
      2.66037      8.54439      4.23940         0.006347     -0.005863      0.003755
      1.92812      3.41643      3.76238        -0.018768     -0.000634      0.000406
 -----------------------------------------------------------------------------------
    total drift:                                0.000483     -0.000875     -0.000361
```

Its 20 atoms have −525.7856 eV, or −26.28928 eV each, and its largest force is 0.019 eV/Å. Those leftover forces are taken off the slab's, and the work that they do is added back to its energy, so that only the face moves the atoms.

The slab's point 1:

```
       N       E                     dE             d eps       ncg     rms          rms(c)
DAV:   1    -0.156776393244E+04   -0.15678E+04   -0.12078E+01  6480   0.168E+01    0.314E+01
DAV:   2    -0.156778068169E+04   -0.16749E-01   -0.11313E+00  8340   0.375E+00    0.106E+01
DAV:   3    -0.156774211755E+04    0.38564E-01   -0.12460E-01  8730   0.157E+00    0.701E+00
DAV:   4    -0.156774476135E+04   -0.26438E-02   -0.59279E-02  8205   0.105E+00    0.340E+00
DAV:   5    -0.156774563985E+04   -0.87850E-03   -0.19397E-02  8250   0.712E-01    0.698E-01
DAV:   6    -0.156774607293E+04   -0.43309E-03   -0.32505E-03  8625   0.261E-01    0.283E-01
DAV:   7    -0.156774611573E+04   -0.42801E-04   -0.58256E-04  7740   0.113E-01    0.198E-01
DAV:   8    -0.156774618098E+04   -0.65243E-04   -0.12440E-04  5895   0.493E-02    0.680E-02
DAV:   9    -0.156774620803E+04   -0.27058E-04   -0.53366E-05  4110   0.410E-02    0.299E-02
DAV:  10    -0.156774622955E+04   -0.21515E-04   -0.19002E-05  3075   0.276E-02    0.216E-02
DAV:  11    -0.156774625848E+04   -0.28928E-04   -0.17098E-05  3510   0.302E-02    0.150E-02
DAV:  12    -0.156774628213E+04   -0.23656E-04   -0.19218E-05  3195   0.219E-02    0.544E-03
DAV:  13    -0.156774630819E+04   -0.26060E-04   -0.12589E-05  3480   0.237E-02    0.430E-03
DAV:  14    -0.156774632209E+04   -0.13901E-04   -0.76607E-06  3015   0.160E-02
   1 F= -.15677463E+04 E0= -.15677463E+04  d E =-.553009E-47

  FREE ENERGIE OF THE ION-ELECTRON SYSTEM (eV)
  ---------------------------------------------------
  free  energy   TOTEN  =     -1567.74632209 eV

  energy  without entropy=    -1567.74632209  energy(sigma->0) =    -1567.74632209

 dipolmoment           0.000000      0.000000     -0.018075 electrons x Angstroem

 POSITION                                       TOTAL-FORCE (eV/Angst)
 -----------------------------------------------------------------------------------
      1.15338      5.71182      7.25363        -0.270920      0.358089      0.102635
      1.12390     11.52539      7.15692         0.316436     -0.269155      0.212986
      0.67591      2.68684      7.22829         0.170204     -0.701988      0.179551
      3.78871      5.97774      8.90204         0.084803     -0.035818      0.187270
      3.43733      8.76473      8.93127        -0.462974      0.390436     -0.151575
      3.43825      2.97583      9.03654        -0.096298     -0.112340      0.132702
      1.00672      1.34578      9.82520         0.099763     -0.090905      0.014170
      1.15034      7.37500      9.90273         0.070971      0.037400      0.076354
      1.55289     10.12279      9.97383        -0.000612      0.145118     -0.424485
      2.95563      1.76579     11.51152        -0.002356     -0.179848     -0.047927
      3.32571      4.63121     11.56104         0.100348      0.019420      0.080779
      3.51144     10.51320     11.61309        -0.063768      0.055937     -0.029778
      1.20652      8.99927     12.48464         0.003948      0.066043     -0.020270
      1.08737      3.19445     12.59094        -0.154381      0.013124      0.171646
      0.69887      5.98822     12.60728         0.009305      0.004730      0.092015
      3.88928      9.38880     14.19078        -0.001711     -0.033363     -0.026872
      3.50059      0.43785     14.20693         0.004824     -0.064271      0.060220
      3.38156      6.37793     14.31319         0.026309      0.046354     -0.012028
      1.08737      4.83491     15.15194         0.017852     -0.044868      0.003698
      1.20652     10.77575     15.25800         0.005278      0.069085     -0.058013
      1.59514      1.82420     15.27456         0.000585      0.031669      0.020985
      2.99276      5.22483     16.85802         0.014672     -0.007681     -0.098283
      3.38156      8.01867     16.87463        -0.140536     -0.000151     -0.176928
      3.50059      2.21435     16.98032         0.009622     -0.066598      0.025325
      1.21961      0.70422     17.85250        -0.080628     -0.068821      0.039894
      1.03698      6.58648     17.90559         0.091842     -0.023177     -0.074535
      0.66262      9.45331     17.95252         0.002844      0.172464      0.054494
      3.85173      1.09341     19.49966         0.008714     -0.160186      0.365630
      3.44437      3.83643     19.55959         0.092575     -0.042520     -0.067778
      3.30296      9.86751     19.63672         0.073425      0.117961      0.013852
      1.14338      8.23755     20.43652        -0.061133      0.179073     -0.104059
      1.15509      2.45198     20.52922        -0.455610     -0.386437      0.172993
      1.49797      5.23438     20.56373         0.105981      0.051072     -0.164113
      2.99090      8.51779     22.23167         0.184328      0.733180     -0.152373
      3.46469     11.41388     22.31277         0.324490      0.289776     -0.223512
      3.46928      5.50080     22.18889        -0.250796     -0.294596     -0.036206
      2.13008     10.14303      8.09598        -0.014283     -0.372239      0.337894
      0.07845      4.32495      8.17504        -0.450448      0.269353     -0.493825
      2.25279      0.06348     10.72849         0.133645      0.104742     -0.005201
      4.52828      5.99708     10.75601        -0.143624      0.092921     -0.022602
      2.29378      1.81626     13.39883        -0.234214     -0.068876     -0.145483
      0.00026      7.68859     13.39889        -0.029807      0.021379      0.008809
      2.29378      3.52477     16.06607        -0.025988     -0.022401     -0.006337
      0.00026      9.39724     16.06634        -0.241690      0.076070      0.127312
      2.23542      5.21661     18.70950        -0.147208     -0.094814      0.000708
      4.54567     11.15411     18.73511         0.169102     -0.102983      0.017624
      2.38305      6.89062     21.27983        -0.467692     -0.393744      0.505985
      4.45284      1.06655     21.36701        -0.037308      0.352993     -0.272004
      0.38388      7.51020      7.91665         0.525276     -0.135122     -0.106751
      4.41100      1.08318      8.12136         0.193778      0.598709     -0.008093
      1.93721      3.40298     10.44545         0.004282      0.121625     -0.160857
      2.71795      8.51854     11.00023         0.026886     -0.234196     -0.039216
      0.36603     10.99768     13.16020         0.058430     -0.030315      0.125788
      4.22023      4.37999     13.63744         0.101238     -0.180925     -0.120814
      1.92812      6.83357     15.82754         0.087052      0.195797      0.142429
      2.66080      0.21622     16.30456         0.056681      0.024560     -0.126447
      0.42596      2.69784     18.46284         0.040866      0.241073      0.019995
      4.23573      7.81669     19.02303         0.015361     -0.173608      0.128060
      2.14316     10.13199     21.35741         0.147789     -0.612661     -0.051398
      2.69336      3.70516     21.54882         0.454481      0.124453      0.005962
 -----------------------------------------------------------------------------------
    total drift:                               -0.016895      0.014931      0.017450
```

The slab's point 2:

```
       N       E                     dE             d eps       ncg     rms          rms(c)
DAV:   1    -0.154686702570E+04   -0.15469E+04   -0.18572E+03  5670   0.144E+02    0.787E+01
DAV:   2    -0.156745321899E+04   -0.20586E+02   -0.19244E+02  7905   0.503E+01    0.114E+01
DAV:   3    -0.156798381127E+04   -0.53059E+00   -0.51184E+00  7740   0.844E+00    0.144E+01
DAV:   4    -0.156800365206E+04   -0.19841E-01   -0.37089E-01  8490   0.216E+00    0.137E+01
DAV:   5    -0.156798666182E+04    0.16990E-01   -0.58994E-02  8490   0.104E+00    0.975E+00
DAV:   6    -0.156800284382E+04   -0.16182E-01   -0.16788E-01  6780   0.157E+00    0.137E+00
DAV:   7    -0.156800987304E+04   -0.70292E-02   -0.47041E-02  7830   0.694E-01    0.635E-01
DAV:   8    -0.156800950258E+04    0.37046E-03   -0.28683E-03  8295   0.193E-01    0.546E-01
DAV:   9    -0.156800875357E+04    0.74901E-03   -0.25593E-03  7650   0.230E-01    0.286E-01
DAV:  10    -0.156800927273E+04   -0.51916E-03   -0.21495E-03  8160   0.157E-01    0.137E-01
DAV:  11    -0.156800937280E+04   -0.10008E-03   -0.27409E-04  8070   0.679E-02    0.968E-02
DAV:  12    -0.156800947445E+04   -0.10165E-03   -0.23828E-05  3315   0.208E-02    0.955E-02
DAV:  13    -0.156800975454E+04   -0.28009E-03   -0.15767E-04  5460   0.446E-02    0.234E-02
DAV:  14    -0.156800983486E+04   -0.80324E-04   -0.21903E-05  3870   0.244E-02    0.182E-02
DAV:  15    -0.156800986307E+04   -0.28207E-04   -0.90793E-06  3150   0.174E-02    0.148E-02
DAV:  16    -0.156800992786E+04   -0.64793E-04   -0.10786E-05  3510   0.164E-02    0.105E-02
DAV:  17    -0.156801007533E+04   -0.14747E-03   -0.54418E-05  4050   0.172E-02    0.437E-03
DAV:  18    -0.156801010137E+04   -0.26037E-04   -0.78527E-06  3690   0.145E-02    0.395E-03
DAV:  19    -0.156801013629E+04   -0.34918E-04   -0.77657E-06  3255   0.109E-02    0.270E-03
DAV:  20    -0.156801018510E+04   -0.48818E-04   -0.10714E-05  3495   0.140E-02    0.279E-03
DAV:  21    -0.156801019776E+04   -0.12656E-04   -0.78772E-06  3480   0.124E-02
   1 F= -.15680102E+04 E0= -.15680102E+04  d E =-.100793E-14

  FREE ENERGIE OF THE ION-ELECTRON SYSTEM (eV)
  ---------------------------------------------------
  free  energy   TOTEN  =     -1568.01019776 eV

  energy  without entropy=    -1568.01019776  energy(sigma->0) =    -1568.01019776

 dipolmoment           0.000000      0.000000      0.004050 electrons x Angstroem
```

The slab's point 3, which is its lowest:

```
       N       E                     dE             d eps       ncg     rms          rms(c)
DAV:   1    -0.155372263275E+04   -0.15537E+04   -0.14650E+03  5610   0.123E+02    0.457E+01
DAV:   2    -0.156767152893E+04   -0.13949E+02   -0.13036E+02  7980   0.411E+01    0.826E+00
DAV:   3    -0.156801631191E+04   -0.34478E+00   -0.34548E+00  7755   0.682E+00    0.830E+00
DAV:   4    -0.156801564398E+04    0.66794E-03   -0.22272E-01  8340   0.181E+00    0.715E+00
DAV:   5    -0.156801413305E+04    0.15109E-02   -0.16445E-01  7740   0.147E+00    0.262E+00
DAV:   6    -0.156802280395E+04   -0.86709E-02   -0.49147E-02  7740   0.734E-01    0.812E-01
DAV:   7    -0.156802289761E+04   -0.93663E-04   -0.13024E-02  8700   0.423E-01    0.463E-01
DAV:   8    -0.156802323569E+04   -0.33808E-03   -0.20362E-03  7830   0.187E-01    0.297E-01
DAV:   9    -0.156802333677E+04   -0.10108E-03   -0.16206E-03  7395   0.145E-01    0.146E-01
DAV:  10    -0.156802347750E+04   -0.14073E-03   -0.57454E-04  7965   0.874E-02    0.803E-02
DAV:  11    -0.156802351532E+04   -0.37819E-04   -0.55481E-05  4740   0.297E-02    0.706E-02
DAV:  12    -0.156802366564E+04   -0.15032E-03   -0.39279E-05  4035   0.202E-02    0.374E-02
DAV:  13    -0.156802380144E+04   -0.13579E-03   -0.17536E-05  3660   0.196E-02    0.103E-02
DAV:  14    -0.156802387190E+04   -0.70464E-04   -0.10671E-05  3330   0.176E-02    0.601E-03
DAV:  15    -0.156802393754E+04   -0.65641E-04   -0.10545E-05  3480   0.146E-02    0.434E-03
DAV:  16    -0.156802398983E+04   -0.52284E-04   -0.88401E-06  3495   0.148E-02    0.319E-03
DAV:  17    -0.156802403264E+04   -0.42808E-04   -0.90104E-06  3300   0.127E-02    0.214E-03
DAV:  18    -0.156802409102E+04   -0.58381E-04   -0.15870E-05  3585   0.135E-02    0.192E-03
DAV:  19    -0.156802410463E+04   -0.13612E-04   -0.71843E-06  3330   0.127E-02
   1 F= -.15680241E+04 E0= -.15680241E+04  d E =-.949956E-15

  FREE ENERGIE OF THE ION-ELECTRON SYSTEM (eV)
  ---------------------------------------------------
  free  energy   TOTEN  =     -1568.02410463 eV

  energy  without entropy=    -1568.02410463  energy(sigma->0) =    -1568.02410463

 dipolmoment           0.000000      0.000000     -0.006306 electrons x Angstroem

 POSITION                                       TOTAL-FORCE (eV/Angst)
 -----------------------------------------------------------------------------------
      1.05640      5.79232      7.15477        -0.024739     -0.008109      0.023583
      1.32941     11.62140      7.20325        -0.010357      0.006777      0.053876
      0.78073      2.71463      7.24500         0.012185     -0.009038      0.027000
      3.79530      6.01046      8.89431         0.004163     -0.028803      0.027334
      3.40958      8.74703      8.94081        -0.017237      0.033092     -0.022698
      3.50204      2.98872      9.05978         0.031477      0.007552     -0.008098
      1.05965      1.36411      9.83412         0.002928     -0.002313     -0.014609
      1.16257      7.37294      9.92626        -0.003991      0.008438     -0.030693
      1.57303     10.14092      9.96074        -0.006983      0.052790     -0.026158
      2.97902      1.76780     11.51790        -0.013542      0.006104     -0.003253
      3.33764      4.63183     11.56767        -0.001761      0.002030      0.000810
      3.51779     10.50725     11.61891        -0.003836     -0.009005     -0.001913
      1.20652      8.99927     12.48464         0.020452      0.041823     -0.032649
      1.08737      3.19445     12.59094        -0.071113      0.030786      0.034309
      0.69887      5.98822     12.60728        -0.018405      0.001097      0.034946
      3.88928      9.38880     14.19078        -0.014513     -0.016907     -0.011542
      3.50059      0.43785     14.20693         0.015012     -0.070444      0.051304
      3.38156      6.37793     14.31319         0.028639      0.044705     -0.022620
      1.08737      4.83491     15.15194         0.024956     -0.039176      0.020025
      1.20652     10.77575     15.25800         0.011682      0.070378     -0.056456
      1.59514      1.82420     15.27456        -0.012280      0.026435      0.005034
      2.99276      5.22483     16.85802        -0.022839      0.004290     -0.032394
      3.38156      8.01867     16.87463        -0.063874     -0.024194     -0.027642
      3.50059      2.21435     16.98032         0.026124     -0.033083      0.039701
      1.22225      0.70597     17.84322        -0.005866      0.016750      0.009730
      1.04388      6.58319     17.89793        -0.008541      0.007499      0.007342
      0.68458      9.44647     17.94653        -0.016502     -0.007221      0.011081
      3.86718      1.07238     19.50403        -0.012457     -0.073353      0.041270
      3.45203      3.83702     19.53420        -0.006650     -0.011601      0.045002
      3.35174      9.85027     19.63167         0.006936      0.002423      0.016683
      1.20976      8.22842     20.40769         0.047603     -0.004461      0.029588
      1.10287      2.47320     20.53131        -0.026713     -0.067253      0.030013
      1.49944      5.19708     20.57005        -0.004591      0.056229     -0.029804
      3.08078      8.48658     22.22324         0.009678     -0.002286     -0.037687
      3.66753     11.30537     22.27438        -0.028182      0.004145     -0.106705
      3.34681      5.41542     22.30856        -0.019336      0.029719     -0.028119
      2.19036     10.14989      8.12004         0.022643     -0.099734     -0.003863
      0.04170      4.38304      8.10141        -0.022972      0.019288     -0.104721
      2.28620      0.07041     10.73089         0.031887      0.012695     -0.040286
      4.52179      6.00553     10.75244        -0.016143      0.020741      0.024515
      2.29378      1.81626     13.39883        -0.182898     -0.026987     -0.165850
      0.00026      7.68859     13.39889        -0.034628      0.036393      0.036849
      2.29378      3.52477     16.06607        -0.035394     -0.036292     -0.034847
      0.00026      9.39724     16.06634        -0.193237      0.011584      0.155804
      2.22566      5.20755     18.71165        -0.017791     -0.029334     -0.043850
      4.57537     11.14369     18.72821         0.047422     -0.023697      0.076071
      2.33517      6.82669     21.36006        -0.025445     -0.041466      0.147479
      4.49414      1.04260     21.34240         0.054387      0.156756      0.029862
      0.43776      7.57111      7.92855         0.039124      0.014004      0.018409
      4.51439      1.13576      8.09629         0.006968      0.014539      0.039233
      1.97242      3.40787     10.43232        -0.028706      0.009225      0.031939
      2.72478      8.49926     11.01688         0.007335     -0.003176      0.028453
      0.36603     10.99768     13.16020         0.079214      0.001458      0.138917
      4.22023      4.37999     13.63744         0.176701     -0.208078     -0.131808
      1.92812      6.83357     15.82754         0.156316      0.215223      0.138703
      2.66080      0.21622     16.30456         0.074634     -0.014160     -0.138827
      0.42941      2.71395     18.44924         0.011221     -0.004251     -0.055411
      4.26715      7.80829     19.03668        -0.007939     -0.016302     -0.067457
      2.23761     10.07545     21.38301        -0.006557     -0.035713     -0.064565
      2.73240      3.63876     21.53248         0.036334     -0.018531     -0.030337
 -----------------------------------------------------------------------------------
    total drift:                                0.013534      0.015384     -0.002010
```

The slab's point 4:

```
       N       E                     dE             d eps       ncg     rms          rms(c)
DAV:   1    -0.155685797584E+04   -0.15569E+04   -0.11801E+03  5475   0.108E+02    0.374E+01
DAV:   2    -0.156783700411E+04   -0.10979E+02   -0.10172E+02  8070   0.352E+01    0.819E+00
DAV:   3    -0.156803230830E+04   -0.19530E+00   -0.23816E+00  7845   0.564E+00    0.769E+00
DAV:   4    -0.156801817289E+04    0.14135E-01   -0.17640E-01  8535   0.157E+00    0.646E+00
DAV:   5    -0.156800963782E+04    0.85351E-02   -0.11590E-01  8310   0.153E+00    0.285E+00
DAV:   6    -0.156801641986E+04   -0.67820E-02   -0.47606E-02  7620   0.835E-01    0.105E+00
DAV:   7    -0.156801926765E+04   -0.28478E-02   -0.11274E-02  8445   0.286E-01    0.563E-01
DAV:   8    -0.156801903163E+04    0.23602E-03   -0.12357E-03  8355   0.170E-01    0.417E-01
DAV:   9    -0.156801902174E+04    0.98878E-05   -0.20935E-03  7710   0.203E-01    0.211E-01
DAV:  10    -0.156801907233E+04   -0.50589E-04   -0.47597E-04  7890   0.937E-02    0.863E-02
DAV:  11    -0.156801910478E+04   -0.32450E-04   -0.57294E-05  5040   0.226E-02    0.778E-02
DAV:  12    -0.156801913411E+04   -0.29333E-04   -0.77611E-06  3255   0.175E-02    0.631E-02
DAV:  13    -0.156801918926E+04   -0.55143E-04   -0.33458E-05  4110   0.275E-02    0.256E-02
DAV:  14    -0.156801919833E+04   -0.90729E-05   -0.10597E-05  3315   0.178E-02
   1 F= -.15680192E+04 E0= -.15680192E+04  d E =-.107113E-13

  FREE ENERGIE OF THE ION-ELECTRON SYSTEM (eV)
  ---------------------------------------------------
  free  energy   TOTEN  =     -1568.01919833 eV

  energy  without entropy=    -1568.01919833  energy(sigma->0) =    -1568.01919833

 dipolmoment           0.000000      0.000000      0.006281 electrons x Angstroem
```

The slab's point 5:

```
       N       E                     dE             d eps       ncg     rms          rms(c)
DAV:   1    -0.155275171669E+04   -0.15528E+04   -0.15547E+03  5280   0.124E+02    0.500E+01
DAV:   2    -0.156781020249E+04   -0.15058E+02   -0.14329E+02  8220   0.399E+01    0.936E+00
DAV:   3    -0.156806003958E+04   -0.24984E+00   -0.35531E+00  8040   0.644E+00    0.884E+00
DAV:   4    -0.156801276518E+04    0.47274E-01   -0.26914E-01  8625   0.194E+00    0.700E+00
DAV:   5    -0.156800746703E+04    0.52981E-02   -0.17036E-01  8190   0.148E+00    0.348E+00
DAV:   6    -0.156801145264E+04   -0.39856E-02   -0.53622E-02  7920   0.107E+00    0.108E+00
DAV:   7    -0.156801548485E+04   -0.40322E-02   -0.15205E-02  7605   0.417E-01    0.535E-01
DAV:   8    -0.156801597313E+04   -0.48828E-03   -0.23683E-03  8235   0.183E-01    0.374E-01
DAV:   9    -0.156801606103E+04   -0.87901E-04   -0.18937E-03  7500   0.195E-01    0.131E-01
DAV:  10    -0.156801607058E+04   -0.95429E-05   -0.40907E-04  7755   0.901E-02    0.888E-02
DAV:  11    -0.156801610915E+04   -0.38569E-04   -0.77471E-05  5535   0.256E-02    0.909E-02
DAV:  12    -0.156801617245E+04   -0.63301E-04   -0.16202E-05  3390   0.248E-02    0.488E-02
DAV:  13    -0.156801621753E+04   -0.45082E-04   -0.21846E-05  3930   0.231E-02    0.126E-02
DAV:  14    -0.156801623708E+04   -0.19550E-04   -0.10749E-05  3225   0.185E-02    0.649E-03
DAV:  15    -0.156801624819E+04   -0.11110E-04   -0.66215E-06  3090   0.137E-02
   1 F= -.15680162E+04 E0= -.15680162E+04  d E =-.291106E-15

  FREE ENERGIE OF THE ION-ELECTRON SYSTEM (eV)
  ---------------------------------------------------
  free  energy   TOTEN  =     -1568.01624819 eV

  energy  without entropy=    -1568.01624819  energy(sigma->0) =    -1568.01624819

 dipolmoment           0.000000      0.000000     -0.008532 electrons x Angstroem
```

The slab's point 6:

```
       N       E                     dE             d eps       ncg     rms          rms(c)
DAV:   1    -0.155329459905E+04   -0.15533E+04   -0.15963E+03  5595   0.127E+02    0.546E+01
DAV:   2    -0.156775883994E+04   -0.14464E+02   -0.13576E+02  8040   0.388E+01    0.125E+01
DAV:   3    -0.156804112714E+04   -0.28229E+00   -0.38585E+00  7845   0.694E+00    0.113E+01
DAV:   4    -0.156801695730E+04    0.24170E-01   -0.36589E-01  8595   0.203E+00    0.955E+00
DAV:   5    -0.156799857600E+04    0.18381E-01   -0.17480E-01  8385   0.181E+00    0.480E+00
DAV:   6    -0.156800867707E+04   -0.10101E-01   -0.70406E-02  7335   0.995E-01    0.173E+00
DAV:   7    -0.156801368091E+04   -0.50038E-02   -0.17852E-02  7935   0.376E-01    0.646E-01
DAV:   8    -0.156801328824E+04    0.39268E-03   -0.25508E-03  8385   0.233E-01    0.509E-01
DAV:   9    -0.156801337865E+04   -0.90417E-04   -0.25857E-03  7980   0.209E-01    0.234E-01
DAV:  10    -0.156801343797E+04   -0.59312E-04   -0.51047E-04  8010   0.110E-01    0.890E-02
DAV:  11    -0.156801350133E+04   -0.63362E-04   -0.11257E-04  6150   0.310E-02    0.831E-02
DAV:  12    -0.156801353280E+04   -0.31467E-04   -0.95360E-06  3420   0.198E-02    0.630E-02
DAV:  13    -0.156801358524E+04   -0.52446E-04   -0.31074E-05  4290   0.280E-02    0.272E-02
DAV:  14    -0.156801359783E+04   -0.12590E-04   -0.12599E-05  3510   0.189E-02
   1 F= -.15680136E+04 E0= -.15680136E+04  d E =-.201265E-14

  FREE ENERGIE OF THE ION-ELECTRON SYSTEM (eV)
  ---------------------------------------------------
  free  energy   TOTEN  =     -1568.01359783 eV

  energy  without entropy=    -1568.01359783  energy(sigma->0) =    -1568.01359783

 dipolmoment           0.000000      0.000000      0.012381 electrons x Angstroem
```

The slab's point 7:

```
       N       E                     dE             d eps       ncg     rms          rms(c)
DAV:   1    -0.155128133924E+04   -0.15513E+04   -0.17413E+03  5385   0.131E+02    0.530E+01
DAV:   2    -0.156775208022E+04   -0.16471E+02   -0.15771E+02  8220   0.412E+01    0.948E+00
DAV:   3    -0.156805589649E+04   -0.30382E+00   -0.42431E+00  8085   0.677E+00    0.913E+00
DAV:   4    -0.156800529868E+04    0.50598E-01   -0.32573E-01  8475   0.209E+00    0.700E+00
DAV:   5    -0.156800218470E+04    0.31140E-02   -0.21380E-01  8145   0.164E+00    0.321E+00
DAV:   6    -0.156800318207E+04   -0.99737E-03   -0.61566E-02  7965   0.124E+00    0.116E+00
DAV:   7    -0.156800746069E+04   -0.42786E-02   -0.17529E-02  7335   0.465E-01    0.585E-01
DAV:   8    -0.156800803421E+04   -0.57352E-03   -0.31570E-03  8355   0.222E-01    0.393E-01
DAV:   9    -0.156800819296E+04   -0.15875E-03   -0.19358E-03  7530   0.203E-01    0.138E-01
DAV:  10    -0.156800819342E+04   -0.46351E-06   -0.42874E-04  8040   0.937E-02    0.927E-02
DAV:  11    -0.156800824448E+04   -0.51055E-04   -0.11125E-04  6270   0.307E-02    0.957E-02
DAV:  12    -0.156800830155E+04   -0.57074E-04   -0.15803E-05  3555   0.264E-02    0.496E-02
DAV:  13    -0.156800836810E+04   -0.66548E-04   -0.25590E-05  4080   0.231E-02    0.138E-02
DAV:  14    -0.156800838208E+04   -0.13980E-04   -0.11618E-05  3630   0.191E-02
   1 F= -.15680084E+04 E0= -.15680084E+04  d E =-.290168E-15

  FREE ENERGIE OF THE ION-ELECTRON SYSTEM (eV)
  ---------------------------------------------------
  free  energy   TOTEN  =     -1568.00838208 eV

  energy  without entropy=    -1568.00838208  energy(sigma->0) =    -1568.00838208

 dipolmoment           0.000000      0.000000     -0.015112 electrons x Angstroem
```

The slab's point 8:

```
       N       E                     dE             d eps       ncg     rms          rms(c)
DAV:   1    -0.155124260934E+04   -0.15512E+04   -0.19137E+03  5745   0.139E+02    0.624E+01
DAV:   2    -0.156766479292E+04   -0.16422E+02   -0.15502E+02  8070   0.403E+01    0.143E+01
DAV:   3    -0.156802692874E+04   -0.36214E+00   -0.47160E+00  7830   0.698E+00    0.130E+01
DAV:   4    -0.156800675925E+04    0.20169E-01   -0.47383E-01  8565   0.226E+00    0.109E+01
DAV:   5    -0.156799138292E+04    0.15376E-01   -0.20013E-01  8490   0.192E+00    0.549E+00
DAV:   6    -0.156800392990E+04   -0.12547E-01   -0.80342E-02  7440   0.102E+00    0.176E+00
DAV:   7    -0.156800887137E+04   -0.49415E-02   -0.18687E-02  8190   0.394E-01    0.691E-01
DAV:   8    -0.156800843213E+04    0.43923E-03   -0.24162E-03  8385   0.225E-01    0.501E-01
DAV:   9    -0.156800842933E+04    0.28035E-05   -0.24674E-03  8055   0.212E-01    0.241E-01
DAV:  10    -0.156800856332E+04   -0.13399E-03   -0.55715E-04  8205   0.103E-01    0.856E-02
DAV:  11    -0.156800862146E+04   -0.58133E-04   -0.91506E-05  5820   0.331E-02    0.858E-02
DAV:  12    -0.156800864922E+04   -0.27767E-04   -0.10444E-05  3330   0.194E-02    0.645E-02
DAV:  13    -0.156800874923E+04   -0.10000E-03   -0.46819E-05  4695   0.276E-02    0.228E-02
DAV:  14    -0.156800876731E+04   -0.18082E-04   -0.10749E-05  3465   0.187E-02    0.131E-02
DAV:  15    -0.156800878717E+04   -0.19859E-04   -0.53276E-06  3270   0.123E-02    0.837E-03
DAV:  16    -0.156800880290E+04   -0.15733E-04   -0.38170E-06  3330   0.106E-02
   1 F= -.15680088E+04 E0= -.15680088E+04  d E =-.791402E-14

  FREE ENERGIE OF THE ION-ELECTRON SYSTEM (eV)
  ---------------------------------------------------
  free  energy   TOTEN  =     -1568.00880290 eV

  energy  without entropy=    -1568.00880290  energy(sigma->0) =    -1568.00880290

 dipolmoment           0.000000      0.000000      0.017241 electrons x Angstroem
```

The whole job in r²SCAN+rVV10, with the crystal's run, took 51 minutes on a machine with 60 CPU cores. For each point the relaxation's driver returned the following. Its force is the largest on a free atom, after the crystal's are taken off.

| Point | Energy (eV) | Work added back (eV) | Largest force (eV/Å) | Surface energy (J/m²) | Expected further fall (J/m²) | Electronic cycles |
| --- | --- | --- | --- | --- | --- | --- |
| 1 | −1567.7463 | −0.0013 | 0.791 | 1.4285 | 0.0428 | 14 |
| 2 | −1568.0102 | 0.0012 | 0.189 | 1.3897 | 0.0051 | 21 |
| 3 | −1568.0241 | 0.0016 | 0.169 | 1.3877 | 0.0038 | 19 |
| 4 | −1568.0192 | 0.0016 | 0.216 | 1.3884 | 0.0052 | 14 |
| 5 | −1568.0162 | 0.0019 | 0.283 | 1.3889 | 0.0064 | 15 |
| 6 | −1568.0136 | 0.0016 | 0.311 | 1.3892 | 0.0067 | 14 |
| 7 | −1568.0084 | 0.0019 | 0.342 | 1.3901 | 0.0089 | 14 |
| 8 | −1568.0088 | 0.0016 | 0.363 | 1.3900 | 0.0089 | 16 |

At the lowest point, γ = (E_slab + W − N e_crystal)/2A = (−1568.0241 + (0.0016) − 60 × (−26.28928))/(2 × 53.89) = 0.08661 eV/Å², or 1.388 J/m². The later steps didn't lower it. PET-MAD gave 1.413. The largest force on a held atom is 0.30 eV/Å. The relaxation ends here, since a further step is expected to gain under 0.004 J/m².

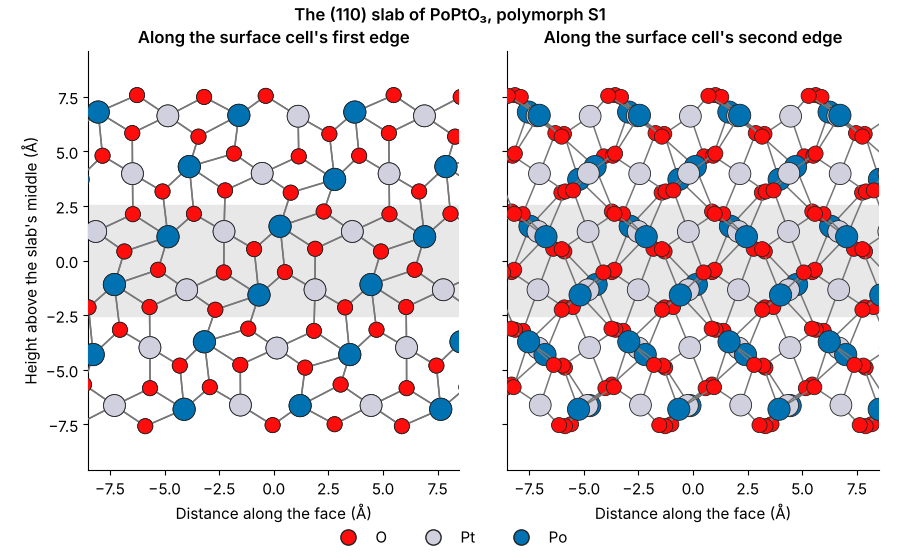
The (110) slab at its lowest point in DFT, seen edge on from two directions, with vacuum above and below. The grey band spans the atoms that were held where the crystal has them.

To test the thickness, the same cut is relaxed in PET-MAD with more repeats and a deeper skin of free atoms, in the cut's own symmetry. It returned:

| Atoms | Thickness (Å) | Energy (eV) | Crystal's energy per atom (eV) | γ (J/m²) |
| --- | --- | --- | --- | --- |
| 60 | 15.16 | −367.6768 | −6.286417 | 1.4135 |
| 80 | 20.50 | −493.4160 | −6.286417 | 1.4119 |
| 100 | 25.83 | −619.1524 | −6.286417 | 1.4107 |

To test the mesh, the first point is run again on 7×3×1, with the crystal on 7×3×6. The crystal's energy and then the slab's:

```
  FREE ENERGIE OF THE ION-ELECTRON SYSTEM (eV)
  ---------------------------------------------------
  free  energy   TOTEN  =      -525.78653949 eV

  energy  without entropy=     -525.78653949  energy(sigma->0) =     -525.78653949

  FREE ENERGIE OF THE ION-ELECTRON SYSTEM (eV)
  ---------------------------------------------------
  free  energy   TOTEN  =     -1567.74659585 eV

  energy  without entropy=    -1567.74659585  energy(sigma->0) =    -1567.74659585
```

With −0.0011 eV of work added back, they give 1.4290 J/m² against 1.4285, a change of +0.0005.

Once relaxed it has O outermost. The atom that moved most is Po 59, by 0.42 Å. The atoms are numbered in the order of VASP's output. In the table x and y lie in the face and z is the height above the slab's middle, all in Å. The move is from the atom's place in the crystal, and a positive outward move is away from the middle. Neighbours are counted out to the bonds' cutoffs.

| Atom | x | y | z | Move | Outward | Neighbours in the crystal, as cut and relaxed |
| --- | --- | --- | --- | --- | --- | --- |
| O 1 | 1.056 | 5.792 | −7.578 | 0.258 | −0.005 | 3, 2, 2 |
| O 2 | 1.329 | 11.621 | −7.529 | 0.267 | +0.053 | 3, 2, 2 |
| O 3 | 0.781 | 2.715 | −7.487 | 0.168 | +0.028 | 3, 2, 2 |
| O 4 | 3.795 | 6.010 | −5.838 | 0.109 | −0.038 | 3, 3, 3 |
| O 5 | 3.410 | 8.747 | −5.792 | 0.115 | −0.069 | 3, 3, 3 |
| O 6 | 3.502 | 2.989 | −5.673 | 0.148 | −0.081 | 3, 3, 3 |
| O 7 | 1.060 | 1.364 | −4.898 | 0.063 | −0.017 | 3, 3, 3 |
| O 8 | 1.163 | 7.373 | −4.806 | 0.046 | −0.003 | 3, 3, 3 |
| O 9 | 1.573 | 10.141 | −4.772 | 0.032 | −0.021 | 3, 3, 3 |
| O 10 | 2.979 | 1.768 | −3.215 | 0.043 | +0.005 | 3, 3, 3 |
| O 11 | 3.338 | 4.632 | −3.165 | 0.060 | −0.028 | 3, 3, 3 |
| O 12 | 3.518 | 10.507 | −3.114 | 0.048 | +0.027 | 3, 3, 3 |
| O 13 | 1.207 | 8.999 | −2.248 | held |  | 3, 3, 3 |
| O 14 | 1.087 | 3.194 | −2.142 | held |  | 3, 3, 3 |
| O 15 | 0.699 | 5.988 | −2.125 | held |  | 3, 3, 3 |
| O 16 | 3.889 | 9.389 | −0.542 | held |  | 3, 3, 3 |
| O 17 | 3.501 | 0.438 | −0.526 | held |  | 3, 3, 3 |
| O 18 | 3.382 | 6.378 | −0.419 | held |  | 3, 3, 3 |
| O 19 | 1.087 | 4.835 | 0.419 | held |  | 3, 3, 3 |
| O 20 | 1.207 | 10.776 | 0.526 | held |  | 3, 3, 3 |
| O 21 | 1.595 | 1.824 | 0.542 | held |  | 3, 3, 3 |
| O 22 | 2.993 | 5.225 | 2.126 | held |  | 3, 3, 3 |
| O 23 | 3.382 | 8.019 | 2.142 | held |  | 3, 3, 3 |
| O 24 | 3.501 | 2.214 | 2.248 | held |  | 3, 3, 3 |
| O 25 | 1.222 | 0.706 | 3.111 | 0.045 | +0.024 | 3, 3, 3 |
| O 26 | 1.044 | 6.583 | 3.165 | 0.059 | −0.028 | 3, 3, 3 |
| O 27 | 0.685 | 9.446 | 3.214 | 0.044 | +0.005 | 3, 3, 3 |
| O 28 | 3.867 | 1.072 | 4.772 | 0.033 | −0.021 | 3, 3, 3 |
| O 29 | 3.452 | 3.837 | 4.802 | 0.052 | −0.007 | 3, 3, 3 |
| O 30 | 3.352 | 9.850 | 4.899 | 0.065 | −0.016 | 3, 3, 3 |
| O 31 | 1.210 | 8.228 | 5.675 | 0.148 | −0.079 | 3, 3, 3 |
| O 32 | 1.103 | 2.473 | 5.799 | 0.123 | −0.061 | 3, 3, 3 |
| O 33 | 1.499 | 5.197 | 5.838 | 0.112 | −0.039 | 3, 3, 3 |
| O 34 | 3.081 | 8.487 | 7.491 | 0.181 | +0.031 | 3, 2, 2 |
| O 35 | 3.668 | 11.305 | 7.542 | 0.321 | +0.065 | 3, 2, 2 |
| O 36 | 3.347 | 5.415 | 7.576 | 0.265 | −0.006 | 3, 2, 2 |
| Pt 37 | 2.190 | 10.150 | −6.612 | 0.117 | −0.056 | 4, 3, 3 |
| Pt 38 | 0.042 | 4.383 | −6.631 | 0.125 | −0.037 | 4, 4, 4 |
| Pt 39 | 2.286 | 0.070 | −4.002 | 0.038 | +0.001 | 4, 4, 4 |
| Pt 40 | −0.066 | 6.006 | −3.980 | 0.074 | −0.021 | 4, 4, 4 |
| Pt 41 | 2.294 | 1.816 | −1.334 | held |  | 4, 4, 4 |
| Pt 42 | 0.000 | 7.689 | −1.334 | held |  | 4, 4, 4 |
| Pt 43 | 2.294 | 3.525 | 1.334 | held |  | 4, 4, 4 |
| Pt 44 | 0.000 | 9.397 | 1.334 | held |  | 4, 4, 4 |
| Pt 45 | 2.226 | 5.208 | 3.979 | 0.076 | −0.022 | 4, 4, 4 |
| Pt 46 | −0.012 | 11.144 | 3.996 | 0.040 | −0.005 | 4, 4, 4 |
| Pt 47 | 2.335 | 6.827 | 6.628 | 0.129 | −0.041 | 4, 4, 4 |
| Pt 48 | −0.094 | 1.043 | 6.610 | 0.114 | −0.059 | 4, 3, 3 |
| Po 49 | 0.438 | 7.571 | −6.804 | 0.126 | −0.103 | 5, 4, 4 |
| Po 50 | 4.514 | 1.136 | −6.636 | 0.399 | +0.207 | 5, 4, 4 |
| Po 51 | 1.972 | 3.408 | −4.300 | 0.076 | +0.061 | 5, 5, 5 |
| Po 52 | 2.725 | 8.499 | −3.716 | 0.092 | −0.047 | 5, 5, 5 |
| Po 53 | 0.366 | 10.998 | −1.572 | held |  | 5, 5, 5 |
| Po 54 | 4.220 | 4.380 | −1.095 | held |  | 5, 5, 5 |
| Po 55 | 1.928 | 6.834 | 1.095 | held |  | 5, 5, 5 |
| Po 56 | 2.661 | 0.216 | 1.572 | held |  | 5, 5, 5 |
| Po 57 | 0.429 | 2.714 | 3.717 | 0.090 | −0.046 | 5, 5, 5 |
| Po 58 | 4.267 | 7.808 | 4.304 | 0.081 | +0.065 | 5, 5, 5 |
| Po 59 | 2.238 | 10.075 | 6.651 | 0.419 | +0.221 | 5, 4, 4 |
| Po 60 | 2.732 | 3.639 | 6.800 | 0.129 | −0.107 | 5, 4, 4 |

These are the cut slab's bonds that have an atom within 2 Å of the outermost ones, with the same pairs of atoms after relaxing.

| Bond | Count | Mean and range as cut (Å) | Relaxed (Å) |
| --- | --- | --- | --- |
| Pt–O | 16 | 2.002 (2.00) | 1.991 (1.94 to 2.03) |
| Po–O | 20 | 2.205 (2.15 to 2.27) | 2.140 (1.99 to 2.33) |

The surface stress f is the face's pull on the crystal along it. VASP printed these stresses for the slab's lowest point and then for the crystal, where a negative one is tension. x and y are those of the coordinates above, in which the surface cell's edges are (4.588, 0.000) and (0.000, 11.745) Å.

```
  Direction    XX          YY          ZZ          XY          YZ          ZX
  in kB      -6.21548    -7.91364    -2.76727    -0.06109     0.13516    -0.01782

  Direction    XX          YY          ZZ          XY          YZ          ZX
  in kB      -4.10449    -4.12395    -4.42152    -0.06562    -0.32324     0.04203
```

With the slab's cell of 1587.7 Å³, and the 862.4 Å³ that its atoms fill in the crystal, f = −0.01 (σ_slab V_slab − σ_crystal V_crystal)/2A in N/m. So f_xx = −0.01 × (−6.215 × 1587.7 − (−4.104) × 862.4)/(2 × 53.89) = 0.59 N/m, and likewise f_yy = 0.84 and f_xy = 0.00. Its principal values are 0.59 and 0.84 N/m. A positive value means that the face would shrink, and each is the mean of the slab's two sides.

At point 2, one step from the lowest, the slab's stress was:

```
  Direction    XX          YY          ZZ          XY          YZ          ZX
  in kB      -5.78455    -9.70768    -2.97586    -0.07137    -1.02047    -0.13844
```

That step changes a principal value by at most 0.26 N/m.

At the starting geometry the slab's stress on the usual mesh, and then the slab's and the crystal's on the finer mesh, were:

```
  Direction    XX          YY          ZZ          XY          YZ          ZX
  in kB      -7.57835   -11.37401    -3.91075    -0.01339     1.15343    -0.21737

  Direction    XX          YY          ZZ          XY          YZ          ZX
  in kB      -7.58579   -11.39494    -3.92536    -0.01343     1.15183    -0.21709

  Direction    XX          YY          ZZ          XY          YZ          ZX
  in kB      -4.09480    -4.15247    -4.45325    -0.06636    -0.32673     0.04251
```

There f_xx, f_yy and f_xy are 0.79, 1.35 and 0.00 N/m on the usual mesh, and 0.79, 1.35 and 0.00 on the finer. The largest change of a principal value is 0.00 N/m.

The error bar of this face's principal stresses, in N/m, is 0.264 for the last step and 0.002 for the mesh, which combine as √(0.264² + 0.002²) = 0.264. It leaves out the thickness and the held atoms.

### What the slabs give

| Face | DFT (J/m²) | PET-MAD (J/m²) | Ratio | 2γ in DFT (meV/Å²) |
| --- | --- | --- | --- | --- |
| (101) | 0.891 | 0.828 | 1.08 | 111.2 |
| (111) | 1.168 | 1.164 | 1.00 | 145.8 |
| (110) | 1.388 | 1.413 | 0.98 | 173.2 |

The errors of (101) in J/m² are 0.004 for further relaxation, 0.009 for the thickness and 0.000 for the mesh, which combine as √(0.004² + 0.009² + 0.000²) = 0.010. The errors of (111) in J/m² are 0.002 for further relaxation, 0.018 for the thickness and 0.000 for the mesh, which combine as √(0.002² + 0.018² + 0.000²) = 0.018. The errors of (110) in J/m² are 0.004 for further relaxation, 0.003 for the thickness and 0.000 for the mesh, which combine as √(0.004² + 0.003² + 0.000²) = 0.005. The mesh's was found on (110), and is taken for every face. The error bars cover further relaxation, the thickness and the mesh. They don't cover the functional's own error.

The least work that parts the crystal along (101) is that of making two faces, 2γ = 1.782 J/m². A real crack takes more.

### Result

Of the 3 faces calculated in r²SCAN+rVV10, the lowest is (101) at 0.89 ± 0.01 J/m², with O and Po outermost. Its cut breaks 4 Po–O bonds in each surface cell. Making two such faces takes 2γ = 1.78 J/m², or 111 meV/Å². Next come (111) at 1.17 ± 0.02 and (110) at 1.39 ± 0.01 J/m². PET-MAD gives 0.83, 1.16 and 1.41 for these. The error bars cover further relaxation, the thickness and the mesh. They don't cover the functional's own error. In PET-MAD the 12 faces run from 0.83 to 1.72 J/m².

By PET-MAD's energies the equilibrium crystal has the most area on (101) (44% of its area), (111) (18%) and (110) (16%), with a mean of 1.08 J/m².

### Limits

The faces are clean, in vacuum and at 0 K, and have the crystal's own composition. A rearrangement that one shake missed, a reconstruction in a larger cell, another termination or adsorbed molecules could lower them. The relaxation of (101) ended with forces of up to 0.29 eV/Å. Its next step was expected to gain 0.004 J/m², and later ones could gain more. The relaxation of (111) ended with forces of up to 0.23 eV/Å. Its next step was expected to gain 0.002 J/m², and later ones could gain more. The relaxation of (110) ended with forces of up to 0.17 eV/Å. Its next step was expected to gain 0.004 J/m², and later ones could gain more. The two sides of (111) differ, so its energy is their mean. Spin–orbit coupling is left out, though it is strong in Pt and Po.

Further known sources of error: the slab's atoms that were held still.

## Adsorption of small molecules on PoPtO₃, polymorph S1

### Set-up

The slabs are cut from polymorph S1, as DFT relaxed it. Its indices are those of the surface energies.

The adsorption energy is E = E_both − E_slab − E_molecule, which is negative where the molecule binds. It bears on how the crystal takes to air, and on its use as a sensor or a catalyst.

The face is (−1 1 1), on its best cut. It is the upper side of the (111) slab, whose other side differs and isn't searched. It is in a slab of 80 atoms whose surface cell is 7.82 by 10.90 Å at 75.7°, with one molecule in it. The sites are searched in PET-MAD, an open machine-learned potential trained on r²SCAN, with the D3 dispersion correction added. In each try the molecule is turned at random, lowered at a random place until it touches, and relaxed together with 23 of the slab's atoms. Those over 4 Å under the top are held. Water is also started split, as OH and H. A molecule counts as split if its own bonds have changed. After each try the molecule is taken away and the face relaxed again. If that lies over 0.05 eV under the clean face, the molecule has also set off a change of the face, and E_slab is the changed face's energy. A try doesn't count if it gains over 6 eV, if it only swaps an H with the slab, or if the molecule or a piece of it ends over 4.5 Å from the slab.

### The search

PET-MAD returned −490.8631 eV for the clean slab, and the following for the molecules alone.

| Molecule | Energy (eV) | Bonds (Å) |
| --- | --- | --- |
| H₂O | −15.3019 | O–H 0.96, O–H 0.96 |
| CO₂ | −24.7570 | C–O 1.16, C–O 1.16 |
| CO | −16.0395 | O–C 1.13 |
| NH₃ | −20.7768 | N–H 1.01, N–H 1.01, N–H 1.01 |

#### H₂O

The contacts are the shortest distance from each of the molecule's elements to the slab, and name the molecule's atom first. The height is its mean above the face's outermost atom.

| Started | Ended | Energy (eV) | E_slab (eV) | Adsorption energy (eV) | Its bonds (Å) | Closest contacts (Å) | Height (Å) | Face's largest move (Å) | Counts |
| --- | --- | --- | --- | --- | --- | --- | --- | --- | --- |
| split | split | −507.9422 | −490.8631 | −1.777 | O–H 0.96 | H–O 0.96, O–Pt 1.94 | 1.11 | 0.43 | yes |
| split | split | −507.9262 | −490.8631 | −1.761 | O–H 0.96 | H–O 0.96, O–Pt 1.94 | 1.10 | 0.57 | yes, though still falling |
| whole | whole | −507.7917 | −490.8631 | −1.627 | O–H 0.96, O–H 0.98 | H–O 1.92, O–Pt 2.11 | 1.41 | 0.10 | yes |
| whole | whole | −507.7916 | −490.8631 | −1.626 | O–H 0.96, O–H 0.98 | H–O 1.87, O–Pt 2.11 | 1.36 | 0.13 | yes |
| whole | whole | −507.7915 | −490.8631 | −1.626 | O–H 0.96, O–H 0.98 | H–O 1.92, O–Pt 2.11 | 1.40 | 0.11 | yes |
| whole | whole | −507.7912 | −490.8631 | −1.626 | O–H 0.96, O–H 0.98 | H–O 1.91, O–Pt 2.11 | 1.39 | 0.11 | yes |
| whole | whole | −507.7585 | −490.8631 | −1.593 | O–H 0.96, O–H 0.98 | H–O 1.90, O–Pt 2.11 | 1.30 | 0.11 | yes |
| whole | whole | −507.7560 | −490.8631 | −1.591 | O–H 0.96, O–H 0.98 | H–O 1.90, O–Pt 2.11 | 1.32 | 0.13 | yes |
| split | split | −507.7018 | −490.8631 | −1.537 | O–H 0.96 | H–O 0.96, O–Pt 1.95 | 1.13 | 0.40 | yes |
| split | split | −507.0496 | −490.8631 | −0.885 | O–H 0.96 | H–O 0.99, O–Pt 1.90 | 0.12 | 0.48 | yes |
| whole | whole | −507.0412 | −490.8631 | −0.876 | O–H 0.96, O–H 1.00 | H–O 1.64, O–Po 2.55 | 0.64 | 0.14 | yes |
| whole | whole | −507.0399 | −490.8631 | −0.875 | O–H 0.96, O–H 1.00 | H–O 1.65, O–Po 2.56 | 0.64 | 0.16 | yes |
| whole | whole | −507.0390 | −490.8631 | −0.874 | O–H 0.96, O–H 1.00 | H–O 1.66, O–Po 2.57 | 0.71 | 0.13 | yes |
| whole | whole | −506.9174 | −490.8631 | −0.752 | O–H 0.96, O–H 0.98 | H–O 1.85, O–Po 2.67 | 0.31 | 0.53 | yes |
| whole | whole | −506.9024 | −490.8631 | −0.737 | O–H 0.97, O–H 0.97 | H–O 2.27, O–Po 2.68 | 0.16 | 0.50 | yes |
| split | split | −506.8703 | −490.8631 | −0.705 | O–H 1.00 | H–O 0.96, O–Pt 2.03 | −0.26 | 2.03 | yes |
| whole | whole | −506.8664 | −490.8631 | −0.701 | O–H 0.97, O–H 0.97 | H–O 2.40, O–Po 2.57 | −0.06 | 0.15 | yes |
| split | whole | −506.6479 | −490.8631 | −0.483 | O–H 0.96, O–H 0.98 | H–O 1.83, O–O 2.49 | 1.14 | 0.73 | yes |
| whole | whole | −506.4591 | −490.8631 | −0.294 | O–H 0.96, O–H 0.97 | H–O 1.92, O–O 2.78 | 1.06 | 0.09 | yes |
| whole | whole | −506.3826 | −490.8631 | −0.218 | O–H 0.96, O–H 0.96 | H–O 1.99, O–O 2.95 | 1.12 | 0.04 | yes |
| split | split | −506.3268 | −490.8631 | −0.162 | O–H 0.96 | H–Pt 1.60, O–Pt 1.92 | 0.88 | 0.44 | yes |
| split | split | −506.2903 | −490.8631 | −0.125 | O–H 0.97 | H–Pt 1.53, O–Pt 1.98 | 0.72 | 0.61 | yes |
| split | split | −504.7242 | −490.8631 | 1.441 | O–H 0.98 | O–O 1.44, H–Pt 1.55 | 0.20 | 0.44 | yes |
| split | split | −504.6893 | −490.8631 | 1.476 | O–H 0.97 | O–O 1.45, H–Pt 1.56 | 0.70 | 0.56 | yes |
| split | split | −503.8627 | −490.8631 | 2.302 | O–H 0.96 | H–Po 1.84, O–Po 2.08 | 0.52 | 0.59 | yes |
| split | split | −503.8504 | −490.8631 | 2.315 | O–H 0.97 | H–Po 1.88, O–Pt 2.07 | 0.03 | 0.99 | yes, though still falling |
| split | split | −503.2602 | −490.8631 | 2.905 | O–H 0.98 | H–O 0.97, O–O 1.49 | −0.22 | 0.50 | yes |
| split | split | −503.2401 | −490.8631 | 2.925 | O–H 0.98 | O–O 1.46, H–Po 1.83 | 0.07 | 0.36 | yes |

#### CO₂

| Started | Ended | Energy (eV) | E_slab (eV) | Adsorption energy (eV) | Its bonds (Å) | Closest contacts (Å) | Height (Å) | Face's largest move (Å) | Counts |
| --- | --- | --- | --- | --- | --- | --- | --- | --- | --- |
| whole | whole | −516.7057 | −490.8631 | −1.086 | C–O 1.15, C–O 1.18 | O–Pt 2.15, C–O 2.41 | 1.52 | 0.14 | yes |
| whole | whole | −516.7056 | −490.8631 | −1.086 | C–O 1.15, C–O 1.18 | O–Pt 2.15, C–O 2.39 | 1.49 | 0.15 | yes |
| whole | whole | −516.7038 | −490.8631 | −1.084 | C–O 1.15, C–O 1.18 | O–Pt 2.15, C–O 2.40 | 1.49 | 0.16 | yes |
| whole | whole | −516.7018 | −490.8631 | −1.082 | C–O 1.15, C–O 1.19 | O–Pt 2.15, C–O 2.35 | 1.46 | 0.16 | yes |
| whole | whole | −516.5396 | −490.8631 | −0.919 | C–O 1.15, C–O 1.17 | O–Pt 2.19, C–Pt 2.97 | 2.28 | 0.14 | yes |
| whole | whole | −516.5359 | −490.8631 | −0.916 | C–O 1.15, C–O 1.18 | O–Pt 2.19, C–Pt 2.91 | 2.36 | 0.14 | yes |
| whole | whole | −516.2319 | −490.8631 | −0.612 | C–O 1.16, C–O 1.16 | C–O 2.82, O–O 2.95 | 0.60 | 0.07 | yes |
| whole | whole | −516.1756 | −490.8631 | −0.555 | C–O 1.16, C–O 1.16 | C–O 3.00, O–O 3.12 | 1.07 | 0.15 | yes |
| whole | whole | −516.1469 | −490.8631 | −0.527 | C–O 1.16, C–O 1.16 | C–O 2.98, O–O 2.98 | 0.78 | 0.05 | yes |
| whole | whole | −516.1316 | −490.8631 | −0.511 | C–O 1.16, C–O 1.16 | C–O 2.93, O–O 2.98 | 1.03 | 0.07 | yes |
| whole | whole | −516.1070 | −490.8631 | −0.487 | C–O 1.15, C–O 1.17 | C–O 3.02, O–Po 3.08 | 0.99 | 0.07 | yes |
| whole | whole | −516.0312 | −490.8631 | −0.411 | C–O 1.16, C–O 1.16 | O–O 3.08, C–O 3.12 | 1.57 | 0.04 | yes |
| whole | whole | −516.0310 | −490.8631 | −0.411 | C–O 1.16, C–O 1.16 | C–O 2.74, O–O 2.94 | 1.51 | 0.06 | yes |
| whole | whole | −515.8693 | −490.8631 | −0.249 | C–O 1.16, C–O 1.16 | O–O 3.11, C–O 3.36 | 2.01 | 0.05 | yes |

#### CO

| Started | Ended | Energy (eV) | E_slab (eV) | Adsorption energy (eV) | Its bonds (Å) | Closest contacts (Å) | Height (Å) | Face's largest move (Å) | Counts |
| --- | --- | --- | --- | --- | --- | --- | --- | --- | --- |
| whole | whole | −509.6042 | −490.8631 | −2.702 | O–C 1.13 | C–Pt 1.85, O–Pt 2.98 | 1.81 | 0.36 | yes |
| whole | whole | −509.6016 | −490.8631 | −2.699 | O–C 1.13 | C–Pt 1.85, O–Pt 2.98 | 1.85 | 0.42 | yes |
| whole | whole | −507.5063 | −490.8631 | −0.604 | O–C 1.14 | O–Pt 2.09, C–Pt 3.20 | 1.85 | 0.17 | yes |
| whole | whole | −507.5062 | −490.8631 | −0.604 | O–C 1.14 | O–Pt 2.08, C–Pt 3.22 | 1.92 | 0.17 | yes |
| whole | whole | −507.5045 | −490.8631 | −0.602 | O–C 1.14 | O–Pt 2.09, C–Pt 3.20 | 1.88 | 0.20 | yes |
| whole | whole | −507.5038 | −490.8631 | −0.601 | O–C 1.14 | O–Pt 2.08, C–Pt 3.21 | 1.96 | 0.22 | yes |
| whole | whole | −507.1794 | −490.8631 | −0.277 | O–C 1.12 | O–O 3.15, C–Po 3.17 | 0.73 | 0.07 | yes |
| whole | whole | −507.1786 | −490.8631 | −0.276 | O–C 1.12 | C–Po 3.01, O–O 3.23 | 0.67 | 0.07 | yes |
| whole | whole | −507.1698 | −490.8631 | −0.267 | O–C 1.13 | C–O 3.14, O–O 3.25 | 0.75 | 0.07 | yes |
| whole | whole | −507.1688 | −490.8631 | −0.266 | O–C 1.13 | O–O 3.19, C–Pt 3.22 | 0.86 | 0.08 | yes |
| whole | whole | −507.1302 | −490.8631 | −0.228 | O–C 1.12 | C–O 2.94, O–O 3.53 | 1.23 | 0.04 | yes |
| whole | whole | −507.1213 | −490.8631 | −0.219 | O–C 1.13 | O–O 3.27, C–O 3.46 | 1.37 | 0.06 | yes |
| whole | whole | −507.0243 | −490.8631 | −0.122 | O–C 1.13 | C–O 3.28, O–O 3.47 | 1.88 | 0.02 | yes |
| whole | whole | −507.0172 | −490.8631 | −0.115 | O–C 1.13 | O–O 3.20, C–O 3.21 | 1.85 | 0.04 | yes |

#### NH₃

| Started | Ended | Energy (eV) | E_slab (eV) | Adsorption energy (eV) | Its bonds (Å) | Closest contacts (Å) | Height (Å) | Face's largest move (Å) | Counts |
| --- | --- | --- | --- | --- | --- | --- | --- | --- | --- |
| whole | whole | −513.9807 | −490.8631 | −2.341 | N–H 1.01, N–H 1.01, N–H 1.02 | N–Pt 2.06, H–O 2.25 | 1.60 | 0.15 | yes |
| whole | whole | −513.9774 | −490.8631 | −2.337 | N–H 1.01, N–H 1.01, N–H 1.02 | N–Pt 2.06, H–O 2.24 | 1.57 | 0.16 | yes |
| whole | whole | −513.9769 | −490.8631 | −2.337 | N–H 1.01, N–H 1.01, N–H 1.02 | N–Pt 2.06, H–O 2.31 | 1.60 | 0.16 | yes |
| whole | whole | −513.9712 | −490.8631 | −2.331 | N–H 1.01, N–H 1.01, N–H 1.02 | N–Pt 2.06, H–O 2.29 | 1.57 | 0.15 | yes |
| whole | whole | −513.9671 | −490.8631 | −2.327 | N–H 1.01, N–H 1.01, N–H 1.02 | N–Pt 2.06, H–O 2.31 | 1.55 | 0.14 | yes |
| whole | whole | −513.9482 | −490.8631 | −2.308 | N–H 1.01, N–H 1.01, N–H 1.01 | N–Pt 2.06, H–Pt 2.56 | 1.59 | 0.16 | yes |
| whole | whole | −512.8511 | −490.8631 | −1.211 | N–H 1.01, N–H 1.01, N–H 1.01 | N–Po 2.46, H–O 2.48 | 0.10 | 0.14 | yes |
| whole | whole | −512.6784 | −490.8631 | −1.038 | N–H 1.01, N–H 1.01, N–H 1.03 | H–O 1.85, N–Po 2.55 | 0.78 | 0.11 | yes |
| whole | whole | −512.6729 | −490.8631 | −1.033 | N–H 1.01, N–H 1.01, N–H 1.03 | H–O 1.87, N–Po 2.54 | 0.68 | 0.11 | yes |
| whole | whole | −512.6334 | −490.8631 | −0.993 | N–H 1.01, N–H 1.02, N–H 1.02 | H–O 2.33, N–Po 2.61 | 0.39 | 0.41 | yes |
| whole | whole | −512.6324 | −490.8631 | −0.992 | N–H 1.01, N–H 1.02, N–H 1.02 | H–O 2.35, N–Po 2.60 | 0.39 | 0.36 | yes |
| whole | whole | −512.4224 | −490.8631 | −0.782 | N–H 1.01, N–H 1.01, N–H 1.01 | H–O 2.35, N–Po 2.50 | 1.12 | 0.82 | yes |
| whole | whole | −511.7697 | −490.8631 | −0.130 | N–H 1.01, N–H 1.01, N–H 1.01 | H–O 2.27, N–O 3.25 | 2.06 | 0.04 | yes |
| whole | whole | −511.7679 | −490.8631 | −0.128 | N–H 1.01, N–H 1.01, N–H 1.01 | H–O 2.47, N–O 3.31 | 1.83 | 0.04 | yes |

For the most strongly bound try, CO, E = −509.6042 − (−490.8631) − (−16.0395) = −2.702 eV. The whole search took 10 minutes on a machine with 60 CPU cores.

### The check in DFT

These lowest tries are run as they are in r²SCAN+rVV10, with a dipole correction, a 600 eV cutoff and a 3×2×1 mesh. Forces remain, since DFT relaxes nothing here and the held atoms never moved. For the clean slab VASP printed:

```
       N       E                     dE             d eps       ncg     rms          rms(c)
DAV:   1    -0.209069955212E+04   -0.20907E+04   -0.20407E-04  3750   0.541E-02    0.280E-02
DAV:   2    -0.209069955768E+04   -0.55622E-05   -0.25033E-05  3000   0.359E-02    0.270E-02
DAV:   3    -0.209069955488E+04    0.27996E-05   -0.14646E-05  2670   0.205E-02    0.253E-02
DAV:   4    -0.209069955455E+04    0.33496E-06   -0.84884E-06  2580   0.198E-02    0.207E-02
DAV:   5    -0.209069956017E+04   -0.56218E-05   -0.74623E-06  2385   0.152E-02
   1 F= -.20906996E+04 E0= -.20906996E+04  d E =-.159191E-17

  FREE ENERGIE OF THE ION-ELECTRON SYSTEM (eV)
  ---------------------------------------------------
  free  energy   TOTEN  =     -2090.69956017 eV

  energy  without entropy=    -2090.69956017  energy(sigma->0) =    -2090.69956017

 dipolmoment           0.000000      0.000000      0.153591 electrons x Angstroem
```

With CO:

```
       N       E                     dE             d eps       ncg     rms          rms(c)
DAV:   1    -0.210974380423E+04   -0.21097E+04   -0.16976E+01  6030   0.172E+01    0.342E+01
DAV:   2    -0.210948545875E+04    0.25835E+00   -0.18463E+00  7290   0.596E+00    0.984E+00
DAV:   3    -0.210950640269E+04   -0.20944E-01   -0.30860E-01  7605   0.207E+00    0.257E+00
DAV:   4    -0.210951093729E+04   -0.45346E-02   -0.40445E-02  7455   0.827E-01    0.102E+00
DAV:   5    -0.210951265990E+04   -0.17226E-02   -0.64058E-03  7605   0.334E-01    0.589E-01
DAV:   6    -0.210951334105E+04   -0.68115E-03   -0.18359E-03  7140   0.193E-01    0.223E-01
DAV:   7    -0.210951349945E+04   -0.15840E-03   -0.39859E-04  4470   0.938E-02    0.791E-02
DAV:   8    -0.210951359301E+04   -0.93566E-04   -0.88407E-05  3105   0.570E-02    0.363E-02
DAV:   9    -0.210951369748E+04   -0.10447E-03   -0.50777E-05  3045   0.378E-02    0.989E-03
DAV:  10    -0.210951375552E+04   -0.58036E-04   -0.35989E-05  2940   0.325E-02
   1 F= -.21095138E+04 E0= -.21095138E+04  d E =-.322840E-11

  FREE ENERGIE OF THE ION-ELECTRON SYSTEM (eV)
  ---------------------------------------------------
  free  energy   TOTEN  =     -2109.51375552 eV

  energy  without entropy=    -2109.51375552  energy(sigma->0) =    -2109.51375552

 dipolmoment           0.000000      0.000000      0.102298 electrons x Angstroem

 POSITION                                       TOTAL-FORCE (eV/Angst)
 -----------------------------------------------------------------------------------
      1.27750      3.52114     22.86747        -0.358748      0.053315     -0.782873
      5.90541      1.18099      7.41344        -0.013175     -0.029119      0.310130
      4.38179      3.75378      7.75110        -0.271392      0.636956      0.091559
      7.25086      9.49038      8.50861         0.118944      0.109366      0.136434
      1.80017      4.20696      8.68241        -0.079823     -0.082777     -0.223285
      8.17749      6.62468      8.80066        -0.046347      0.022794      0.273548
      4.82484      8.78411      8.62978        -0.203321      0.575887      0.328295
      0.63703      0.63190      9.07909        -0.158968     -0.003885      0.169853
      5.78309      5.83513      9.15766         0.057817      0.089292     -0.005615
      5.99602      0.85041      9.95562         0.050147      0.024146      0.285196
      9.75224      8.83103     10.22302        -0.035185     -0.001263      0.104754
      4.34939      3.53064     10.31954        -0.010333      0.005008      0.221276
      5.79280     10.53401     10.80025        -0.015286     -0.057296      0.108353
      8.20669      5.18245     10.98405        -0.063845     -0.111559      0.136458
      1.54041      2.53562     11.28869        -0.010357      0.108637      0.112860
      4.48112      8.14350     12.01897        -0.041718      0.113933     -0.001551
      6.87517      2.85257     12.03977         0.126954     -0.035533      0.016353
      5.41518      5.24998     12.32419        -0.017887     -0.028285      0.024283
      2.03000      7.38634     12.35112         0.095444      0.013517      0.327103
      8.39248      9.78335     12.63494         0.029235      0.036869      0.055504
      2.96403      4.49260     12.65613        -0.076503      0.035587      0.090146
      5.94101     10.13444     13.38347        -0.126908      0.071654     -0.052088
      6.94482      7.51606     13.68916        -0.040783     -0.124173      0.037631
      1.72074      2.17321     13.84815        -0.084477     -0.041756      0.041617
      3.03377      9.15602     14.30485         0.153939     -0.273596      0.146076
      5.63155      3.81326     14.46450        -0.180943     -0.008641     -0.528892
      6.63564      1.19513     14.76970         0.077345     -0.145680     -0.180364
      1.79021      6.83675     15.49743         0.078550     -0.058855      0.167587
      4.18426      1.54582     15.51822        -0.192797     -0.029843     -0.006953
      2.72427      3.94323     15.80264         0.044712     -0.050913      0.420784
      7.16108      6.07959     15.82957        -0.026084     -0.116382     -0.135034
      5.70157      8.47660     16.11340        -0.333623      0.059489     -0.551602
      8.09510      3.18585     16.13459         0.240252      0.077698     -0.120598
      3.25010      8.82769     16.86193        -0.113589     -0.557088      0.038726
      4.37395      6.15906     17.08494         0.157464      0.276166      0.105378
      6.83924      0.88624     17.32871        -0.047769      0.122037      0.193837
      7.85850      7.70430     17.77086        -0.103625     -0.034788     -0.202034
      2.96120      2.50626     17.96502        -0.166525     -0.315693      0.229935
      6.62368     10.44422     18.22243        -0.049682     -0.143563     -0.164544
      7.22017      5.59814     19.19501         0.041507      0.268393     -0.032975
      4.28243     10.37228     19.30475        -0.019809      0.507029      0.200506
      7.97797      2.69344     19.27020        -0.071264      0.200275     -0.017461
      4.68795      4.91271     19.21870        -0.003814     -0.145066     -0.094145
      3.54519      7.15847     19.77119         0.282621     -0.028399      0.045189
      5.34690      2.15926     19.40375         0.025466     -0.173764     -0.068736
      8.97917      7.88442     20.18125        -0.046907     -0.064745      0.044381
      1.79121      4.87061     20.62886         0.118924      0.231101     -0.529693
      7.57713     10.51089     20.59251         0.214187      0.327815      0.063175
      7.52545      1.59248     21.59229        -0.211173     -0.237505     -0.320734
      1.61877      3.65982     23.93834         0.228779      0.055025      0.621454
      5.14192      2.29778      8.85607        -0.042882     -0.160540     -0.322165
      6.47433      7.68660      8.89707         0.104463     -0.389749     -0.645574
      7.67194      1.76149     10.55279         0.041407     -0.206453     -0.019307
      9.01417      7.01725     10.59095         0.020292      0.083655     -0.183913
      2.37752      1.03535     12.33708        -0.067534      0.596055     -0.145800
      3.72247      6.31801     12.33764        -0.096813      0.022770     -0.106343
      4.94314      0.38196     14.07636         0.042460      0.099359     -0.069897
      6.28813      5.66460     14.07695        -0.009120     -0.043377     -0.097698
     10.19926     10.29370     15.81553        -0.264337      0.715127      0.759420
      8.85354      5.01126     15.81610         0.003247     -0.090395      0.026999
      4.94712      9.56720     17.60844         0.097816     -0.001119     -0.043977
      3.64711      4.36171     17.55973         0.106216     -0.075012      0.192746
      7.70537      9.07171     19.20334         0.181356      0.245605      0.052837
      6.34099      3.84688     19.20163        -0.109290     -0.068624      0.159604
      2.79968      8.99468     19.87778        -0.233373     -0.072010     -0.221996
      8.55186      3.22533     21.12860         0.225284     -0.511387      0.510437
      9.31335     10.08133      8.39045        -0.039005     -0.135101     -0.350064
      2.74875      0.16251      8.78340         0.055564     -0.209619     -0.119507
      7.64023      4.51343      9.05082         0.245494      0.118485      0.301669
      3.69195      5.12177      9.07932         0.277799     -0.712776     -0.147614
      6.56546      8.64924     11.90440         0.286909     -0.548531     -0.274884
      2.65552      9.47799     12.21418        -0.085787      0.006783     -0.293436
      4.79076      3.15814     12.45942         0.047298      0.391281     -0.112932
      8.70151      3.98594     12.77076         0.156956     -0.020795      0.078895
      3.87455      7.34249     15.38286        -0.308007      0.559655     -1.355255
      7.78660      8.17124     15.69264         0.227860     -0.034270      0.263521
      2.09985      1.85139     15.93788        -0.120278      0.203234      0.043091
      6.01060      2.67919     16.24922         0.466738     -0.751805      0.762072
      9.34519      6.03648     19.02579        -0.195440     -0.074749      0.533612
      5.42803      6.94123     18.82687        -0.095095     -0.338854     -0.254685
      6.91921      0.79354     19.79455         0.027748      0.338190      0.167319
      3.35038      1.27939     19.73352         0.132427     -0.056856     -0.216377
 -----------------------------------------------------------------------------------
    total drift:                               -0.011821      0.022169      0.149755
```

For CO alone:

```
  FREE ENERGIE OF THE ION-ELECTRON SYSTEM (eV)
  ---------------------------------------------------
  free  energy   TOTEN  =       -16.20059487 eV

  energy  without entropy=      -16.20059487  energy(sigma->0) =      -16.20059487
```

So E = −2109.5138 − (−2090.6996) − (−16.2006) = −2.614 eV, against PET-MAD's −2.702. The largest force on the molecule's atoms is 0.86 eV/Å.

With H₂O, split:

```
       N       E                     dE             d eps       ncg     rms          rms(c)
DAV:   1    -0.210723065706E+04   -0.21072E+04   -0.22667E-02  7140   0.197E+00    0.646E-01
DAV:   2    -0.210722038630E+04    0.10271E-01   -0.30314E-02  7215   0.149E+00    0.424E-01
DAV:   3    -0.210721904659E+04    0.13397E-02   -0.74748E-03  6825   0.333E-01    0.216E-01
DAV:   4    -0.210721903411E+04    0.12480E-04   -0.10318E-03  6030   0.113E-01    0.146E-01
DAV:   5    -0.210721898104E+04    0.53071E-04   -0.96780E-05  3135   0.556E-02    0.102E-01
DAV:   6    -0.210721891999E+04    0.61045E-04   -0.10137E-04  3090   0.932E-02    0.373E-02
DAV:   7    -0.210721895638E+04   -0.36390E-04   -0.11905E-04  2745   0.538E-02    0.276E-02
DAV:   8    -0.210721894821E+04    0.81781E-05   -0.61453E-05  2505   0.411E-02
   1 F= -.21072189E+04 E0= -.21072189E+04  d E =-.264928E-15

  FREE ENERGIE OF THE ION-ELECTRON SYSTEM (eV)
  ---------------------------------------------------
  free  energy   TOTEN  =     -2107.21894821 eV

  energy  without entropy=    -2107.21894821  energy(sigma->0) =    -2107.21894821

 dipolmoment           0.000000      0.000000      0.268283 electrons x Angstroem

 POSITION                                       TOTAL-FORCE (eV/Angst)
 -----------------------------------------------------------------------------------
      2.34660      4.08862     22.77852         0.006996      0.233281      0.045174
      7.67505      1.37090     22.39435        -0.141495      0.102325      0.182125
      5.90541      1.18099      7.41344        -0.013910     -0.025145      0.307377
      4.38179      3.75378      7.75110        -0.273313      0.640935      0.094400
      7.25086      9.49038      8.50861         0.115679      0.101282      0.144176
      1.80017      4.20696      8.68241        -0.085026     -0.076224     -0.222985
      8.17749      6.62468      8.80066        -0.044082      0.017116      0.278502
      4.82484      8.78411      8.62978        -0.204962      0.574478      0.331259
      0.63703      0.63190      9.07909        -0.155246     -0.003034      0.179248
      5.78309      5.83513      9.15766         0.059469      0.088182     -0.004989
      5.99602      0.85041      9.95562         0.050445      0.019186      0.301050
      9.75224      8.83103     10.22302        -0.029825      0.001330      0.124808
      4.34939      3.53064     10.31954        -0.008461      0.005907      0.249741
      5.79280     10.53401     10.80025        -0.017466     -0.064761      0.119976
      8.20669      5.18245     10.98405        -0.065070     -0.111618      0.133170
      1.54041      2.53562     11.28869        -0.008629      0.103991      0.117039
      4.48112      8.14350     12.01897        -0.047434      0.120203      0.012033
      6.87517      2.85257     12.03977         0.113344     -0.032963      0.030411
      5.41518      5.24998     12.32419        -0.025007     -0.042588      0.030103
      2.03000      7.38634     12.35112         0.100171      0.019738      0.339522
      8.39248      9.78335     12.63494         0.034165      0.036580      0.061039
      2.96403      4.49260     12.65613        -0.069689      0.037156      0.088328
      5.94101     10.13444     13.38347        -0.112391      0.075164     -0.042106
      6.94482      7.51606     13.68916        -0.040081     -0.128387      0.044030
      1.72074      2.17321     13.84815        -0.091310     -0.043425      0.025373
      3.03377      9.15602     14.30485         0.062174     -0.100364      0.288093
      5.63155      3.81326     14.46450        -0.151760     -0.041095     -0.375560
      6.63564      1.19513     14.76970         0.069187     -0.097901     -0.066198
      1.79021      6.83675     15.49743         0.073023     -0.080626      0.152215
      4.18426      1.54582     15.51822        -0.173932     -0.046772     -0.016075
      2.72427      3.94323     15.80264         0.021844     -0.084284      0.432362
      7.16108      6.07959     15.82957        -0.036850     -0.121914     -0.155944
      5.70157      8.47660     16.11340        -0.290291     -0.004731     -0.609187
      8.09510      3.18585     16.13459         0.169276     -0.019201     -0.098621
      3.25010      8.82769     16.86193        -0.098475     -0.496421     -0.001831
      4.37395      6.15906     17.08494         0.096907      0.260953     -0.013173
      6.83924      0.88624     17.32871         0.038627     -0.149853      0.394732
      7.84677      7.68824     17.77827        -0.147472      0.051515     -0.294792
      2.97876      2.49399     17.96498        -0.186951     -0.238486      0.067009
      6.63854     10.41978     18.23344        -0.127359     -0.167033     -0.223653
      7.25558      5.60138     19.28168         0.014179      0.347314     -0.075937
      4.27987     10.40490     19.28175        -0.030016      0.430474      0.171786
      7.98428      2.66586     19.28437        -0.085955      0.115069     -0.349262
      4.73286      4.90063     19.19740        -0.107642     -0.062382     -0.072650
      3.58198      7.13372     19.78207         0.433675     -0.212261      0.008397
      5.38652      2.16102     19.36837        -0.293743      0.061330     -0.166733
      9.01957      7.87141     20.19644        -0.030068     -0.143897      0.038992
      1.88409      4.82428     20.61507         0.180294      0.407081     -0.474478
      7.67352     10.53076     20.58699         0.140991      0.151484     -0.009338
      8.08479      1.30864     21.52702         0.038503     -0.286886     -0.405427
      1.95042      3.21335     22.74182         0.243541     -0.129997      0.033215
      5.14192      2.29778      8.85607        -0.045072     -0.153290     -0.325806
      6.47433      7.68660      8.89707         0.108262     -0.394873     -0.654790
      7.67194      1.76149     10.55279         0.045834     -0.195344     -0.018257
      9.01417      7.01725     10.59095         0.023738      0.074804     -0.183544
      2.37752      1.03535     12.33708        -0.068961      0.602709     -0.155024
      3.72247      6.31801     12.33764        -0.100885      0.007761     -0.147014
      4.94314      0.38196     14.07636         0.004327      0.100373     -0.101641
      6.28813      5.66460     14.07695         0.016388     -0.018703     -0.097310
     10.19926     10.29370     15.81553        -0.005016      0.215769      0.422237
      8.85354      5.01126     15.81610         0.024895     -0.061795     -0.014094
      4.95738      9.56797     17.60850         0.202207      0.107640      0.040614
      3.66117      4.35463     17.55546         0.210895     -0.134952      0.188942
      7.73752      9.06668     19.21586         0.243879      0.269599      0.033924
      6.38879      3.84165     19.21204         0.081736     -0.449160      0.185963
      2.84578      8.97260     19.89442        -0.317896      0.065548     -0.374701
      1.13881      3.02930     20.99381        -0.213510     -0.157465      0.216513
      9.31335     10.08133      8.39045        -0.038051     -0.138914     -0.347534
      2.74875      0.16251      8.78340         0.049651     -0.214973     -0.110314
      7.64023      4.51343      9.05082         0.249096      0.127909      0.302944
      3.69195      5.12177      9.07932         0.273533     -0.701674     -0.146523
      6.56546      8.64924     11.90440         0.286186     -0.554138     -0.269952
      2.65552      9.47799     12.21418        -0.103193      0.008415     -0.364275
      4.79076      3.15814     12.45942         0.028607      0.401296     -0.158540
      8.70151      3.98594     12.77076         0.167541     -0.005741      0.097351
      3.87455      7.34249     15.38286        -0.248760      0.506780     -1.190131
      7.78660      8.17124     15.69264         0.149753     -0.097947      0.475895
      2.09985      1.85139     15.93788         0.029561      0.205936      0.169793
      6.01060      2.67919     16.24922         0.131054     -0.065050      0.402023
      1.55563      6.02514     19.04089        -0.135834     -0.212532      0.771958
      5.45908      6.92250     18.81496        -0.114899     -0.398438     -0.098755
      6.91653      0.73281     19.54777         0.210286      0.172860      0.379985
      3.33682      1.29985     19.76073        -0.013930      0.097765     -0.076681
 -----------------------------------------------------------------------------------
    total drift:                                0.045358      0.028536      0.024827
```

For H₂O alone:

```
  FREE ENERGIE OF THE ION-ELECTRON SYSTEM (eV)
  ---------------------------------------------------
  free  energy   TOTEN  =       -15.06444121 eV

  energy  without entropy=      -15.06444121  energy(sigma->0) =      -15.06444121
```

So E = −2107.2189 − (−2090.6996) − (−15.0644) = −1.455 eV, against PET-MAD's −1.777. The largest force on the molecule's atoms is 0.28 eV/Å.

With H₂O:

```
       N       E                     dE             d eps       ncg     rms          rms(c)
DAV:   1    -0.211796840461E+04   -0.21180E+04   -0.12129E+01  6885   0.338E+01    0.386E+01
DAV:   2    -0.289950141404E+04   -0.78153E+03   -0.18584E+02  7530   0.125E+02    0.263E+02
DAV:   3    -0.214201333290E+04    0.75749E+03   -0.44352E+02  7545   0.746E+01    0.857E+01
DAV:   4    -0.217994042431E+04   -0.37927E+02   -0.54571E+01  7305   0.302E+01    0.118E+02
DAV:   5    -0.217483186543E+04    0.51086E+01   -0.15557E+01  7320   0.964E+00    0.107E+02
DAV:   6    -0.214254272659E+04    0.32289E+02   -0.10198E+01  7545   0.888E+00    0.800E+01
DAV:   7    -0.212647120827E+04    0.16072E+02   -0.11642E+01  7335   0.659E+00    0.592E+01
DAV:   8    -0.212253220519E+04    0.39390E+01   -0.18096E+01  7350   0.649E+00    0.502E+01
DAV:   9    -0.211952646843E+04    0.30057E+01   -0.15045E+01  7335   0.653E+00    0.422E+01
DAV:  10    -0.211266845327E+04    0.68580E+01   -0.93960E+00  7290   0.716E+00    0.262E+01
DAV:  11    -0.210943210344E+04    0.32363E+01   -0.93022E+00  7290   0.769E+00    0.184E+01
DAV:  12    -0.210980374821E+04   -0.37164E+00   -0.46964E+00  7170   0.459E+00    0.185E+01
DAV:  13    -0.210944357023E+04    0.36018E+00   -0.12577E+00  7380   0.247E+00    0.163E+01
DAV:  14    -0.210952544284E+04   -0.81873E-01   -0.91746E-01  7200   0.328E+00    0.174E+01
DAV:  15    -0.210885949924E+04    0.66594E+00   -0.68342E+00  7185   0.458E+00    0.168E+01
DAV:  16    -0.210858880434E+04    0.27069E+00   -0.32484E+00  7380   0.383E+00    0.148E+01
DAV:  17    -0.210851153229E+04    0.77272E-01   -0.48534E-01  7470   0.244E+00    0.143E+01
DAV:  18    -0.210858959263E+04   -0.78060E-01   -0.17846E-01  7290   0.148E+00    0.143E+01
DAV:  19    -0.210852729448E+04    0.62298E-01   -0.30521E-01  7260   0.218E+00    0.138E+01
DAV:  20    -0.210853084252E+04   -0.35480E-02   -0.79455E-01  7380   0.203E+00    0.132E+01
DAV:  21    -0.210837520827E+04    0.15563E+00   -0.20834E-01  7260   0.157E+00    0.125E+01
DAV:  22    -0.210827911024E+04    0.96098E-01   -0.68787E-02  7455   0.771E-01    0.119E+01
DAV:  23    -0.210813847698E+04    0.14063E+00   -0.19943E-02  7290   0.518E-01    0.113E+01
DAV:  24    -0.210792634624E+04    0.21213E+00   -0.26324E-01  7155   0.137E+00    0.991E+00
DAV:  25    -0.210758129363E+04    0.34505E+00   -0.49463E-01  7170   0.205E+00    0.792E+00
DAV:  26    -0.210753762088E+04    0.43673E-01   -0.13152E-01  7290   0.102E+00    0.722E+00
DAV:  27    -0.210751208136E+04    0.25540E-01   -0.15161E-02  7260   0.481E-01    0.681E+00
DAV:  28    -0.210747962999E+04    0.32451E-01   -0.11705E-02  6870   0.419E-01    0.654E+00
DAV:  29    -0.210740901658E+04    0.70613E-01   -0.34129E-02  7050   0.100E+00    0.545E+00
DAV:  30    -0.210738124970E+04    0.27767E-01   -0.12624E-01  7080   0.194E+00    0.387E+00
DAV:  31    -0.210736392168E+04    0.17328E-01   -0.79044E-02  6810   0.863E-01    0.345E+00
DAV:  32    -0.210736469745E+04   -0.77577E-03   -0.14611E-02  7200   0.500E-01    0.322E+00
DAV:  33    -0.210735226192E+04    0.12436E-01   -0.60964E-03  6975   0.354E-01    0.299E+00
DAV:  34    -0.210732419722E+04    0.28065E-01   -0.54821E-03  6810   0.555E-01    0.266E+00
DAV:  35    -0.210729241182E+04    0.31785E-01   -0.16674E-02  6975   0.682E-01    0.225E+00
DAV:  36    -0.210728827447E+04    0.41373E-02   -0.15126E-02  7200   0.301E-01    0.215E+00
DAV:  37    -0.210728786128E+04    0.41319E-03   -0.77035E-04  5610   0.289E-01    0.206E+00
DAV:  38    -0.210727123233E+04    0.16629E-01   -0.35804E-03  6135   0.617E-01    0.180E+00
DAV:  39    -0.210724934164E+04    0.21891E-01   -0.33775E-02  6990   0.139E+00    0.127E+00
DAV:  40    -0.210725309754E+04   -0.37559E-02   -0.29163E-02  6720   0.430E-01    0.998E-01
DAV:  41    -0.210725267500E+04    0.42254E-03   -0.21587E-03  6630   0.155E-01    0.973E-01
DAV:  42    -0.210725085670E+04    0.18183E-02   -0.37144E-04  4350   0.359E-01    0.857E-01
DAV:  43    -0.210725161113E+04   -0.75443E-03   -0.34085E-03  6675   0.597E-01    0.782E-01
DAV:  44    -0.210725042291E+04    0.11882E-02   -0.41807E-03  6780   0.210E-01    0.643E-01
DAV:  45    -0.210724898074E+04    0.14422E-02   -0.72903E-04  5520   0.140E-01    0.589E-01
DAV:  46    -0.210724800360E+04    0.97714E-03   -0.29970E-04  3840   0.800E-02    0.551E-01
DAV:  47    -0.210724402968E+04    0.39739E-02   -0.43225E-03  6210   0.379E-01    0.433E-01
DAV:  48    -0.210724382804E+04    0.20163E-03   -0.19581E-03  6735   0.125E-01    0.422E-01
DAV:  49    -0.210724343288E+04    0.39517E-03   -0.20387E-04  3960   0.770E-02    0.374E-01
DAV:  50    -0.210724321400E+04    0.21888E-03   -0.15365E-04  3405   0.535E-02    0.339E-01
DAV:  51    -0.210724294681E+04    0.26719E-03   -0.86082E-05  3270   0.693E-02    0.295E-01
DAV:  52    -0.210724220729E+04    0.73952E-03   -0.24414E-04  4200   0.180E-01    0.213E-01
DAV:  53    -0.210724203610E+04    0.17119E-03   -0.65077E-04  4845   0.778E-02    0.188E-01
DAV:  54    -0.210724200297E+04    0.33130E-04   -0.90423E-05  2715   0.479E-02
   1 F= -.21072420E+04 E0= -.21072420E+04  d E =-.360303E-42

  FREE ENERGIE OF THE ION-ELECTRON SYSTEM (eV)
  ---------------------------------------------------
  free  energy   TOTEN  =     -2107.24200297 eV

  energy  without entropy=    -2107.24200297  energy(sigma->0) =    -2107.24200297

 dipolmoment           0.000000      0.000000     -0.331304 electrons x Angstroem

 POSITION                                       TOTAL-FORCE (eV/Angst)
 -----------------------------------------------------------------------------------
      1.99345      4.58977     22.48506         0.051874      0.139598     -0.038823
      1.06928      3.74364     23.43653        -0.034157      0.036084     -0.003017
      5.90541      1.18099      7.41344        -0.011808     -0.028493      0.309556
      4.38179      3.75378      7.75110        -0.269846      0.636035      0.096190
      7.25086      9.49038      8.50861         0.119171      0.109635      0.137350
      1.80017      4.20696      8.68241        -0.078560     -0.081759     -0.223927
      8.17749      6.62468      8.80066        -0.049156      0.019647      0.271405
      4.82484      8.78411      8.62978        -0.201323      0.577548      0.327652
      0.63703      0.63190      9.07909        -0.156507     -0.006065      0.164752
      5.78309      5.83513      9.15766         0.057195      0.088088     -0.004718
      5.99602      0.85041      9.95562         0.045541      0.026633      0.279961
      9.75224      8.83103     10.22302        -0.041007     -0.000619      0.095947
      4.34939      3.53064     10.31954        -0.010909      0.010260      0.203590
      5.79280     10.53401     10.80025        -0.015947     -0.054224      0.091020
      8.20669      5.18245     10.98405        -0.064678     -0.111321      0.123568
      1.54041      2.53562     11.28869        -0.013845      0.109080      0.108904
      4.48112      8.14350     12.01897        -0.040585      0.115132     -0.000355
      6.87517      2.85257     12.03977         0.128556     -0.036800      0.009801
      5.41518      5.24998     12.32419        -0.018918     -0.029110      0.023498
      2.03000      7.38634     12.35112         0.095528      0.014700      0.323423
      8.39248      9.78335     12.63494         0.033152      0.028903      0.045059
      2.96403      4.49260     12.65613        -0.077147      0.035320      0.087026
      5.94101     10.13444     13.38347        -0.129291      0.065043     -0.063710
      6.94482      7.51606     13.68916        -0.035083     -0.107676      0.025913
      1.72074      2.17321     13.84815        -0.083835     -0.045143      0.037614
      3.03377      9.15602     14.30485         0.140511     -0.249301      0.136365
      5.63155      3.81326     14.46450        -0.183135      0.011722     -0.548986
      6.63564      1.19513     14.76970         0.085583     -0.156486     -0.184921
      1.79021      6.83675     15.49743         0.071591     -0.058976      0.182556
      4.18426      1.54582     15.51822        -0.217503     -0.050755     -0.031195
      2.72427      3.94323     15.80264         0.066045     -0.046292      0.492947
      7.16108      6.07959     15.82957        -0.022450     -0.098071     -0.110205
      5.70157      8.47660     16.11340        -0.272803      0.016940     -0.569591
      8.09510      3.18585     16.13459         0.243674      0.078904     -0.142731
      3.25010      8.82769     16.86193        -0.097303     -0.561369      0.026258
      4.37395      6.15906     17.08494         0.131027      0.292866      0.049014
      6.83924      0.88624     17.32871        -0.048836      0.080717      0.223483
      7.86886      7.71502     17.78018        -0.100862      0.009544     -0.255775
      2.98400      2.49843     17.96782        -0.192784     -0.270603      0.113513
      6.62831     10.43161     18.23896        -0.096386     -0.142809     -0.185661
      7.25927      5.59065     19.15610         0.042663      0.276802     -0.055270
      4.27927     10.37678     19.29723         0.000716      0.503596      0.163073
      7.99206      2.68084     19.18753         0.021040      0.373769     -0.027603
      4.71429      4.91057     19.21790         0.021989     -0.150034     -0.121333
      3.57378      7.15569     19.77317         0.378168     -0.108132      0.038675
      5.36767      2.17320     19.44831        -0.170288     -0.162556     -0.080804
      8.99679      7.87357     20.19687        -0.057886     -0.086242     -0.024351
      1.81973      4.91358     20.60244         0.236203      0.395724     -0.516444
      7.61275     10.52148     20.61043         0.148063      0.226792      0.085672
      7.78307      1.55223     21.48635        -0.318928     -0.453217     -0.225791
      1.76849      3.68178     22.77525         0.039324     -0.133861      0.039345
      5.14192      2.29778      8.85607        -0.043778     -0.157245     -0.313564
      6.47433      7.68660      8.89707         0.112202     -0.390784     -0.657118
      7.67194      1.76149     10.55279         0.045147     -0.195966     -0.009312
      9.01417      7.01725     10.59095         0.026340      0.083405     -0.178569
      2.37752      1.03535     12.33708        -0.067955      0.592495     -0.141691
      3.72247      6.31801     12.33764        -0.094533      0.014605     -0.118355
      4.94314      0.38196     14.07636         0.038600      0.110550     -0.059838
      6.28813      5.66460     14.07695        -0.017023     -0.049099     -0.110955
     10.19926     10.29370     15.81553        -0.243322      0.650776      0.713298
      8.85354      5.01126     15.81610         0.009473     -0.123056      0.005616
      4.95160      9.56416     17.61329         0.169121      0.056809      0.007727
      3.65537      4.36077     17.56267         0.115016     -0.141448      0.212985
      7.71036      9.07361     19.22851         0.218692      0.175509      0.016975
      6.36901      3.84142     19.17761        -0.140201     -0.207251      0.078877
      2.81766      8.99114     19.88384        -0.319347      0.036081     -0.283030
      0.94476      3.13319     20.91320        -0.099785     -0.206676      0.071241
      9.31335     10.08133      8.39045        -0.036008     -0.132789     -0.340870
      2.74875      0.16251      8.78340         0.050588     -0.220884     -0.099080
      7.64023      4.51343      9.05082         0.245741      0.114454      0.309561
      3.69195      5.12177      9.07932         0.274847     -0.715163     -0.132004
      6.56546      8.64924     11.90440         0.282606     -0.536760     -0.224594
      2.65552      9.47799     12.21418        -0.082971      0.008225     -0.260910
      4.79076      3.15814     12.45942         0.055055      0.393054     -0.083201
      8.70151      3.98594     12.77076         0.157972     -0.029823      0.099901
      3.87455      7.34249     15.38286        -0.270314      0.570899     -1.292480
      7.78660      8.17124     15.69264         0.183833      0.005497      0.288882
      2.09985      1.85139     15.93788        -0.068998      0.206610      0.121429
      6.01060      2.67919     16.24922         0.421185     -0.664252      0.776472
      1.55165      6.08388     18.97772        -0.192259     -0.180913      0.750745
      5.45332      6.93722     18.81641        -0.118629     -0.330402     -0.211696
      6.92960      0.77208     19.75128         0.232659      0.236242      0.359668
      3.34322      1.29675     19.75037         0.110197     -0.021864     -0.194026
 -----------------------------------------------------------------------------------
    total drift:                               -0.030379      0.003812     -0.106930
```

So E = −2107.2420 − (−2090.6996) − (−15.0644) = −1.478 eV, against PET-MAD's −1.627. The largest force on the molecule's atoms is 0.15 eV/Å.

With CO₂:

```
       N       E                     dE             d eps       ncg     rms          rms(c)
DAV:   1    -0.212471392553E+04   -0.21247E+04   -0.36392E+01  6990   0.319E+01    0.335E+01
DAV:   2    -0.264140319262E+04   -0.51669E+03   -0.58091E+02  7545   0.107E+02    0.228E+02
DAV:   3    -0.213499935954E+04    0.50640E+03   -0.45606E+02  7470   0.594E+01    0.581E+01
DAV:   4    -0.213390415419E+04    0.10952E+01   -0.44226E+01  7245   0.213E+01    0.594E+01
DAV:   5    -0.212939354890E+04    0.45106E+01   -0.21034E+01  7275   0.810E+00    0.500E+01
DAV:   6    -0.212711630395E+04    0.22772E+01   -0.26038E+01  7305   0.576E+00    0.430E+01
DAV:   7    -0.212045880374E+04    0.66575E+01   -0.26012E+01  7605   0.709E+00    0.239E+01
DAV:   8    -0.211956416115E+04    0.89464E+00   -0.59676E+00  7200   0.571E+00    0.207E+01
DAV:   9    -0.211930445477E+04    0.25971E+00   -0.17051E+01  7320   0.478E+00    0.210E+01
DAV:  10    -0.211765800020E+04    0.16465E+01   -0.13753E+01  7290   0.593E+00    0.142E+01
DAV:  11    -0.211745408521E+04    0.20391E+00   -0.11198E+00  7365   0.396E+00    0.130E+01
DAV:  12    -0.211733212366E+04    0.12196E+00   -0.21410E+00  7275   0.469E+00    0.126E+01
DAV:  13    -0.211748925046E+04   -0.15713E+00   -0.77121E-01  7575   0.269E+00    0.129E+01
DAV:  14    -0.211754875499E+04   -0.59505E-01   -0.57036E-01  7560   0.209E+00    0.133E+01
DAV:  15    -0.211735872150E+04    0.19003E+00   -0.11690E+00  7380   0.231E+00    0.119E+01
DAV:  16    -0.211716012547E+04    0.19860E+00   -0.18384E-01  7260   0.162E+00    0.102E+01
DAV:  17    -0.211709021374E+04    0.69912E-01   -0.58627E-02  7455   0.653E-01    0.951E+00
DAV:  18    -0.211704261895E+04    0.47595E-01   -0.88200E-03  7305   0.318E-01    0.888E+00
DAV:  19    -0.211686359724E+04    0.17902E+00   -0.54134E-02  7050   0.112E+00    0.664E+00
DAV:  20    -0.211675674380E+04    0.10685E+00   -0.80698E-02  7365   0.114E+00    0.472E+00
DAV:  21    -0.211675434125E+04    0.24025E-02   -0.31056E-02  7125   0.449E-01    0.453E+00
DAV:  22    -0.211673661297E+04    0.17728E-01   -0.42816E-03  6345   0.323E-01    0.412E+00
DAV:  23    -0.211671583092E+04    0.20782E-01   -0.11241E-02  7050   0.740E-01    0.352E+00
DAV:  24    -0.211668995590E+04    0.25875E-01   -0.11162E-01  7020   0.190E+00    0.210E+00
DAV:  25    -0.211667927460E+04    0.10681E-01   -0.70591E-02  7125   0.836E-01    0.139E+00
DAV:  26    -0.211668023043E+04   -0.95583E-03   -0.91755E-03  7335   0.253E-01    0.131E+00
DAV:  27    -0.211667683709E+04    0.33933E-02   -0.15726E-03  6210   0.228E-01    0.119E+00
DAV:  28    -0.211667527092E+04    0.15662E-02   -0.92838E-04  6210   0.135E-01    0.120E+00
DAV:  29    -0.211667027003E+04    0.50009E-02   -0.14619E-03  5190   0.351E-01    0.122E+00
DAV:  30    -0.211666547695E+04    0.47931E-02   -0.37361E-03  6855   0.309E-01    0.113E+00
DAV:  31    -0.211666463101E+04    0.84593E-03   -0.26437E-03  6840   0.156E-01    0.101E+00
DAV:  32    -0.211666417267E+04    0.45835E-03   -0.19614E-04  4020   0.767E-02    0.978E-01
DAV:  33    -0.211666347045E+04    0.70222E-03   -0.58621E-05  2955   0.587E-02    0.941E-01
DAV:  34    -0.211666074426E+04    0.27262E-02   -0.18168E-03  5955   0.237E-01    0.724E-01
DAV:  35    -0.211666062545E+04    0.11881E-03   -0.12719E-03  5715   0.833E-02    0.659E-01
DAV:  36    -0.211666038181E+04    0.24364E-03   -0.50863E-05  2895   0.397E-02    0.622E-01
DAV:  37    -0.211665978496E+04    0.59685E-03   -0.72601E-05  3090   0.801E-02    0.586E-01
DAV:  38    -0.211665709328E+04    0.26917E-02   -0.38915E-04  3750   0.275E-01    0.415E-01
DAV:  39    -0.211665571003E+04    0.13832E-02   -0.14675E-03  5610   0.169E-01    0.328E-01
DAV:  40    -0.211665528152E+04    0.42851E-03   -0.75025E-04  5580   0.100E-01    0.323E-01
DAV:  41    -0.211665500198E+04    0.27954E-03   -0.14433E-04  3045   0.561E-02    0.306E-01
DAV:  42    -0.211665492453E+04    0.77443E-04   -0.70086E-05  2715   0.468E-02
   1 F= -.21166549E+04 E0= -.21166549E+04  d E =-.215616E-25

  FREE ENERGIE OF THE ION-ELECTRON SYSTEM (eV)
  ---------------------------------------------------
  free  energy   TOTEN  =     -2116.65492453 eV

  energy  without entropy=    -2116.65492453  energy(sigma->0) =    -2116.65492453

 dipolmoment           0.000000      0.000000     -0.241768 electrons x Angstroem

 POSITION                                       TOTAL-FORCE (eV/Angst)
 -----------------------------------------------------------------------------------
      2.19144      4.75360     22.94759        -0.023228     -0.164948      0.002109
      5.90541      1.18099      7.41344        -0.017298     -0.021163      0.299980
      4.38179      3.75378      7.75110        -0.275552      0.640881      0.080559
      7.25086      9.49038      8.50861         0.111798      0.106142      0.139611
      1.80017      4.20696      8.68241        -0.078290     -0.086106     -0.228558
      8.17749      6.62468      8.80066        -0.040667      0.025187      0.275958
      4.82484      8.78411      8.62978        -0.203107      0.563383      0.327731
      0.63703      0.63190      9.07909        -0.157850      0.002300      0.170290
      5.78309      5.83513      9.15766         0.060780      0.092676     -0.002626
      5.99602      0.85041      9.95562         0.050809      0.026223      0.296495
      9.75224      8.83103     10.22302        -0.022430      0.001589      0.139534
      4.34939      3.53064     10.31954        -0.005370     -0.008287      0.270696
      5.79280     10.53401     10.80025        -0.009801     -0.064434      0.148893
      8.20669      5.18245     10.98405        -0.061314     -0.123910      0.187470
      1.54041      2.53562     11.28869        -0.002479      0.122654      0.137635
      4.48112      8.14350     12.01897        -0.037791      0.114193      0.012482
      6.87517      2.85257     12.03977         0.117591     -0.021307      0.050187
      5.41518      5.24998     12.32419        -0.006521     -0.029881      0.047398
      2.03000      7.38634     12.35112         0.098825      0.015172      0.350909
      8.39248      9.78335     12.63494         0.020911      0.046477      0.084598
      2.96403      4.49260     12.65613        -0.079563      0.030610      0.102283
      5.94101     10.13444     13.38347        -0.114664      0.074585     -0.030367
      6.94482      7.51606     13.68916        -0.024818     -0.127675      0.096256
      1.72074      2.17321     13.84815        -0.078706     -0.056794      0.116505
      3.03377      9.15602     14.30485         0.146372     -0.266922      0.222324
      5.63155      3.81326     14.46450        -0.167811     -0.005371     -0.473523
      6.63564      1.19513     14.76970         0.092365     -0.141842     -0.156882
      1.79021      6.83675     15.49743         0.068009     -0.065382      0.195274
      4.18426      1.54582     15.51822        -0.219918     -0.028620      0.008292
      2.72427      3.94323     15.80264         0.069887     -0.051010      0.494442
      7.16108      6.07959     15.82957        -0.014728     -0.104739     -0.098629
      5.70157      8.47660     16.11340        -0.287541      0.038516     -0.542080
      8.09510      3.18585     16.13459         0.240418      0.075201     -0.115095
      3.25010      8.82769     16.86193        -0.131266     -0.574382      0.044714
      4.37395      6.15906     17.08494         0.145928      0.239699      0.122550
      6.83924      0.88624     17.32871        -0.056620      0.107167      0.282618
      7.86657      7.71239     17.77646        -0.095671     -0.006520     -0.224059
      2.97477      2.49904     17.96748        -0.167484     -0.285534      0.172886
      6.62645     10.42926     18.23308        -0.106419     -0.097731     -0.138201
      7.24655      5.59448     19.16001         0.077527      0.218414     -0.059568
      4.27583     10.37210     19.30128        -0.019804      0.478487      0.166255
      7.99022      2.68474     19.20586        -0.064320      0.378687     -0.165555
      4.71027      4.90632     19.21735        -0.012841     -0.150736     -0.093790
      3.55686      7.14670     19.76402         0.339322     -0.124662      0.068918
      5.36128      2.17345     19.46827        -0.184490     -0.151413     -0.098338
      8.98458      7.86869     20.18839        -0.044898     -0.132619      0.038399
      1.82082      4.88060     20.56897         0.279237      0.436408     -0.485939
      7.59851     10.51045     20.61244         0.168761      0.258253      0.062326
      7.76927      1.54906     21.48745        -0.317709     -0.469426     -0.225125
      2.62561      5.77551     23.23177         0.100436      0.258291      0.027268
      1.76712      3.65510     22.82985        -0.015324     -0.002721      0.043351
      5.14192      2.29778      8.85607        -0.031658     -0.169946     -0.336226
      6.47433      7.68660      8.89707         0.102522     -0.383546     -0.650107
      7.67194      1.76149     10.55279         0.034809     -0.233814     -0.041693
      9.01417      7.01725     10.59095         0.017252      0.089091     -0.180141
      2.37752      1.03535     12.33708        -0.048705      0.589917     -0.158052
      3.72247      6.31801     12.33764        -0.106358      0.045656     -0.077987
      4.94314      0.38196     14.07636         0.025230      0.052979     -0.086665
      6.28813      5.66460     14.07695        -0.021486     -0.042079     -0.110567
     10.19926     10.29370     15.81553        -0.222195      0.646682      0.716309
      8.85354      5.01126     15.81610        -0.002519     -0.087455      0.051215
      4.94940      9.56092     17.61436         0.148134      0.029787     -0.022678
      3.65415      4.35872     17.56219         0.100927     -0.124166      0.182848
      7.70353      9.06875     19.22284         0.209897      0.194332      0.026435
      6.36282      3.84075     19.18625        -0.087197     -0.224005      0.131035
      2.80459      8.98345     19.88867        -0.245375      0.051154     -0.326705
      0.93588      3.12507     20.91395        -0.102575     -0.260272      0.102465
      9.31335     10.08133      8.39045        -0.033616     -0.120935     -0.366881
      2.74875      0.16251      8.78340         0.053766     -0.181553     -0.148378
      7.64023      4.51343      9.05082         0.254917      0.098892      0.276405
      3.69195      5.12177      9.07932         0.258011     -0.725734     -0.172045
      6.56546      8.64924     11.90440         0.273308     -0.523620     -0.335121
      2.65552      9.47799     12.21418        -0.098526      0.009925     -0.392917
      4.79076      3.15814     12.45942         0.041108      0.395643     -0.199267
      8.70151      3.98594     12.77076         0.144224     -0.013180     -0.031633
      3.87455      7.34249     15.38286        -0.276953      0.584651     -1.411479
      7.78660      8.17124     15.69264         0.157074      0.001302      0.175445
      2.09985      1.85139     15.93788        -0.080139      0.191262     -0.001975
      6.01060      2.67919     16.24922         0.400806     -0.666887      0.678955
      9.36039      6.07619     18.96405        -0.200047     -0.148840      0.677224
      5.43871      6.93590     18.82406        -0.094480     -0.293088     -0.250985
      6.91041      0.75999     19.76428         0.263539      0.258845      0.363596
      3.32931      1.28906     19.74868         0.123624     -0.028056     -0.229292
 -----------------------------------------------------------------------------------
    total drift:                                0.026881      0.031040      0.186650
```

For CO₂ alone:

```
  FREE ENERGIE OF THE ION-ELECTRON SYSTEM (eV)
  ---------------------------------------------------
  free  energy   TOTEN  =       -25.19075556 eV

  energy  without entropy=      -25.19075556  energy(sigma->0) =      -25.19075556
```

So E = −2116.6549 − (−2090.6996) − (−25.1908) = −0.765 eV, against PET-MAD's −1.086. The largest force on the molecule's atoms is 0.28 eV/Å.

### Result

| Molecule | PET-MAD (eV) | DFT at that geometry, where checked (eV) | Closest contacts (Å) |
| --- | --- | --- | --- |
| CO | −2.70 | −2.61 | C–Pt 1.85, O–Pt 2.98 |
| NH₃ | −2.34 |  | N–Pt 2.06, H–O 2.25 |
| H₂O, split | −1.78 | −1.45 | H–O 0.96, O–Pt 1.94 |
| H₂O | −1.63 | −1.48 | H–O 1.92, O–Pt 2.11 |
| CO₂ | −1.09 | −0.76 | O–Pt 2.15, C–O 2.41 |

DFT differs from PET-MAD by +0.09, +0.32, +0.15 and +0.32 eV. The largest in size, 0.32 eV, is taken as PET-MAD's error bar for the molecules that were checked.

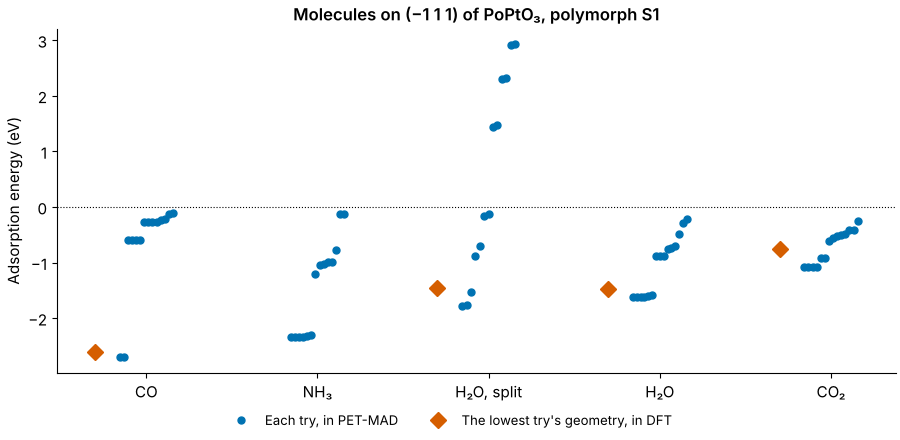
The adsorption energy at the end of each try that counts. Below zero the molecule is bound.

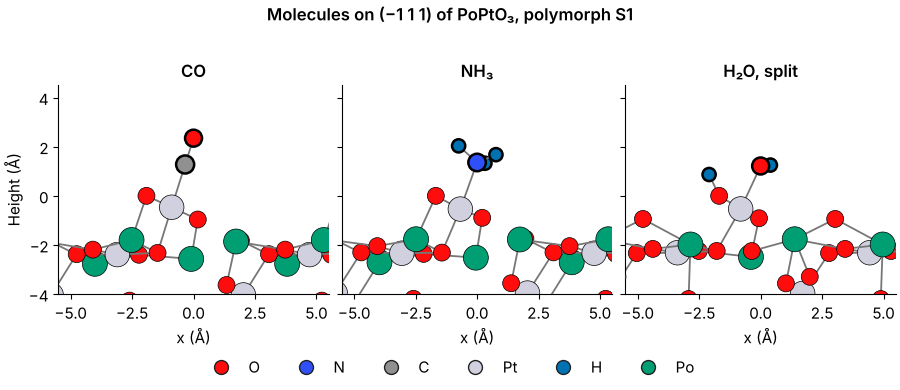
The geometries of the most strongly bound molecules in PET-MAD, seen along y, with a slice of the slab 7.2 Å deep. The molecule's atoms have heavy outlines and are drawn in front, and heights are from the face's outermost atom, which can lie outside the slice.

### Limits

These are static energies at 0 K for one molecule in each cell, with no zero-point energy or entropy. No barrier to splitting was calculated, and a search from random starts can miss the lowest site. Molecules with a spin, such as O₂, were left out, as PET-MAD has none. CO₂ was only started straight, and its lowest try stayed nearly so. Bent and bonded to the face, it might bind far more strongly. Spin–orbit coupling is left out, though it is strong in Pt and Po.

## Native point defects in polymorph S1 of PoPtO₃

### The set-up

The host is state S1. Its space group is Pnma, with 20 atoms in its smallest cell.

Each defect is put in a supercell of 80 atoms, whose edges are 11.15, 11.15 and 11.75 Å and whose angles are 72.2°, 107.8° and 69.2°. A defect lies 11.15 Å from its nearest image. The supercell's vectors are the rows (−2, −1, 0), (−2, 1, 0) and (0, 1, −1) in the small cell's. The cell is held at the perfect crystal's size and shape, as suits a dilute defect, and all the atoms move, with no symmetry imposed.

The energies are from VASP in r²SCAN+rVV10, with plane waves to 420 eV and lighter PAW datasets than the crystal's own relaxation had, as is usual for supercells. The supercell has one k-point, (0.230, −0.230, −0.250), chosen so that the waves of the shortest lattice vectors are small there, which is meant to average a defect level's dispersion. A second point, (0.188, −0.272, −0.250), is used to measure the error of that choice. VASP's output for the small cell, with these settings, ended as follows.

```
       N       E                     dE             d eps       ncg     rms          rms(c)
...
DAV:   2    -0.527613079771E+03    0.19098E+00   -0.81363E-01  6170   0.540E+00    0.542E+00
DAV:   3    -0.527611276062E+03    0.18037E-02   -0.72803E-02  6440   0.138E+00    0.403E+00
DAV:   4    -0.527613352256E+03   -0.20762E-02   -0.22975E-02  6720   0.706E-01    0.109E+00
DAV:   5    -0.527611909019E+03    0.14432E-02   -0.59856E-03  7530   0.404E-01    0.121E+00
DAV:   6    -0.527611963157E+03   -0.54138E-04   -0.76528E-04  5950   0.923E-02    0.933E-01
DAV:   7    -0.527611910138E+03    0.53019E-04   -0.19513E-04  6510   0.637E-02    0.762E-01
DAV:   8    -0.527611964573E+03   -0.54435E-04   -0.13637E-04  7810   0.652E-02    0.214E-01
DAV:   9    -0.527611972617E+03   -0.80440E-05   -0.88374E-06  3290   0.232E-02
   1 F= -.52761197E+03 E0= -.52761197E+03  d E =-.140630E-37

  free  energy   TOTEN  =      -527.61197262 eV
  energy  without entropy=     -527.61197262  energy(sigma->0) =     -527.61197262
```

The perfect supercell's runs took 18 min of wall time on 16 CPU cores. VASP's last iterations for it, and its energy in eV, were these.

```
       N       E                     dE             d eps       ncg     rms          rms(c)
...
DAV:   3    -0.211065945547E+04    0.26843E-01   -0.49089E-02   880   0.737E-01    0.106E+00
DAV:   4    -0.211065911421E+04    0.34126E-03   -0.48360E-02  1056   0.551E-01    0.440E-01
DAV:   5    -0.211065872020E+04    0.39401E-03   -0.85344E-03  1060   0.293E-01    0.374E-01
DAV:   6    -0.211065911050E+04   -0.39029E-03   -0.19698E-03   680   0.112E-01    0.174E-01
DAV:   7    -0.211065884741E+04    0.26309E-03   -0.70971E-04   580   0.119E-01    0.645E-02
DAV:   8    -0.211065887586E+04   -0.28451E-04   -0.23696E-04   400   0.523E-02
   1 F= -.21106589E+04 E0= -.21106589E+04  d E =-.426567E-44

  free  energy   TOTEN  =     -2110.65887586 eV
  energy  without entropy=    -2110.65887586  energy(sigma->0) =    -2110.65887586
```

With the second sampling of k, which measures the error of the first, it gave this.

```
   1 F= -.21106565E+04 E0= -.21106565E+04  d E =-.291914E-43
```

Its levels round the gap, in eV, were these.

```
 k-point     1 :       0.2300   -0.2300   -0.2500
  band No.  band energies     occupation
    347       5.5985      2.00000
    348       5.5991      2.00000
    349       5.6118      2.00000
    350       5.6125      2.00000
    351       5.7302      2.00000
    352       5.8354      2.00000
    353       7.8179      0.00000
    354       7.9239      0.00000
    355       7.9255      0.00000
    356       7.9452      0.00000
    357       7.9454      0.00000
    358       7.9462      0.00000
```

It printed this electrostatic potential at each atom, as an electron's energy in eV. Its atoms are O 1 to 48, Pt 49 to 64 and Po 65 to 80.

```
       1 -73.5500       2 -73.5580       3 -73.5508       4 -73.5536       5 -73.0950
       6 -73.1013       7 -73.0987       8 -73.0951       9 -73.0975      10 -73.0957
      11 -73.0965      12 -73.1005      13 -73.5515      14 -73.5565      15 -73.5511
      16 -73.5549      17 -73.0964      18 -73.1012      19 -73.0983      20 -73.0995
      21 -73.0963      22 -73.0982      23 -73.0968      24 -73.0999      25 -73.5513
      26 -73.5555      27 -73.5502      28 -73.5488      29 -73.0947      30 -73.1001
      31 -73.0970      32 -73.0979      33 -73.0960      34 -73.0965      35 -73.0953
      36 -73.1010      37 -73.5515      38 -73.5582      39 -73.5522      40 -73.5504
      41 -73.0940      42 -73.1022      43 -73.0977      44 -73.0952      45 -73.0982
      46 -73.0966      47 -73.0967      48 -73.1042      49 -73.0638      50 -73.0678
      51 -73.0687      52 -73.0634      53 -73.0646      54 -73.0679      55 -73.0688
      56 -73.0637      57 -73.0648      58 -73.0675      59 -73.0689      60 -73.0634
      61 -73.0638      62 -73.0681      63 -73.0687      64 -73.0638      65-102.6379
      66-102.6368      67-102.6382      68-102.6397      69-102.6384      70-102.6378
      71-102.6397      72-102.6391      73-102.6386      74-102.6373      75-102.6385
      76-102.6385      77-102.6388      78-102.6369      79-102.6381      80-102.6405
```

With these settings the largest force in the small cell was 0.131 eV/Å, so its atoms were relaxed again, which left 0.011 eV/Å on a 5×4×3 mesh. All the work on the small cell took 4 min of wall time on 60 CPU cores. The perfect supercell's energy is −2110.6589 eV, or −26.3832 eV per atom, against −527.6120/20 = −26.3806 from the small cell on that mesh. Defects are compared with the perfect supercell, and the second sampling shows how much of that difference cancels.

A defect's formation energy is

E_f = E_defect − E_perfect + E_corr − Σ n_i μ_i + q (E_v + E_F),

where n_i atoms of element i are added from a reservoir at the chemical potential μ_i, q is the defect's charge, E_v is the top of the valence band, E_F is the Fermi level above it, and E_corr removes what the charge owes to the cell's finite size. The sections that follow find each term.

### The band edges and the screening

These are the small cell's levels, in eV, at the k-points that hold the valence band's top and the conduction band's bottom.

```
 k-point     1 :       0.0000    0.0000    0.0000
  band No.  band energies     occupation
     85       5.6497      2.00000
     86       5.6818      2.00000
     87       5.8101      2.00000
     88       6.1717      2.00000
     89       7.5563      0.00000
     90       7.6536      0.00000
     91       7.7939      0.00000

 k-point     2 :       0.2500    0.0000   -0.5000
  band No.  band energies     occupation
     86       5.5515      2.00000
     87       5.6354      2.00000
     88       5.6356      2.00000
     89       7.4799      0.00000
     90       7.4803      0.00000
     91       8.6523      0.00000
     92       8.6526      0.00000
```

In the small cell the valence band's top is at 6.172 eV and the conduction band's bottom at 7.480 eV, from the cell's mean electrostatic potential. That is a gap of 1.31 eV, against 1.31 eV with the fuller PAW datasets and cutoff of the crystal's own relaxation.

A semilocal gap is too narrow, and it's mostly the edges that are wrong, while a localised level stays nearly put against the mean potential. So the edges were also calculated in HSE06, at the same geometry, and both functionals were given the same 3×3×2 mesh. Together the two took 11 min of wall time on 60 CPU cores.

r²SCAN+rVV10 gave these levels at the two edges.

```
 k-point     1 :       0.0000    0.0000    0.0000
  band No.  band energies     occupation
     85       5.6492      2.00000
     86       5.6836      2.00000
     87       5.8108      2.00000
     88       6.1719      2.00000
     89       7.5558      0.00000
     90       7.6539      0.00000
     91       7.7946      0.00000
     92       8.0586      0.00000
```

HSE06 gave these levels at the two edges.

```
 k-point     1 :       0.0000    0.0000    0.0000
  band No.  band energies     occupation
     85       4.9477      2.00000
     86       4.9750      2.00000
     87       5.0488      2.00000
     88       5.6908      2.00000
     89       7.7099      0.00000
     90       7.8881      0.00000
     91       8.1371      0.00000
     92       8.2910      0.00000
```

| Edge on that mesh | r²SCAN+rVV10 (eV) | HSE06 (eV) | Shift (eV) |
|---|---|---|---|
| Valence top | 6.172 | 5.691 | −0.481 |
| Conduction bottom | 7.556 | 7.710 | +0.154 |

With those shifts E_v = 6.172 + (−0.481) = 5.691 eV, and the gap is 7.480 + (0.154) − (5.691) = 1.94 eV. All Fermi levels and transition levels below are measured from this E_v. The defects' own energies stay those of r²SCAN+rVV10. Spin–orbit coupling is left out.

A charged defect is screened by both the electrons and the relaxed ions, so its correction needs the static permittivity.

The tensor is the one that DFT gave for this polymorph's dielectric response, and its principal values are 17.3, 21.2 and 50.7.

| Static permittivity | x | y | z |
|---|---|---|---|
| x | 21.23 | 0.00 | 0.00 |
| y | 0.00 | 50.72 | 0.00 |
| z | 0.00 | 0.00 | 17.31 |

### The chemical potentials

The potentials must add up to the crystal's energy, and mustn't be so high that another phase would grow instead. From the competing phases that the structure search had relaxed in its learned potential, those that bound this region were picked, with the pure elements, and calculated with the supercells' settings. Each takes the form that that potential puts lowest at 0 K, or a nearly equal one, so molecular elements are solids or lone molecules with no thermal energy. A phase whose cell had already been relaxed in DFT, for the crystal's stability, keeps that cell, and only its atoms move.

VASP's last line for each phase is this, with the cell that it's for.

```
Pt2O4           1 F= -.12959416E+03 E0= -.12959416E+03  d E =-.127538E-19
O8Pt6           1 F= -.36225357E+03 E0= -.36223508E+03  d E =-.369743E-01
Po3             1 F= -.17708827E+03 E0= -.17708827E+03  d E =-.141627E-04
O2              1 F= -.11352063E+02 E0= -.11352063E+02  d E =-.307837E-23  mag=     2.0000
Pt1             1 F= -.51352331E+02 E0= -.51348745E+02  d E =-.717106E-02
O16Po8          1 F= -.59206076E+03 E0= -.59206076E+03  d E =-.508387E-17
```

A phase's energy is its E0 over its atoms, and its formation energy is that less the pure elements' in the same proportions. For the crystal that is −26.3806 − (0.2000 × (−59.0294) + 0.2000 × (−51.3487) + 0.6000 × (−5.6760)) = −0.899 eV per atom.

| Phase | Space group | Energy (eV/atom) | Formation energy (eV/atom) | In the learned potential | Source |
|---|---|---|---|---|---|
| PtO₂ | Pnnm | −21.5990 | −0.699 | −0.693 | DFT |
| Pt₃O₄ | Pm-3n | −25.8739 | −0.624 | −0.651 | DFT |
| Po | P3_221 | −59.0294 | 0.000 | 0.000 | DFT |
| O | a lone molecule | −5.6760 | 0.000 | 0.000 | DFT |
| Pt | Fm-3m | −51.3487 | 0.000 | 0.000 | DFT |
| PoO₂ | Pbca | −24.6692 | −1.209 | −1.163 | DFT |
| PoPtO₃ | Pnma | −26.3806 | −0.899 |  | DFT |

With these settings the crystal lies 44 meV per atom above a mixture of Pt₃O₄, Pt and PoO₂, so no chemical potentials make it stable. A choice has to be made, and the one made here is to raise every other phase by those 44 meV per atom. The crystal then just touches that mixture, and the potentials can move only as far as the mixture's own can. This describes a metastable crystal that is kept from splitting, and a potential can exceed its pure element's by that much.

Writing Δμ for a potential less the pure element's, the crystal requires 0.2000 Δμ(Po) + 0.2000 Δμ(Pt) + 0.6000 Δμ(O) = −0.899 eV. The region's corners are these, in eV.

| Δμ(Po) | Δμ(Pt) | Δμ(O) | Phases that it touches |
|---|---|---|---|
| −1.40 | 0.04 | −1.05 | Pt₃O₄, Pt, PoO₂ |

So the neighbouring phases leave the potentials no room, and there is only one condition, fixed by those rival phases.

### Choosing each defect's site

The small cell has 4 distinct sites, and the widest corners of the atoms' Voronoi cells give 8 distinct voids. Its vectors are (4.588, 0.000, 0.001), (0.000, 6.335, 0.000) and (−0.003, 0.000, 9.890) Å.

| Site | Fractional coordinates | In the small cell | Nearest atom (Å) |
|---|---|---|---|
| Po1 | 0.920 0.000 0.295 | 4 |  |
| Pt1 | 0.000 0.750 0.000 | 4 |  |
| O1 | 0.348 0.000 0.602 | 4 |  |
| O2 | 0.763 0.740 0.661 | 8 |  |
| void 1 | 0.608 0.000 0.021 | 4 | 2.24 |
| void 2 | 0.022 0.000 0.748 | 4 | 2.08 |
| void 3 | 0.072 0.348 0.520 | 8 | 2.07 |
| void 4 | 0.515 0.000 0.374 | 4 | 2.02 |
| void 5 | 0.150 0.260 0.598 | 8 | 1.88 |
| void 6 | 0.175 0.000 0.436 | 4 | 1.82 |
| void 7 | 0.875 0.183 0.831 | 8 | 1.82 |
| void 8 | 0.792 0.000 0.135 | 4 | 1.69 |

Every vacancy, interstitial and antisite was first relaxed, shaken and neutral, in the potential PET-MAD, with the far atoms held, and the lowest site of each kind went on to DFT. Cations and anions were put on one another's sites only where their electronegativities are close. Such a potential knows no charge states, so a charged defect may prefer another site. The table gives the energy that it returned for each, in eV, with a star where the relaxation hadn't ended. The perfect supercell's was −492.857.

| Defect | Sites | Chosen |
|---|---|---|
| Po vacancy | Po1 −484.731 | Po1 |
| Po interstitial | void 1 −492.924; void 2 −493.005; void 3 −492.036; void 4 −491.750; void 5 −492.092; void 6 −493.059; void 7 −491.753*; void 8 −493.086* | void 8 |
| Po-on-Pt antisite | Pt1 −488.489 | Pt1 |
| Pt vacancy | Pt1 −484.776 | Pt1 |
| Pt interstitial | void 1 −496.844; void 2 −496.530; void 3 −496.204; void 4 −495.962; void 5 −496.868; void 6 −496.240; void 7 −494.920; void 8 −496.368* | void 5 |
| Pt-on-Po antisite | Po1 −493.161 | Po1 |
| O vacancy | O1 −484.356; O2 −484.393 | O2 |
| O interstitial | void 1 −497.020; void 2 −496.632; void 3 −497.043; void 4 −496.672; void 5 −497.059; void 6 −497.026; void 7 −497.035; void 8 −496.415 | void 5 |

Together these 30 relaxations took 1 min of wall time on 60 CPU cores.

### How a charged supercell is read

A charged supercell has a neutralising background, and its charge meets its own images. The correction is that of Kumagai and Oba: the energy of a point charge's lattice in the permittivity above is taken away, and so is q times the constant by which the potential at the far atoms differs from that point charge's. The scatter about that constant, to which strain, shifted layers and any carrier held far from the defect also add, goes into the error bar. One thing is added to their method. A host atom whose potential misses the far atoms' median by over 1.5 V, and five times their median miss, has usually changed its charge or its bonds. So it and its nearest neighbours aren't counted among the far atoms.

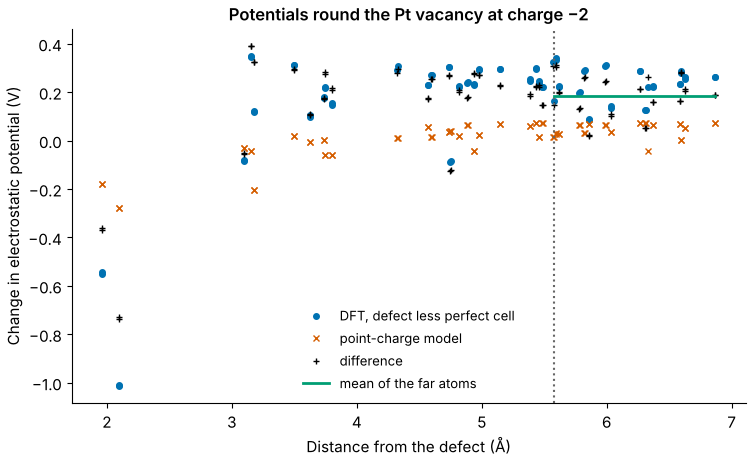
The change in potential at each atom round the Pt vacancy at charge −2, against that of a screened point charge. Beyond the dotted line, at 5.58 Å, the difference averages 0.184 V and scatters by 0.080 V.

Each defect's orbitals are measured from the perfect supercell's highest filled level, 5.835 eV, after aligning the two cells' mean potentials. Those well inside its gap, which ends at 1.98 eV on this scale, are listed, with the last filled and first empty ones. That highest level isn't E_v, since the supercell's one k-point misses the true band edges. In the same functional those lie at 0.34 and 1.64 eV on this scale. Atoms are numbered as in each supercell.

An orbital spans 1/Σw² atoms, where w are its shares in the atoms' spheres. The perfect supercell's highest filled and lowest empty orbitals span 46.5 and 47.9. A carrier counts as gone to a band if its orbital spans over 40% as many atoms as that band's, and lies no more than 0.35 eV into the gap from it. If the orbital closely resembles the band's own, twice that depth is allowed. An orbital that spans at most 12 atoms, and is centred within 3.2 Å of the defect, always counts as the defect's own. So does one that is mostly on a single ion, or whose band's edge is itself a level of single ions.

### The defects, one by one

Each energy's error bar adds these in quadrature, in this order: its change with the second sampling of k, the charge times the scatter of the far atoms' potentials, and the energy that the optimiser still expected to gain, or that of the last three steps where a large force was left. The sum goes up to the next 0.01 eV, unless it's within 0.003 eV of the one below, and is never under 0.01 eV. In VASP's lines F is the free energy and E0 the energy without smearing, which is the one used, and the count of steps starts again whenever the program did. Each defect's first charges were guessed from its ions' nominal charges or valence electrons, and go up to three steps towards neutral or just past it. The cheaper defects at least got a further charge where the last had a half-filled level or lost a carrier to a band, and some a second start where two charges had relaxed to different structures. A transition level's error bar is found in the same way, from the difference of its two states' changes with k and from their other parts, over the change of charge.

The nominal charges, +2 for Po, +4 for Pt and −2 for O, balance the formula and choose the charges and dopants that are tried. They needn't be the ions' real ones.

#### The Po vacancy, on site Po1

##### Charge 0

VASP printed this energy after each step of the relaxation, in eV, and then these last iterations.

```
   1 F= -.20449739E+04 E0= -.20449714E+04  d E =-.487917E-02  mag=     1.9920
   1 F= -.20450372E+04 E0= -.20450311E+04  d E =-.204504E+04  mag=     0.1879
   2 F= -.20456784E+04 E0= -.20456761E+04  d E =-.204568E+04  mag=     0.5416
   3 F= -.20456551E+04 E0= -.20456543E+04  d E =-.204566E+04  mag=     0.8652
   4 F= -.20457562E+04 E0= -.20457535E+04  d E =-.204576E+04  mag=     0.0227
   5 F= -.20457476E+04 E0= -.20457454E+04  d E =-.204575E+04  mag=     0.0248
   6 F= -.20457913E+04 E0= -.20457887E+04  d E =-.204579E+04  mag=     0.1396
   7 F= -.20457866E+04 E0= -.20457843E+04  d E =-.204579E+04  mag=    -0.0133
   8 F= -.20458001E+04 E0= -.20457978E+04  d E =-.204580E+04  mag=     0.0139
   9 F= -.20457989E+04 E0= -.20457966E+04  d E =-.204580E+04  mag=     0.0470
  10 F= -.20458007E+04 E0= -.20457985E+04  d E =-.204580E+04  mag=     0.0076
  11 F= -.20458003E+04 E0= -.20457981E+04  d E =-.204580E+04  mag=     0.0040
  12 F= -.20458010E+04 E0= -.20457989E+04  d E =-.204580E+04  mag=     0.0123
   1 F= -.20458008E+04 E0= -.20457986E+04  d E =-.433822E-02  mag=    -0.0089

       N       E                     dE             d eps       ncg     rms          rms(c)
...
DAV:  22    -0.204580065614E+04    0.34536E-02   -0.13384E-02  1650   0.332E-01    0.578E-01
DAV:  23    -0.204580124368E+04   -0.58754E-03   -0.35393E-03  1575   0.160E-01    0.637E-01
DAV:  24    -0.204580081590E+04    0.42778E-03   -0.12489E-03  1170   0.897E-02    0.472E-01
DAV:  25    -0.204580064706E+04    0.16884E-03   -0.99580E-03  1665   0.276E-01    0.285E-01
DAV:  26    -0.204580091147E+04   -0.26441E-03   -0.12968E-03  1500   0.902E-02    0.326E-01
DAV:  27    -0.204580076974E+04    0.14173E-03   -0.26084E-04   780   0.536E-02
   1 F= -.20458008E+04 E0= -.20457986E+04  d E =-.433822E-02  mag=    -0.0089

  free  energy   TOTEN  =     -2045.80076974 eV
  energy  without entropy=    -2045.79643152  energy(sigma->0) =    -2045.79860063
```

It started from PET-MAD's structure, with the bonds round one or two ions bent to hold the extra charge, slightly shaken. In 14 steps F fell by 0.83 eV, E0 ended at −2045.7986 eV, and the largest force ended at 0.026 eV/Å. The cell's moment is −0.02 μB. The relaxation and the second sampling of k took 24 min of wall time on 60 CPU cores.

Its atoms are O 1 to 48, Pt 49 to 64 and Po 65 to 79. These are the relaxed atoms nearest to the defect, and any others that moved far or hold much spin, with the moments that VASP found in their spheres.

| Atom | From the defect (Å) | Offset x, y, z (Å) | Moved (Å) | Moment (μB) |
|---|---|---|---|---|
| O31 | 2.24 | 1.53 1.56 0.47 | 0.10 | 0.00 |
| O9 | 2.24 | 1.54 −1.56 0.47 | 0.11 | 0.00 |
| O48 | 2.39 | −0.83 −1.74 −1.42 | 0.14 | −0.01 |
| O18 | 2.40 | −0.84 1.73 −1.43 | 0.14 | 0.01 |
| O2 | 2.57 | 1.27 0.00 −2.23 | 0.39 | 0.00 |
| Pt64 | 3.23 | −1.95 −1.58 2.03 | 0.01 | −0.01 |
| Pt54 | 3.23 | −1.95 1.58 2.03 | 0.02 | 0.00 |
| Pt51 | 3.33 | 0.40 1.55 −2.91 | 0.05 | 0.01 |
| Pt57 | 3.33 | 0.41 −1.56 −2.91 | 0.05 | −0.01 |
| O45 | 3.48 | −3.11 −1.50 0.42 | 0.05 | 0.00 |
| O19 | 3.49 | −3.12 1.51 0.43 | 0.03 | 0.00 |
| O15 | 3.54 | −1.23 3.16 1.03 | 0.01 | 0.00 |
| O39 | 3.54 | −1.23 −3.16 1.03 | 0.01 | 0.00 |
| O1 | 3.60 | 1.97 0.00 3.01 | 0.04 | 0.00 |

VASP's levels round the last filled one were these, in eV. The second spin's were the same.

```
 spin component 1
 k-point     1 :       0.2300   -0.2300   -0.2500
  band No.  band energies     occupation
    339       5.1805      1.00000
    340       5.2027      1.00000
    341       5.2512      1.00000
    342       5.2670      1.00000
    343       5.2998      1.00000
    344       5.3522      0.96318
    345       5.4044      0.02831
    346       5.6080      0.00000
    347       7.4591      0.00000
    348       7.4902      0.00000
    349       7.5369      0.00000
    350       7.5617      0.00000
```

The mean potential at the atoms differs from the perfect cell's so that +0.434 eV is added to each, and the perfect cell's highest filled level, 5.835 eV, is taken away. The shares are from VASP's projections on the atoms.

| Band | Level (eV) | Filling | Atoms spanned | Largest shares |
|---|---|---|---|---|
| 344 | −0.05 | 0.96 | 38.2 | Pt52 6%, Pt62 5%, Pt58 4% |
| 345 | 0.00 | 0.03 | 21.1 | Pt52 11%, Pt58 11%, O31 7% |
| 346 | 0.21 | 0.00 | 11.5 | Pt57 17%, Pt51 16%, O2 15% |

The orbital that holds the hole, or part of it, spans 21.2 atoms and lies near the valence band's edge, so the hole has gone to the band. From this start the defect doesn't localise that carrier, so this isn't counted as a charge state of its own. The carrier is taken as free, which leaves out any weaker binding.

##### Charge −1

VASP printed this energy after each step of the relaxation, in eV, and then these last iterations.

```
   1 F= -.20388381E+04 E0= -.20388350E+04  d E =-.610003E-02  mag=     1.0000
   1 F= -.20392196E+04 E0= -.20392164E+04  d E =-.203922E+04  mag=     1.0000
   2 F= -.20402273E+04 E0= -.20402272E+04  d E =-.204023E+04  mag=     1.0000
   3 F= -.20402743E+04 E0= -.20402743E+04  d E =-.204027E+04  mag=     1.0000
   4 F= -.20405477E+04 E0= -.20405477E+04  d E =-.204055E+04  mag=     1.0000
   5 F= -.20405565E+04 E0= -.20405565E+04  d E =-.204056E+04  mag=     1.0000
   6 F= -.20406022E+04 E0= -.20406022E+04  d E =-.204060E+04  mag=     1.0000
   7 F= -.20405896E+04 E0= -.20405896E+04  d E =-.204059E+04  mag=     1.0000
   8 F= -.20406042E+04 E0= -.20406042E+04  d E =-.204060E+04  mag=     1.0000
   9 F= -.20405561E+04 E0= -.20405561E+04  d E =-.204056E+04  mag=     1.0000
  10 F= -.20406121E+04 E0= -.20406121E+04  d E =-.204061E+04  mag=     1.0000
  11 F= -.20406049E+04 E0= -.20406049E+04  d E =-.204060E+04  mag=     1.0000
  12 F= -.20406079E+04 E0= -.20406079E+04  d E =-.204061E+04  mag=     1.0000
  13 F= -.20406030E+04 E0= -.20406030E+04  d E =-.204060E+04  mag=     1.0000
  14 F= -.20405930E+04 E0= -.20405930E+04  d E =-.204059E+04  mag=     1.0000
  15 F= -.20406010E+04 E0= -.20406010E+04  d E =-.204060E+04  mag=     1.0000
  16 F= -.20405153E+04 E0= -.20405153E+04  d E =-.204052E+04  mag=     1.0000
  17 F= -.20406085E+04 E0= -.20406085E+04  d E =-.204061E+04  mag=     1.0000
   1 F= -.20406095E+04 E0= -.20406095E+04  d E =-.764666E-11  mag=     1.0000

       N       E                     dE             d eps       ncg     rms          rms(c)
DAV:   1    -0.204060952814E+04   -0.20406E+04   -0.43934E-05   810   0.163E-02    0.142E-02
DAV:   2    -0.204060952992E+04   -0.17880E-05   -0.14507E-05   810   0.130E-02    0.146E-02
DAV:   3    -0.204060953060E+04   -0.67719E-06   -0.74937E-06   810   0.638E-03
   1 F= -.20406095E+04 E0= -.20406095E+04  d E =-.764666E-11  mag=     1.0000

  free  energy   TOTEN  =     -2040.60953060 eV
  energy  without entropy=    -2040.60953060  energy(sigma->0) =    -2040.60953060
```

It has 1 hole more than the nominal charges would give. It started from the perfect crystal's positions, with the bonds round one or two ions bent to hold the extra charge, slightly shaken. In 19 steps F fell by 1.77 eV, E0 ended at −2040.6095 eV, and the largest force ended at 0.144 eV/Å. The cell's moment is 1.00 μB. The relaxation and the second sampling of k took 18 min of wall time on 60 CPU cores.

Its atoms are O 1 to 48, Pt 49 to 64 and Po 65 to 79. These are the relaxed atoms nearest to the defect, and any others that moved far or hold much spin, with the moments that VASP found in their spheres.

| Atom | From the defect (Å) | Offset x, y, z (Å) | Moved (Å) | Moment (μB) |
|---|---|---|---|---|
| O31 | 2.23 | 1.53 1.53 0.52 | 0.13 | 0.38 |
| O9 | 2.24 | 1.53 −1.54 0.52 | 0.13 | 0.38 |
| O48 | 2.31 | −0.74 −1.76 −1.31 | 0.16 | −0.02 |
| O18 | 2.31 | −0.73 1.76 −1.31 | 0.17 | −0.02 |
| O2 | 2.51 | 1.27 0.00 −2.17 | 0.34 | −0.35 |
| Pt64 | 3.24 | −1.95 −1.58 2.05 | 0.03 | 0.00 |
| Pt54 | 3.25 | −1.96 1.59 2.05 | 0.03 | 0.00 |
| Pt57 | 3.31 | 0.42 −1.55 −2.90 | 0.07 | −0.20 |
| Pt51 | 3.31 | 0.42 1.55 −2.90 | 0.07 | −0.20 |
| O45 | 3.50 | −3.13 −1.51 0.42 | 0.03 | 0.00 |
| O19 | 3.50 | −3.13 1.52 0.43 | 0.02 | 0.00 |
| O15 | 3.55 | −1.23 3.16 1.03 | 0.02 | 0.00 |
| O39 | 3.55 | −1.24 −3.16 1.04 | 0.02 | 0.00 |
| O1 | 3.60 | 1.96 0.00 3.01 | 0.03 | −0.01 |
| Pt58 | 3.71 | 2.67 1.61 2.01 | 0.04 | 0.38 |
| Pt52 | 3.72 | 2.68 −1.62 2.01 | 0.05 | 0.38 |
| O35 | 5.52 | 3.83 1.68 3.60 | 0.05 | 0.10 |
| O5 | 5.53 | 3.84 −1.68 3.60 | 0.05 | 0.10 |

VASP's levels round the last filled one were these, in eV.

```
 spin component 1
 k-point     1 :       0.2300   -0.2300   -0.2500
  band No.  band energies     occupation
    340       5.2349      1.00000
    341       5.2593      1.00000
    342       5.2956      1.00000
    343       5.3307      1.00000
    344       5.3924      1.00000
    345       5.4509      1.00000
    346       6.1270      0.00000
    347       7.4807      0.00000
    348       7.5358      0.00000
    349       7.5431      0.00000
    350       7.5690      0.00000
    351       7.6024      0.00000
 spin component 2
 k-point     1 :       0.2300   -0.2300   -0.2500
  band No.  band energies     occupation
    339       5.2326      1.00000
    340       5.2591      1.00000
    341       5.2960      1.00000
    342       5.3391      1.00000
    343       5.3851      1.00000
    344       5.5067      1.00000
    345       5.7296      0.00000
    346       5.8647      0.00000
    347       7.4920      0.00000
    348       7.5394      0.00000
    349       7.5487      0.00000
    350       7.5799      0.00000
```

The mean potential at the atoms differs from the perfect cell's so that +0.391 eV is added to each, and the perfect cell's highest filled level, 5.835 eV, is taken away. The shares are from VASP's projections on the atoms.

| Spin | Band | Level (eV) | Filling | Atoms spanned | Largest shares |
|---|---|---|---|---|---|
| up | 345 | 0.01 | 1.00 | 31.6 | Pt51 8%, Pt57 8%, Pt56 5% |
| up | 346 | 0.68 | 0.00 | 4.7 | O2 31%, Pt57 24%, Pt51 24% |
| down | 344 | 0.06 | 1.00 | 37.1 | Pt51 7%, Pt57 6%, Pt64 5% |
| down | 345 | 0.29 | 0.00 | 6.4 | Pt58 23%, Pt52 22%, O31 16% |
| down | 346 | 0.42 | 0.00 | 6.2 | Pt52 23%, Pt58 21%, O9 17% |

VASP's potentials at the atoms were these, in eV.

```
       1 -73.8903       2 -73.7853       3 -73.9323       4 -73.8856       5 -73.7446
       6 -73.3062       7 -73.4262       8 -73.5687       9 -73.5118      10 -73.5745
      11 -73.5900      12 -73.4100      13 -73.9996      14 -74.0030      15 -73.8303
      16 -73.9597      17 -73.5913      18 -72.6819      19 -73.3640      20 -73.5329
      21 -73.2138      22 -73.6336      23 -73.5475      24 -73.3769      25 -73.9136
      26 -73.9220      27 -73.9608      28 -73.8887      29 -73.6024      30 -73.4153
      31 -73.5271      32 -73.5876      33 -73.4330      34 -73.5678      35 -73.7496
      36 -73.3013      37 -73.9108      38 -73.9755      39 -73.8352      40 -73.9523
      41 -73.5489      42 -73.3761      43 -73.2220      44 -73.6326      45 -73.3720
      46 -73.5356      47 -73.5904      48 -72.6914      49 -73.4542      50 -73.5044
      51 -73.7648      52 -74.3816      53 -73.4677      54 -73.2360      55 -73.4681
      56 -73.4471      57 -73.7777      58 -74.3919      59 -73.4620      60 -73.5065
      61 -73.4641      62 -73.4562      63 -73.4726      64 -73.2248      65-102.8996
      66-103.1754      67-103.1501      68-102.9064      69-102.9755      70-103.1020
      71-103.1184      72-102.7168      73-102.9742      74-103.1653      75-103.0942
      76-102.9103      77-103.1162      78-103.1213      79-102.7185
```

The point-charge model gives +0.072 eV for the images. Beyond 5.58 Å the 31 far atoms' potentials differ from the model's by +0.378 V, with a scatter of 0.101 V. So E_corr = 0.072 − (−1)(0.378) = +0.450 eV.

E_defect − E_perfect = −2040.6095 − (−2110.6589) = 70.049 eV.

With the second sampling of k the same atoms gave this.

```
   1 F= -.20406062E+04 E0= -.20406062E+04  d E =-.340847E-13  mag=     1.0000
```

There the difference is −2040.6062 − (−2110.6564) = 70.050 eV. The error bar is √(0.001² + 0.101² + 0.009²), which is rounded to 0.10 eV.

Against the pure elements, with E_F = 0, E_f = 70.049 + (0.450) + (−59.029) + (−1)(5.691) = 5.78 ± 0.10 eV. It becomes 5.78 + (−1.40) = 4.38 eV when fixed by the rival phases.

##### Charge −2

VASP printed this energy after each step of the relaxation, in eV, and then these last iterations.

```
   1 F= -.20332234E+04 E0= -.20332208E+04  d E =-.510661E-02
   1 F= -.20339338E+04 E0= -.20339335E+04  d E =-.203393E+04
   2 F= -.20346910E+04 E0= -.20346910E+04  d E =-.203469E+04
   3 F= -.20346627E+04 E0= -.20346627E+04  d E =-.203466E+04
   4 F= -.20349083E+04 E0= -.20349083E+04  d E =-.203491E+04
   5 F= -.20349019E+04 E0= -.20349019E+04  d E =-.203490E+04
   6 F= -.20349281E+04 E0= -.20349281E+04  d E =-.203493E+04
   7 F= -.20349196E+04 E0= -.20349196E+04  d E =-.203492E+04
   8 F= -.20349322E+04 E0= -.20349322E+04  d E =-.203493E+04
   9 F= -.20349286E+04 E0= -.20349286E+04  d E =-.203493E+04
  10 F= -.20349332E+04 E0= -.20349332E+04  d E =-.203493E+04
   1 F= -.20349326E+04 E0= -.20349326E+04  d E =-.389570E-09
   1 F= -.20349327E+04 E0= -.20349327E+04  d E =-.337059E-09

       N       E                     dE             d eps       ncg     rms          rms(c)
...
DAV:   3    -0.203494438620E+04    0.39780E-01   -0.59137E-02   848   0.102E+00    0.116E+00
DAV:   4    -0.203493495229E+04    0.94339E-02   -0.45051E-02   848   0.619E-01    0.738E-01
DAV:   5    -0.203493449276E+04    0.45954E-03   -0.21436E-02  1080   0.390E-01    0.572E-01
DAV:   6    -0.203493252797E+04    0.19648E-02   -0.71644E-03  1040   0.225E-01    0.254E-01
DAV:   7    -0.203493268330E+04   -0.15534E-03   -0.31233E-03   768   0.127E-01    0.236E-01
DAV:   8    -0.203493268639E+04   -0.30891E-05   -0.63272E-04   584   0.782E-02
   1 F= -.20349327E+04 E0= -.20349327E+04  d E =-.337059E-09

  free  energy   TOTEN  =     -2034.93268639 eV
  energy  without entropy=    -2034.93268639  energy(sigma->0) =    -2034.93268639
```

At this charge every ion could keep its nominal one. It started from the perfect crystal's positions, slightly shaken. In 13 steps F fell by 1.71 eV, E0 ended at −2034.9327 eV, and the largest force ended at 0.040 eV/Å. Its electrons are even in number, and this run had no unpaired spins. The relaxation and the second sampling of k took 31 min of wall time on 16 CPU cores.

Its atoms are O 1 to 48, Pt 49 to 64 and Po 65 to 79. These are the relaxed atoms nearest to the defect, and any others that moved far.

| Atom | From the defect (Å) | Offset x, y, z (Å) | Moved (Å) |
|---|---|---|---|
| O31 | 2.24 | 1.48 1.62 0.47 | 0.10 |
| O9 | 2.25 | 1.48 −1.63 0.48 | 0.11 |
| O18 | 2.44 | −0.91 1.71 −1.48 | 0.20 |
| O48 | 2.45 | −0.91 −1.71 −1.49 | 0.21 |
| O2 | 2.54 | 1.25 0.00 −2.21 | 0.37 |
| Pt64 | 3.23 | −1.95 −1.59 2.02 | 0.03 |
| Pt54 | 3.23 | −1.95 1.59 2.02 | 0.03 |
| Pt51 | 3.34 | 0.39 1.56 −2.93 | 0.04 |
| Pt57 | 3.34 | 0.40 −1.56 −2.93 | 0.04 |
| O45 | 3.51 | −3.13 −1.52 0.42 | 0.03 |
| O19 | 3.52 | −3.14 1.53 0.42 | 0.02 |
| O15 | 3.55 | −1.23 3.17 1.02 | 0.01 |
| O39 | 3.55 | −1.23 −3.17 1.02 | 0.01 |
| O1 | 3.62 | 1.98 0.00 3.04 | 0.03 |

VASP's levels round the last filled one were these, in eV.

```
 k-point     1 :       0.2300   -0.2300   -0.2500
  band No.  band energies     occupation
    340       5.2544      2.00000
    341       5.2946      2.00000
    342       5.3238      2.00000
    343       5.3627      2.00000
    344       5.4160      2.00000
    345       5.4776      2.00000
    346       5.6474      0.00000
    347       7.4326      0.00000
    348       7.4696      0.00000
    349       7.5164      0.00000
    350       7.5449      0.00000
    351       7.5783      0.00000
```

The mean potential at the atoms differs from the perfect cell's so that +0.371 eV is added to each, and the perfect cell's highest filled level, 5.835 eV, is taken away. The shares are from VASP's projections on the atoms.

| Band | Level (eV) | Filling | Atoms spanned | Largest shares |
|---|---|---|---|---|
| 345 | 0.01 | 1.00 | 10.3 | Pt52 19%, Pt58 18%, O9 11% |
| 346 | 0.18 | 0.00 | 12 | Pt51 16%, Pt57 16%, O2 14% |

VASP's potentials at the atoms were these, in eV.

```
       1 -73.7802       2 -73.8707       3 -73.8408       4 -73.9317       5 -73.4925
       6 -73.1339       7 -73.4105       8 -73.5928       9 -72.4908      10 -73.6492
      11 -73.6305      12 -73.4470      13 -74.0861      14 -73.9391      15 -73.8994
      16 -73.9750      17 -73.5631      18 -72.8899      19 -73.3918      20 -73.5768
      21 -73.2510      22 -73.6304      23 -73.6188      24 -73.4394      25 -74.0025
      26 -73.9521      27 -73.8428      28 -73.9337      29 -73.6335      30 -73.4450
      31 -72.4968      32 -73.6470      33 -73.4103      34 -73.5889      35 -73.4861
      36 -73.1305      37 -73.9685      38 -73.9803      39 -73.9016      40 -73.9732
      41 -73.6164      42 -73.4349      43 -73.2441      44 -73.6355      45 -73.3943
      46 -73.5739      47 -73.5664      48 -72.9013      49 -73.5238      50 -73.5521
      51 -74.0933      52 -73.3829      53 -73.5094      54 -73.2960      55 -73.5837
      56 -73.5307      57 -74.1046      58 -73.3965      59 -73.5277      60 -73.5522
      61 -73.5783      62 -73.5360      63 -73.5146      64 -73.2961      65-102.9453
      66-103.2363      67-103.1154      68-102.7278      69-103.0513      70-103.1623
      71-103.2246      72-102.8562      73-102.9440      74-103.2329      75-103.2282
      76-102.7286      77-103.1624      78-103.1994      79-102.8545
```

The point-charge model gives +0.289 eV for the images. Beyond 5.58 Å the 33 far atoms' potentials differ from the model's by +0.375 V, with a scatter of 0.126 V. So E_corr = 0.289 − (−2)(0.375) = +1.040 eV.

E_defect − E_perfect = −2034.9327 − (−2110.6589) = 75.726 eV.

With the second sampling of k the same atoms gave this.

```
   1 F= -.20349275E+04 E0= -.20349275E+04  d E =-.388345E-09
```

There the difference is −2034.9275 − (−2110.6564) = 75.729 eV. The error bar is √(0.003² + 0.251² + 0.003²), which is rounded to 0.25 eV.

Against the pure elements, with E_F = 0, E_f = 75.726 + (1.040) + (−59.029) + (−2)(5.691) = 6.36 ± 0.25 eV. It becomes 6.36 + (−1.40) = 4.96 eV when fixed by the rival phases.

##### Its transition levels

Its lowest states cross where E_F = (6.36 − (5.78))/1 = 0.58 eV, from −1 to −2.

#### The Po interstitial, from void 8

##### Charge +2

VASP printed this energy after each step of the relaxation, in eV, and then these last iterations.

```
   1 F= -.21798928E+04 E0= -.21798928E+04  d E =-.905517E-18
   1 F= -.21793217E+04 E0= -.21793217E+04  d E =-.217932E+04
   2 F= -.21803659E+04 E0= -.21803659E+04  d E =-.218037E+04
   3 F= -.21802104E+04 E0= -.21802104E+04  d E =-.218021E+04
   4 F= -.21804502E+04 E0= -.21804502E+04  d E =-.218045E+04
   5 F= -.21803927E+04 E0= -.21803927E+04  d E =-.218039E+04
   6 F= -.21804761E+04 E0= -.21804761E+04  d E =-.218048E+04
   7 F= -.21804780E+04 E0= -.21804780E+04  d E =-.218048E+04
   8 F= -.21804876E+04 E0= -.21804876E+04  d E =-.218049E+04
   9 F= -.21804872E+04 E0= -.21804872E+04  d E =-.218049E+04
  10 F= -.21804892E+04 E0= -.21804892E+04  d E =-.218049E+04
   1 F= -.21804890E+04 E0= -.21804890E+04  d E =-.201903E-11

       N       E                     dE             d eps       ncg     rms          rms(c)
...
DAV:   2    -0.218049994568E+04    0.19159E-01   -0.19332E-01   960   0.134E+00    0.138E+00
DAV:   3    -0.218049009417E+04    0.98515E-02   -0.29569E-02  1024   0.664E-01    0.941E-01
DAV:   4    -0.218048927530E+04    0.81887E-03   -0.33798E-02  1152   0.605E-01    0.366E-01
DAV:   5    -0.218048889979E+04    0.37551E-03   -0.10095E-02  1128   0.304E-01    0.378E-01
DAV:   6    -0.218048905785E+04   -0.15805E-03   -0.21800E-03   880   0.145E-01    0.223E-01
DAV:   7    -0.218048904480E+04    0.13044E-04   -0.50432E-04   528   0.981E-02
   1 F= -.21804890E+04 E0= -.21804890E+04  d E =-.201903E-11

  free  energy   TOTEN  =     -2180.48904480 eV
  energy  without entropy=    -2180.48904480  energy(sigma->0) =    -2180.48904480
```

At this charge every ion could keep its nominal one. It started from PET-MAD's structure, slightly shaken. In 12 steps F fell by 0.60 eV, E0 ended at −2180.4890 eV, and the largest force ended at 0.044 eV/Å. Its electrons are even in number, and this run had no unpaired spins. The relaxation and the second sampling of k took 26 min of wall time on 16 CPU cores.

Its atoms are O 1 to 48, Pt 49 to 64 and Po 65 to 81. These are the relaxed atoms nearest to the defect, and any others that moved far.

| Atom | From the defect (Å) | Offset x, y, z (Å) | Moved (Å) |
|---|---|---|---|
| Po81 (the defect's) | 0.00 | 0.00 0.00 0.00 |  |
| O24 | 2.19 | 0.63 −2.09 −0.17 | 0.48 |
| O42 | 2.19 | 0.63 2.09 −0.17 | 0.49 |
| O26 | 2.26 | 2.11 0.00 −0.79 | 0.28 |
| O14 | 2.54 | −2.42 0.00 −0.76 | 0.22 |
| O43 | 2.63 | −1.73 1.40 1.40 | 0.27 |
| O21 | 2.63 | −1.74 −1.40 1.40 | 0.27 |
| Po69 | 2.89 | 1.48 0.00 2.48 | 1.31 |
| Pt59 | 2.99 | 1.66 1.67 −1.85 | 0.15 |
| Pt49 | 2.99 | 1.66 −1.67 −1.85 | 0.15 |
| Po80 | 3.58 | −1.06 3.41 0.23 | 0.26 |
| Po72 | 3.58 | −1.06 −3.41 0.23 | 0.26 |
| Pt62 | 3.58 | −0.70 1.62 3.12 | 0.13 |
| Pt56 | 3.59 | −0.71 −1.62 3.12 | 0.14 |

These pairs are much closer than any of their kind in the perfect crystal: Po–Po at 2.89 Å.

VASP's levels round the last filled one were these, in eV.

```
 k-point     1 :       0.2300   -0.2300   -0.2500
  band No.  band energies     occupation
    354       5.9050      2.00000
    355       5.9174      2.00000
    356       5.9605      2.00000
    357       5.9935      2.00000
    358       6.1194      2.00000
    359       6.1303      2.00000
    360       7.8491      0.00000
    361       8.0175      0.00000
    362       8.1040      0.00000
    363       8.1625      0.00000
    364       8.2462      0.00000
    365       8.2558      0.00000
```

The mean potential at the atoms differs from the perfect cell's so that −0.312 eV is added to each, and the perfect cell's highest filled level, 5.835 eV, is taken away. The shares are from VASP's projections on the atoms.

| Band | Level (eV) | Filling | Atoms spanned | Largest shares |
|---|---|---|---|---|
| 359 | −0.02 | 1.00 | 12.9 | Pt51 15%, Pt57 14%, Pt59 12% |
| 360 | 1.70 | 0.00 | 25.5 | Po69 14%, Pt56 6%, Pt62 6% |
| 361 | 1.87 | 0.00 | 23.4 | Po81 12%, Po69 10%, Po79 7% |

VASP's potentials at the atoms were these, in eV.

```
       1 -73.1984       2 -73.1214       3 -73.1737       4 -73.2302       5 -72.6775
       6 -72.7578       7 -72.8719       8 -72.7927       9 -72.7977      10 -72.6832
      11 -72.7060      12 -72.8073      13 -73.1733      14 -73.6329      15 -73.2688
      16 -73.2783      17 -72.8562      18 -72.9134      19 -72.8827      20 -72.8086
      21 -72.9213      22 -72.7157      23 -72.7565      24 -72.8349      25 -73.4539
      26 -72.6712      27 -73.1773      28 -73.2404      29 -72.7151      30 -72.8061
      31 -72.7997      32 -72.6847      33 -72.8769      34 -72.7945      35 -72.6780
      36 -72.7584      37 -73.2191      38 -73.1695      39 -73.2645      40 -73.2791
      41 -72.7548      42 -72.8259      43 -72.9233      44 -72.7214      45 -72.8857
      46 -72.8034      47 -72.8534      48 -72.9155      49 -72.7453      50 -72.8234
      51 -72.7072      52 -72.7739      53 -72.8126      54 -72.7442      55 -72.8262
      56 -73.2002      57 -72.7026      58 -72.7785      59 -72.7457      60 -72.8215
      61 -72.8247      62 -73.2058      63 -72.8165      64 -72.7434      65-102.4653
      66-102.2789      67-102.2130      68-102.2345      69-101.9580      70-102.1662
      71-102.2913      72-102.3088      73-102.2079      74-102.2802      75-102.2177
      76-102.2360      77-102.2662      78-102.1707      79-102.2644      80-102.3079
      81-101.8950
```

The point-charge model gives +0.289 eV for the images. Beyond 5.58 Å the 33 far atoms' potentials differ from the model's by −0.307 V, with a scatter of 0.058 V. So E_corr = 0.289 − (+2)(−0.307) = +0.902 eV.

E_defect − E_perfect = −2180.4890 − (−2110.6589) = −69.830 eV.

With the second sampling of k the same atoms gave this.

```
   1 F= -.21804850E+04 E0= -.21804850E+04  d E =-.270094E-19
```

There the difference is −2180.4850 − (−2110.6564) = −69.829 eV. The error bar is √(0.002² + 0.115² + 0.001²), which is rounded to 0.12 eV.

Against the pure elements, with E_F = 0, E_f = −69.830 + (0.902) − (−59.029) + (+2)(5.691) = 1.48 ± 0.12 eV. It becomes 1.48 − (−1.40) = 2.88 eV when fixed by the rival phases.

##### Charge +1

VASP printed this energy after each step of the relaxation, in eV, and then these last iterations.

```
   1 F= -.21717525E+04 E0= -.21717525E+04  d E =-.281116E-08  mag=     0.9999
   1 F= -.21721648E+04 E0= -.21721648E+04  d E =-.217216E+04  mag=    -0.9971
   2 F= -.21724956E+04 E0= -.21724956E+04  d E =-.217250E+04  mag=    -0.9989
   3 F= -.21722729E+04 E0= -.21722729E+04  d E =-.217227E+04  mag=    -1.0107
   4 F= -.21727546E+04 E0= -.21727546E+04  d E =-.217275E+04  mag=    -1.0003
   5 F= -.21725598E+04 E0= -.21725598E+04  d E =-.217256E+04  mag=    -1.0000
   6 F= -.21727913E+04 E0= -.21727913E+04  d E =-.217279E+04  mag=    -1.0000
   7 F= -.21728050E+04 E0= -.21728050E+04  d E =-.217280E+04  mag=    -1.0001
   8 F= -.21728237E+04 E0= -.21728237E+04  d E =-.217282E+04  mag=    -1.0001
   9 F= -.21728237E+04 E0= -.21728237E+04  d E =-.217282E+04  mag=    -1.0001
  10 F= -.21728283E+04 E0= -.21728283E+04  d E =-.217283E+04  mag=    -0.9999
  11 F= -.21728280E+04 E0= -.21728280E+04  d E =-.217283E+04  mag=    -0.9999
  12 F= -.21728291E+04 E0= -.21728291E+04  d E =-.217283E+04  mag=    -1.0000
   1 F= -.21728288E+04 E0= -.21728288E+04  d E =-.400601E-35  mag=    -1.0000

       N       E                     dE             d eps       ncg     rms          rms(c)
...
DAV:   2    -0.217283912950E+04    0.24537E-01   -0.16152E-01  1845   0.119E+00    0.125E+00
DAV:   3    -0.217283077553E+04    0.83540E-02   -0.20525E-02  1830   0.501E-01    0.908E-01
DAV:   4    -0.217282908531E+04    0.16902E-02   -0.37610E-02  2430   0.596E-01    0.386E-01
DAV:   5    -0.217282886572E+04    0.21959E-03   -0.91209E-03  2235   0.266E-01    0.447E-01
DAV:   6    -0.217282885100E+04    0.14724E-04   -0.22197E-03  1485   0.109E-01    0.257E-01
DAV:   7    -0.217282875606E+04    0.94934E-04   -0.53060E-04  1080   0.108E-01
   1 F= -.21728288E+04 E0= -.21728288E+04  d E =-.400601E-35  mag=    -1.0000

  free  energy   TOTEN  =     -2172.82875606 eV
  energy  without entropy=    -2172.82875606  energy(sigma->0) =    -2172.82875606
```

It has 1 electron more than the nominal charges would give. It started from PET-MAD's structure, with the bonds round one or two ions bent to hold the extra charge, slightly shaken. In 14 steps F fell by 1.08 eV, E0 ended at −2172.8288 eV, and the largest force ended at 0.034 eV/Å. The cell's moment is −1.00 μB. The relaxation and the second sampling of k took 27 min of wall time on 60 CPU cores.

Its atoms are O 1 to 48, Pt 49 to 64 and Po 65 to 81. These are the relaxed atoms nearest to the defect, and any others that moved far or hold much spin, with the moments that VASP found in their spheres.

| Atom | From the defect (Å) | Offset x, y, z (Å) | Moved (Å) | Moment (μB) |
|---|---|---|---|---|
| Po81 (the defect's) | 0.00 | 0.00 0.00 0.00 |  | 0.01 |
| O24 | 2.20 | 0.60 −2.10 −0.24 | 0.49 | 0.00 |
| O42 | 2.20 | 0.60 2.10 −0.24 | 0.49 | 0.00 |
| O26 | 2.25 | 2.07 0.00 −0.87 | 0.28 | 0.00 |
| O14 | 2.57 | −2.43 0.00 −0.84 | 0.20 | 0.00 |
| O43 | 2.63 | −1.78 1.40 1.33 | 0.27 | −0.01 |
| O21 | 2.63 | −1.78 −1.40 1.34 | 0.27 | −0.01 |
| Po69 | 2.86 | 1.42 0.00 2.48 | 1.38 | −0.24 |
| Pt59 | 3.02 | 1.62 1.67 −1.92 | 0.16 | −0.01 |
| Pt49 | 3.02 | 1.62 −1.67 −1.92 | 0.16 | −0.01 |
| Pt62 | 3.56 | −0.78 1.63 3.07 | 0.15 | −0.06 |
| Pt56 | 3.56 | −0.78 −1.63 3.07 | 0.15 | −0.06 |
| Po72 | 3.58 | −1.10 −3.40 0.17 | 0.26 | 0.00 |
| Po80 | 3.58 | −1.10 3.40 0.17 | 0.26 | 0.00 |

These pairs are much closer than any of their kind in the perfect crystal: Po–Po at 2.86 Å.

VASP's levels round the last filled one were these, in eV.

```
 spin component 1
 k-point     1 :       0.2300   -0.2300   -0.2500
  band No.  band energies     occupation
    354       5.9130      1.00000
    355       5.9222      1.00000
    356       5.9887      1.00000
    357       6.0205      1.00000
    358       6.1215      1.00000
    359       6.1331      1.00000
    360       7.8513      0.00000
    361       8.0904      0.00000
    362       8.1122      0.00000
    363       8.1700      0.00000
    364       8.2436      0.00000
    365       8.2651      0.00000
 spin component 2
 k-point     1 :       0.2300   -0.2300   -0.2500
  band No.  band energies     occupation
    355       5.9161      1.00000
    356       5.9792      1.00000
    357       6.0029      1.00000
    358       6.1111      1.00000
    359       6.1259      1.00000
    360       7.3999      1.00000
    361       8.0486      0.00000
    362       8.0741      0.00000
    363       8.1305      0.00000
    364       8.2282      0.00000
    365       8.2527      0.00000
    366       8.2606      0.00000
```

The mean potential at the atoms differs from the perfect cell's so that −0.333 eV is added to each, and the perfect cell's highest filled level, 5.835 eV, is taken away. The shares are from VASP's projections on the atoms.

| Spin | Band | Level (eV) | Filling | Atoms spanned | Largest shares |
|---|---|---|---|---|---|
| up | 359 | −0.03 | 1.00 | 11.2 | Pt51 18%, Pt57 17%, Pt59 10% |
| up | 360 | 1.68 | 0.00 | 22 | Po69 16%, Pt56 6%, Pt62 6% |
| down | 360 | 1.23 | 1.00 | 10.1 | Po69 27%, Pt56 9%, Pt62 9% |
| down | 361 | 1.88 | 0.00 | 34.4 | Po69 9%, Pt62 6%, Pt56 5% |

VASP's potentials at the atoms were these, in eV.

```
       1 -73.2093       2 -73.1599       3 -73.1253       4 -73.1858       5 -72.7060
       6 -72.7920       7 -72.5389       8 -72.8239       9 -72.7919      10 -72.7156
      11 -72.6974      12 -72.7015      13 -73.1330      14 -73.5704      15 -73.2740
      16 -73.3016      17 -72.8549      18 -72.9188      19 -72.8648      20 -72.8294
      21 -72.8786      22 -72.7044      23 -72.7828      24 -72.8296      25 -73.4458
      26 -72.7181      27 -73.1289      28 -73.1889      29 -72.7016      30 -72.7043
      31 -72.7886      32 -72.7159      33 -72.5423      34 -72.8237      35 -72.7055
      36 -72.7956      37 -73.2228      38 -73.1162      39 -73.2746      40 -73.3007
      41 -72.7813      42 -72.8261      43 -72.8828      44 -72.7107      45 -72.8653
      46 -72.8288      47 -72.8554      48 -72.9206      49 -72.7533      50 -72.7682
      51 -72.7054      52 -72.7728      53 -72.8096      54 -72.7677      55 -72.8138
      56 -73.1358      57 -72.7029      58 -72.7763      59 -72.7576      60 -72.7649
      61 -72.8125      62 -73.1407      63 -72.8130      64 -72.7649      65-102.3988
      66-102.3333      67-102.2652      68-102.1623      69-101.3344      70-102.1714
      71-102.2662      72-102.3318      73-102.2202      74-102.3355      75-102.2697
      76-102.1631      77-102.3033      78-102.1764      79-102.2896      80-102.3316
      81-101.8371
```

The point-charge model gives +0.072 eV for the images. Beyond 5.58 Å the 33 far atoms' potentials differ from the model's by −0.327 V, with a scatter of 0.058 V. So E_corr = 0.072 − (+1)(−0.327) = +0.399 eV.

E_defect − E_perfect = −2172.8288 − (−2110.6589) = −62.170 eV.

With the second sampling of k the same atoms gave this.

```
   1 F= -.21728242E+04 E0= -.21728242E+04  d E =-.196110E-13  mag=    -1.0000
```

There the difference is −2172.8242 − (−2110.6564) = −62.168 eV. The error bar is √(0.002² + 0.058² + 0.001²), which is rounded to 0.06 eV.

Against the pure elements, with E_F = 0, E_f = −62.170 + (0.399) − (−59.029) + (+1)(5.691) = 2.95 ± 0.06 eV. It becomes 2.95 − (−1.40) = 4.35 eV when fixed by the rival phases.

##### Charge 0

VASP printed this energy after each step of the relaxation, in eV, and then these last iterations.

```
   1 F= -.21642245E+04 E0= -.21642245E+04  d E =-.229427E-05
   1 F= -.21642711E+04 E0= -.21642711E+04  d E =-.216427E+04
   2 F= -.21647761E+04 E0= -.21647761E+04  d E =-.216478E+04
   3 F= -.21646905E+04 E0= -.21646905E+04  d E =-.216469E+04
   4 F= -.21650159E+04 E0= -.21650159E+04  d E =-.216502E+04
   5 F= -.21649973E+04 E0= -.21649973E+04  d E =-.216500E+04
   6 F= -.21650690E+04 E0= -.21650690E+04  d E =-.216507E+04
   7 F= -.21650796E+04 E0= -.21650796E+04  d E =-.216508E+04
   8 F= -.21651144E+04 E0= -.21651144E+04  d E =-.216511E+04
   9 F= -.21651146E+04 E0= -.21651146E+04  d E =-.216511E+04
  10 F= -.21651223E+04 E0= -.21651223E+04  d E =-.216512E+04
  11 F= -.21651218E+04 E0= -.21651218E+04  d E =-.216512E+04
  12 F= -.21651240E+04 E0= -.21651240E+04  d E =-.216512E+04
   1 F= -.21651243E+04 E0= -.21651243E+04  d E =-.852710E-20
   1 F= -.21648361E+04 E0= -.21648361E+04  d E =-.796348E-21
   1 F= -.21651236E+04 E0= -.21651236E+04  d E =-.137804E-21

       N       E                     dE             d eps       ncg     rms          rms(c)
...
DAV:   8    -0.216511961038E+04    0.56717E-01   -0.47168E-01  1240   0.191E+00    0.173E+00
DAV:   9    -0.216512815701E+04   -0.85466E-02   -0.10271E-01   904   0.698E-01    0.159E+00
DAV:  10    -0.216512686658E+04    0.12904E-02   -0.12233E-02  1064   0.281E-01    0.896E-01
DAV:  11    -0.216512350977E+04    0.33568E-02   -0.20729E-02  1016   0.407E-01    0.255E-01
DAV:  12    -0.216512361394E+04   -0.10417E-03   -0.56512E-03   952   0.170E-01    0.194E-01
DAV:  13    -0.216512359525E+04    0.18690E-04   -0.13122E-03   744   0.774E-02
   1 F= -.21651236E+04 E0= -.21651236E+04  d E =-.137804E-21

  free  energy   TOTEN  =     -2165.12359525 eV
  energy  without entropy=    -2165.12359525  energy(sigma->0) =    -2165.12359525
```

It has 2 electrons more than the nominal charges would give. It started from PET-MAD's structure, slightly shaken. In 16 steps F fell by 0.90 eV, E0 ended at −2165.1236 eV, and the largest force ended at 0.079 eV/Å. Its electrons are even in number, and this run had no unpaired spins. The relaxation and the second sampling of k took 28 min of wall time on 16 CPU cores.

Its atoms are O 1 to 48, Pt 49 to 64 and Po 65 to 81. These are the relaxed atoms nearest to the defect, and any others that moved far.

| Atom | From the defect (Å) | Offset x, y, z (Å) | Moved (Å) |
|---|---|---|---|
| Po81 (the defect's) | 0.00 | 0.00 0.00 0.00 |  |
| O42 | 2.20 | 0.56 2.11 −0.31 | 0.51 |
| O24 | 2.20 | 0.56 −2.11 −0.31 | 0.51 |
| O26 | 2.23 | 2.02 0.00 −0.95 | 0.28 |
| O14 | 2.63 | −2.46 0.00 −0.93 | 0.18 |
| O43 | 2.63 | −1.84 1.40 1.25 | 0.27 |
| O21 | 2.64 | −1.85 −1.40 1.26 | 0.26 |
| Po69 | 2.84 | 1.36 −0.01 2.49 | 1.46 |
| Pt49 | 3.04 | 1.56 −1.68 −2.00 | 0.16 |
| Pt59 | 3.04 | 1.57 1.68 −2.00 | 0.16 |
| Pt62 | 3.53 | −0.86 1.63 3.01 | 0.17 |
| Pt56 | 3.53 | −0.87 −1.63 3.01 | 0.18 |
| Po72 | 3.59 | −1.15 −3.40 0.09 | 0.25 |
| Po80 | 3.59 | −1.15 3.40 0.09 | 0.25 |
| O33 | 3.63 | 3.01 −1.41 1.46 | 0.37 |
| O7 | 3.63 | 3.01 1.42 1.46 | 0.36 |
| O25 | 5.34 | 3.47 0.00 4.06 | 0.30 |

These pairs are much closer than any of their kind in the perfect crystal: Po–Po at 2.84 Å.

VASP's levels round the last filled one were these, in eV.

```
 k-point     1 :       0.2300   -0.2300   -0.2500
  band No.  band energies     occupation
    355       5.9384      2.00000
    356       6.0010      2.00000
    357       6.0286      2.00000
    358       6.1150      2.00000
    359       6.1231      2.00000
    360       7.5113      2.00000
    361       8.0465      0.00000
    362       8.1220      0.00000
    363       8.1439      0.00000
    364       8.2281      0.00000
    365       8.2418      0.00000
    366       8.2567      0.00000
```

The mean potential at the atoms differs from the perfect cell's so that −0.350 eV is added to each, and the perfect cell's highest filled level, 5.835 eV, is taken away. The shares are from VASP's projections on the atoms.

| Band | Level (eV) | Filling | Atoms spanned | Largest shares |
|---|---|---|---|---|
| 360 | 1.33 | 1.00 | 10.5 | Po69 26%, Pt56 9%, Pt62 9% |
| 361 | 1.86 | 0.00 | 31.5 | Po69 10%, Pt62 6%, Pt56 6% |

E_defect − E_perfect = −2165.1236 − (−2110.6589) = −54.465 eV.

With the second sampling of k the same atoms gave this.

```
   1 F= -.21651182E+04 E0= -.21651182E+04  d E =-.152189E-11
```

There the difference is −2165.1182 − (−2110.6564) = −54.462 eV. The error bar is √(0.003² + 0.001²), which is rounded to 0.01 eV.

Against the pure elements, with E_F = 0, E_f = −54.465 − (−59.029) = 4.56 ± 0.01 eV. It becomes 4.56 − (−1.40) = 5.96 eV when fixed by the rival phases.

##### Its transition levels

Its lowest states cross where E_F = (2.95 − (1.48))/1 = 1.47 eV, from +2 to +1 and E_F = (4.56 − (2.95))/1 = 1.62 eV, from +1 to 0.

#### The Po-on-Pt antisite, on site Pt1

##### Charge 0

VASP printed this energy after each step of the relaxation, in eV, and then these last iterations.

```
   1 F= -.21158748E+04 E0= -.21158748E+04  d E =-.486662E-16  mag=     0.0003
   1 F= -.21164803E+04 E0= -.21164803E+04  d E =-.211648E+04  mag=    -0.0000
   2 F= -.21167520E+04 E0= -.21167520E+04  d E =-.211675E+04  mag=     0.0000
   3 F= -.21169982E+04 E0= -.21169982E+04  d E =-.211700E+04  mag=    -0.0000
   4 F= -.21168261E+04 E0= -.21168261E+04  d E =-.211683E+04  mag=    -0.0000
   5 F= -.21170412E+04 E0= -.21170412E+04  d E =-.211704E+04  mag=     0.0000
   6 F= -.21170702E+04 E0= -.21170702E+04  d E =-.211707E+04  mag=    -0.0000
   7 F= -.21170888E+04 E0= -.21170888E+04  d E =-.211709E+04  mag=    -0.0000
   8 F= -.21170931E+04 E0= -.21170931E+04  d E =-.211709E+04  mag=     0.0000
   9 F= -.21170950E+04 E0= -.21170950E+04  d E =-.211709E+04  mag=     0.0000
  10 F= -.21170958E+04 E0= -.21170958E+04  d E =-.211710E+04  mag=     0.0000
  11 F= -.21170961E+04 E0= -.21170961E+04  d E =-.211710E+04  mag=     0.0000
  12 F= -.21170963E+04 E0= -.21170963E+04  d E =-.211710E+04  mag=     0.0000
   1 F= -.21170964E+04 E0= -.21170964E+04  d E =-.179306E-34  mag=     0.0000

       N       E                     dE             d eps       ncg     rms          rms(c)
DAV:   1    -0.211711581240E+04   -0.21171E+04   -0.11452E+00  1680   0.256E+00    0.117E+00
DAV:   2    -0.211710218341E+04    0.13629E-01   -0.95764E-02  1890   0.948E-01    0.898E-01
DAV:   3    -0.211709771750E+04    0.44659E-02   -0.12314E-02  1710   0.436E-01    0.626E-01
DAV:   4    -0.211709631305E+04    0.14045E-02   -0.14512E-02  2100   0.466E-01    0.228E-01
DAV:   5    -0.211709638803E+04   -0.74986E-04   -0.39356E-03  2040   0.172E-01    0.274E-01
DAV:   6    -0.211709638621E+04    0.18260E-05   -0.10626E-03  1470   0.833E-02
   1 F= -.21170964E+04 E0= -.21170964E+04  d E =-.179306E-34  mag=     0.0000

  free  energy   TOTEN  =     -2117.09638621 eV
  energy  without entropy=    -2117.09638621  energy(sigma->0) =    -2117.09638621
```

It has 2 holes more than the nominal charges would give. It started from PET-MAD's structure, with the bonds round one or two ions bent to hold the extra charge, slightly shaken. In 14 steps F fell by 1.22 eV, E0 ended at −2117.0964 eV, and the largest force ended at 0.027 eV/Å. The cell's moment is 0.00 μB. The relaxation and the second sampling of k took 37 min of wall time on 60 CPU cores.

Its atoms are O 1 to 48, Pt 49 to 63 and Po 64 to 80. These are the relaxed atoms nearest to the defect, and any others that moved far or hold much spin, with the moments that VASP found in their spheres.

| Atom | From the defect (Å) | Offset x, y, z (Å) | Moved (Å) | Moment (μB) |
|---|---|---|---|---|
| Po76 (the defect's) | 0.00 | 0.00 0.00 0.00 | 0.00 | 0.00 |
| O12 | 2.21 | −1.35 0.00 1.76 | 0.22 | 0.00 |
| O44 | 2.22 | 1.35 0.00 −1.75 | 0.22 | 0.00 |
| O14 | 2.24 | 0.80 1.74 1.17 | 0.24 | 0.00 |
| O28 | 2.25 | −0.79 −1.74 −1.17 | 0.24 | 0.00 |
| Pt62 | 3.22 | −0.04 −3.22 −0.04 | 0.07 | 0.00 |
| Pt55 | 3.22 | 0.04 3.22 0.04 | 0.07 | 0.00 |
| Po74 | 3.26 | −1.94 1.61 −2.07 | 0.05 | 0.00 |
| Po71 | 3.26 | 1.94 −1.61 2.07 | 0.05 | 0.00 |
| Po78 | 3.44 | 0.36 −1.65 −3.00 | 0.11 | 0.00 |
| Po64 | 3.44 | −0.36 1.65 3.00 | 0.11 | 0.00 |
| O29 | 3.54 | −1.08 −0.09 −3.37 | 0.03 | 0.00 |
| O21 | 3.54 | 1.08 0.09 3.37 | 0.03 | 0.00 |
| O6 | 3.69 | −1.23 −3.10 1.58 | 0.02 | 0.00 |

These pairs are much closer than any of their kind in the perfect crystal: Po–Po at 3.26 Å and Po–Po at 3.26 Å.

VASP's levels round the last filled one were these, in eV. The second spin's were the same.

```
 spin component 1
 k-point     1 :       0.2300   -0.2300   -0.2500
  band No.  band energies     occupation
    350       5.6998      1.00000
    351       5.7120      1.00000
    352       5.7302      1.00000
    353       5.8213      1.00000
    354       5.9131      1.00000
    355       6.3965      1.00000
    356       7.8899      0.00000
    357       7.9650      0.00000
    358       8.0171      0.00000
    359       8.0312      0.00000
    360       8.0478      0.00000
    361       8.0912      0.00000
```

The mean potential at the atoms differs from the perfect cell's so that −0.139 eV is added to each, and the perfect cell's highest filled level, 5.835 eV, is taken away. The shares are from VASP's projections on the atoms.

| Band | Level (eV) | Filling | Atoms spanned | Largest shares |
|---|---|---|---|---|
| 355 | 0.42 | 1.00 | 11.5 | Po76 23%, Pt62 11%, Pt55 11% |
| 356 | 1.92 | 0.00 | 45.5 | Pt53 5%, Pt55 4%, Pt62 4% |

E_defect − E_perfect = −2117.0964 − (−2110.6589) = −6.438 eV.

With the second sampling of k the same atoms gave this.

```
   1 F= -.21170894E+04 E0= -.21170894E+04  d E =-.796953E-21  mag=     0.0000
```

There the difference is −2117.0894 − (−2110.6564) = −6.433 eV. The error bar is √(0.005² + 0.000²), which is rounded to 0.01 eV.

Against the pure elements, with E_F = 0, E_f = −6.438 − (−59.029) + (−51.349) = 1.24 ± 0.01 eV. It becomes 1.24 − (−1.40) + (0.04) = 2.69 eV when fixed by the rival phases.

##### Charge −1

VASP printed this energy after each step of the relaxation, in eV, and then these last iterations.

```
   1 F= -.21067144E+04 E0= -.21067105E+04  d E =-.779246E-02  mag=     0.9999
   1 F= -.21090079E+04 E0= -.21090076E+04  d E =-.210901E+04  mag=     0.9823
   2 F= -.21089911E+04 E0= -.21089908E+04  d E =-.210899E+04  mag=     0.9845
   3 F= -.21092252E+04 E0= -.21092248E+04  d E =-.210923E+04  mag=     0.9826
   4 F= -.21092127E+04 E0= -.21092124E+04  d E =-.210921E+04  mag=     0.9818
   5 F= -.21092424E+04 E0= -.21092421E+04  d E =-.210924E+04  mag=     0.9831
   6 F= -.21092368E+04 E0= -.21092365E+04  d E =-.210924E+04  mag=     0.9843
   7 F= -.21092461E+04 E0= -.21092458E+04  d E =-.210925E+04  mag=     0.9844
   8 F= -.21092451E+04 E0= -.21092448E+04  d E =-.210925E+04  mag=     0.9841
   9 F= -.21092464E+04 E0= -.21092461E+04  d E =-.210925E+04  mag=     0.9853
   1 F= -.21092461E+04 E0= -.21092459E+04  d E =-.564505E-03  mag=     0.9857

       N       E                     dE             d eps       ncg     rms          rms(c)
...
DAV:   2    -0.210926277990E+04    0.28133E-01   -0.26878E-01  1845   0.147E+00    0.182E+00
DAV:   3    -0.210924873830E+04    0.14042E-01   -0.29959E-02  1965   0.697E-01    0.123E+00
DAV:   4    -0.210924637823E+04    0.23601E-02   -0.51819E-02  2445   0.810E-01    0.440E-01
DAV:   5    -0.210924596475E+04    0.41348E-03   -0.15104E-02  2325   0.409E-01    0.602E-01
DAV:   6    -0.210924624067E+04   -0.27592E-03   -0.26482E-03  1755   0.155E-01    0.341E-01
DAV:   7    -0.210924614555E+04    0.95116E-04   -0.41391E-04   990   0.125E-01
   1 F= -.21092461E+04 E0= -.21092459E+04  d E =-.564505E-03  mag=     0.9857

  free  energy   TOTEN  =     -2109.24614555 eV
  energy  without entropy=    -2109.24558105  energy(sigma->0) =    -2109.24586330
```

It started from the perfect crystal's positions, with the bonds round one or two ions bent to hold the extra charge, slightly shaken. In 11 steps F fell by 2.53 eV, E0 ended at −2109.2459 eV, and the largest force ended at 0.033 eV/Å. The cell's moment is 0.99 μB. The relaxation and the second sampling of k took 16 min of wall time on 60 CPU cores.

Its atoms are O 1 to 48, Pt 49 to 63 and Po 64 to 80. These are the relaxed atoms nearest to the defect, and any others that moved far or hold much spin, with the moments that VASP found in their spheres.

| Atom | From the defect (Å) | Offset x, y, z (Å) | Moved (Å) | Moment (μB) |
|---|---|---|---|---|
| Po76 (the defect's) | 0.00 | 0.00 0.00 0.00 | 0.00 | 0.03 |
| O12 | 2.23 | −1.37 0.02 1.75 | 0.24 | 0.01 |
| O44 | 2.23 | 1.38 −0.03 −1.75 | 0.24 | 0.01 |
| O28 | 2.25 | −0.78 −1.75 −1.18 | 0.25 | 0.01 |
| O14 | 2.25 | 0.78 1.75 1.19 | 0.25 | 0.01 |
| Pt55 | 3.22 | 0.03 3.22 0.04 | 0.07 | 0.02 |
| Pt62 | 3.22 | −0.04 −3.22 −0.03 | 0.07 | 0.02 |
| Po74 | 3.25 | −1.92 1.62 −2.07 | 0.05 | 0.02 |
| Po71 | 3.25 | 1.91 −1.62 2.07 | 0.05 | 0.02 |
| Po78 | 3.45 | 0.38 −1.66 −3.00 | 0.12 | 0.03 |
| Po64 | 3.46 | −0.38 1.66 3.01 | 0.12 | 0.03 |
| O29 | 3.53 | −1.06 −0.08 −3.37 | 0.03 | 0.01 |
| O21 | 3.54 | 1.06 0.08 3.37 | 0.03 | 0.01 |
| O22 | 3.69 | 1.24 3.09 −1.58 | 0.03 | 0.01 |

These pairs are much closer than any of their kind in the perfect crystal: Po–Po at 3.25 Å and Po–Po at 3.25 Å.

VASP's levels round the last filled one were these, in eV.

```
 spin component 1
 k-point     1 :       0.2300   -0.2300   -0.2500
  band No.  band energies     occupation
    351       5.7167      1.00000
    352       5.7304      1.00000
    353       5.8102      1.00000
    354       5.9175      1.00000
    355       6.3751      1.00000
    356       7.8091      0.99281
    357       7.9113      0.00000
    358       7.9795      0.00000
    359       7.9938      0.00000
    360       8.0059      0.00000
    361       8.0661      0.00000
    362       8.1604      0.00000
 spin component 2
 k-point     1 :       0.2300   -0.2300   -0.2500
  band No.  band energies     occupation
    350       5.7068      1.00000
    351       5.7294      1.00000
    352       5.7420      1.00000
    353       5.8190      1.00000
    354       5.9275      1.00000
    355       6.3973      1.00000
    356       7.8783      0.00719
    357       7.9521      0.00000
    358       8.0106      0.00000
    359       8.0228      0.00000
    360       8.0479      0.00000
    361       8.0889      0.00000
```

The mean potential at the atoms differs from the perfect cell's so that −0.160 eV is added to each, and the perfect cell's highest filled level, 5.835 eV, is taken away. The shares are from VASP's projections on the atoms.

| Spin | Band | Level (eV) | Filling | Atoms spanned | Largest shares |
|---|---|---|---|---|---|
| up | 355 | 0.38 | 1.00 | 11.6 | Po76 22%, Pt55 11%, Pt62 11% |
| up | 356 | 1.81 | 0.99 | 44.9 | Pt53 6%, Po64 4%, Po78 4% |
| up | 357 | 1.92 | 0.00 | 42.3 | Pt54 5%, Pt50 5%, Pt62 5% |
| down | 355 | 0.40 | 1.00 | 11.6 | Po76 22%, Pt55 11%, Pt62 11% |
| down | 356 | 1.88 | 0.01 | 46.2 | Pt53 5%, Pt55 4%, Pt62 4% |

The defect, or an ion beside it, has given up one or more of the electrons that its nominal charge would keep. The orbital that holds the electron, or part of it, spans 44.9 atoms and lies near the conduction band's edge, so the electron has gone to the band. From this start the defect doesn't localise that carrier, so this isn't counted as a charge state of its own. The carrier is taken as free, which leaves out any weaker binding.

##### Charge −2

VASP printed this energy after each step of the relaxation, in eV, and then these last iterations.

```
   1 F= -.20991847E+04 E0= -.20991786E+04  d E =-.123038E-01
   1 F= -.21011559E+04 E0= -.21011555E+04  d E =-.210116E+04
   2 F= -.21011642E+04 E0= -.21011641E+04  d E =-.210116E+04
   3 F= -.21013886E+04 E0= -.21013886E+04  d E =-.210139E+04
   4 F= -.21013844E+04 E0= -.21013844E+04  d E =-.210138E+04
   5 F= -.21014034E+04 E0= -.21014033E+04  d E =-.210140E+04
   6 F= -.21014006E+04 E0= -.21014006E+04  d E =-.210140E+04
   7 F= -.21014083E+04 E0= -.21014082E+04  d E =-.210141E+04
   8 F= -.21014106E+04 E0= -.21014106E+04  d E =-.210141E+04
   9 F= -.21014332E+04 E0= -.21014332E+04  d E =-.210143E+04
  10 F= -.21013795E+04 E0= -.21013795E+04  d E =-.210138E+04
  11 F= -.21015352E+04 E0= -.21015352E+04  d E =-.210154E+04
  12 F= -.21015884E+04 E0= -.21015884E+04  d E =-.210159E+04
  13 F= -.21016558E+04 E0= -.21016558E+04  d E =-.210166E+04
  14 F= -.21016793E+04 E0= -.21016793E+04  d E =-.210168E+04
  15 F= -.21016873E+04 E0= -.21016873E+04  d E =-.210169E+04
  16 F= -.21017042E+04 E0= -.21017042E+04  d E =-.210170E+04
  17 F= -.21017024E+04 E0= -.21017024E+04  d E =-.210170E+04
  18 F= -.21017083E+04 E0= -.21017083E+04  d E =-.210171E+04
  19 F= -.21017102E+04 E0= -.21017102E+04  d E =-.210171E+04
  20 F= -.21017298E+04 E0= -.21017298E+04  d E =-.210173E+04
  21 F= -.21018688E+04 E0= -.21018688E+04  d E =-.210187E+04
  22 F= -.21018548E+04 E0= -.21018548E+04  d E =-.210185E+04
  23 F= -.21020747E+04 E0= -.21020747E+04  d E =-.210207E+04
  24 F= -.21022725E+04 E0= -.21022725E+04  d E =-.210227E+04
  25 F= -.21023672E+04 E0= -.21023672E+04  d E =-.210237E+04
  26 F= -.21023937E+04 E0= -.21023937E+04  d E =-.210239E+04
  27 F= -.21024171E+04 E0= -.21024171E+04  d E =-.210242E+04
  28 F= -.21024231E+04 E0= -.21024231E+04  d E =-.210242E+04
  29 F= -.21024294E+04 E0= -.21024294E+04  d E =-.210243E+04
  30 F= -.21024309E+04 E0= -.21024309E+04  d E =-.210243E+04
  31 F= -.21024332E+04 E0= -.21024332E+04  d E =-.210243E+04
   1 F= -.21024333E+04 E0= -.21024333E+04  d E =-.405158E-31

       N       E                     dE             d eps       ncg     rms          rms(c)
...
DAV:   2    -0.210246302129E+04    0.44921E-01   -0.45843E-01   920   0.190E+00    0.225E+00
DAV:   3    -0.210243534452E+04    0.27677E-01   -0.65754E-02   952   0.948E-01    0.146E+00
DAV:   4    -0.210243442238E+04    0.92214E-03   -0.96493E-02  1104   0.957E-01    0.624E-01
DAV:   5    -0.210243279443E+04    0.16279E-02   -0.27591E-02  1144   0.545E-01    0.649E-01
DAV:   6    -0.210243341890E+04   -0.62447E-03   -0.53148E-03   976   0.228E-01    0.356E-01
DAV:   7    -0.210243331751E+04    0.10139E-03   -0.12094E-03   760   0.158E-01
   1 F= -.21024333E+04 E0= -.21024333E+04  d E =-.405158E-31

  free  energy   TOTEN  =     -2102.43331751 eV
  energy  without entropy=    -2102.43331751  energy(sigma->0) =    -2102.43331751
```

At this charge every ion could keep its nominal one. It started from the perfect crystal's positions, slightly shaken. In 33 steps F fell by 3.25 eV, E0 ended at −2102.4333 eV, and the largest force ended at 0.078 eV/Å. Its electrons are even in number, and this run had no unpaired spins. The relaxation and the second sampling of k took 45 min of wall time on 16 CPU cores.

Its atoms are O 1 to 48, Pt 49 to 63 and Po 64 to 80. These are the relaxed atoms nearest to the defect, and any others that moved far.

| Atom | From the defect (Å) | Offset x, y, z (Å) | Moved (Å) |
|---|---|---|---|
| Po76 (the defect's) | 0.00 | 0.00 0.00 0.00 | 0.72 |
| O44 | 2.21 | 1.01 −0.75 −1.82 | 0.90 |
| O14 | 2.28 | 0.20 1.68 1.53 | 0.39 |
| O28 | 2.52 | −1.32 −1.92 −0.97 | 0.28 |
| O12 | 2.66 | −1.79 −0.18 1.96 | 0.12 |
| Po79 | 2.97 | 2.09 1.33 −1.63 | 0.13 |
| Pt55 | 3.18 | −0.60 3.11 0.35 | 0.16 |
| Po71 | 3.25 | 1.31 −1.81 2.35 | 0.04 |
| Po74 | 3.34 | −2.51 1.37 −1.73 | 0.04 |
| O22 | 3.40 | 0.68 3.10 −1.22 | 0.23 |
| Pt62 | 3.43 | −0.60 −3.37 0.20 | 0.10 |
| Po78 | 3.44 | −0.32 −1.95 −2.82 | 0.26 |
| O24 | 3.46 | 2.83 −0.34 1.97 | 0.14 |
| O29 | 3.50 | −1.66 −0.24 −3.08 | 0.05 |
| O41 | 4.51 | 3.13 −0.23 −3.24 | 0.31 |
| O35 | 5.10 | −1.76 −3.59 −3.16 | 0.30 |

These pairs are much closer than any of their kind in the perfect crystal: Po–Po at 2.97 Å, Po–Po at 3.25 Å and Po–Po at 3.34 Å.

VASP's levels round the last filled one were these, in eV.

```
 k-point     1 :       0.2300   -0.2300   -0.2500
  band No.  band energies     occupation
    351       5.7209      2.00000
    352       5.7474      2.00000
    353       5.8235      2.00000
    354       5.8880      2.00000
    355       6.2906      2.00000
    356       6.5834      2.00000
    357       7.8756      0.00000
    358       7.9545      0.00000
    359       7.9809      0.00000
    360       8.0093      0.00000
    361       8.0862      0.00000
    362       8.1118      0.00000
```

The mean potential at the atoms differs from the perfect cell's so that −0.170 eV is added to each, and the perfect cell's highest filled level, 5.835 eV, is taken away. The shares are from VASP's projections on the atoms.

| Band | Level (eV) | Filling | Atoms spanned | Largest shares |
|---|---|---|---|---|
| 355 | 0.29 | 1.00 | 11.7 | Po76 21%, Pt55 14%, Pt62 10% |
| 356 | 0.58 | 1.00 | 15.5 | Po76 17%, Po79 12%, O28 7% |
| 357 | 1.87 | 0.00 | 44.4 | Pt55 5%, Pt49 5%, Pt62 4% |

VASP's potentials at the atoms were these, in eV.

```
       1 -73.3425       2 -73.4139       3 -73.5049       4 -73.4601       5 -72.9003
       6 -72.9473       7 -72.9455       8 -73.0286       9 -73.0121      10 -72.7895
      11 -72.9650      12 -72.5223      13 -73.5085      14 -73.0253      15 -73.3951
      16 -73.4469      17 -73.0150      18 -73.0169      19 -72.9542      20 -72.9755
      21 -72.9935      22 -72.8045      23 -72.7289      24 -72.9718      25 -73.4341
      26 -73.5258      27 -73.4266      28 -72.4549      29 -72.8756      30 -73.0239
      31 -72.9991      32 -72.9643      33 -73.0550      34 -72.9862      35 -72.8667
      36 -72.9650      37 -73.1841      38 -73.4129      39 -73.4813      40 -73.4075
      41 -72.5755      42 -73.0341      43 -72.8586      44 -72.1867      45 -72.9626
      46 -72.9553      47 -72.9949      48 -73.0029      49 -73.1164      50 -73.0124
      51 -73.0205      52 -72.9652      53 -72.9642      54 -72.9177      55 -73.0096
      56 -72.9949      57 -73.0402      58 -73.0396      59 -73.0453      60 -72.9842
      61 -73.0758      62 -72.8697      63 -72.8654      64-102.5466      65-102.3933
      66-102.4688      67-102.5515      68-102.6325      69-102.5225      70-102.5751
      71-102.5292      72-102.5688      73-102.4725      74-102.4441      75-102.5939
      76-100.6680      77-102.5750      78-102.1138      79-101.9600      80-102.6070
```

The point-charge model gives +0.289 eV for the images. Beyond 5.58 Å the 26 far atoms' potentials differ from the model's by −0.151 V, with a scatter of 0.057 V. So E_corr = 0.289 − (−2)(−0.151) = −0.013 eV.

E_defect − E_perfect = −2102.4333 − (−2110.6589) = 8.226 eV.

With the second sampling of k the same atoms gave this.

```
   1 F= -.21024346E+04 E0= -.21024346E+04  d E =-.570279E-12
```

There the difference is −2102.4346 − (−2110.6564) = 8.222 eV. The error bar is √(0.004² + 0.113² + 0.001²), which is rounded to 0.12 eV.

Against the pure elements, with E_F = 0, E_f = 8.226 + (−0.013) − (−59.029) + (−51.349) + (−2)(5.691) = 4.51 ± 0.12 eV. It becomes 4.51 − (−1.40) + (0.04) = 5.95 eV when fixed by the rival phases.

##### Its transition levels

Its lowest states cross where E_F = (4.51 − (1.24))/2 = 1.63 eV, from 0 to −2.

#### The Pt vacancy, on site Pt1

##### Charge 0

VASP printed this energy after each step of the relaxation, in eV, and then these last iterations.

```
   1 F= -.20550261E+04 E0= -.20550236E+04  d E =-.502031E-02  mag=     2.0000
   1 F= -.20565024E+04 E0= -.20565008E+04  d E =-.205650E+04  mag=     1.9994
   2 F= -.20568273E+04 E0= -.20568220E+04  d E =-.205683E+04  mag=     1.9997
   3 F= -.20571061E+04 E0= -.20571007E+04  d E =-.205711E+04  mag=     1.9999
   4 F= -.20571552E+04 E0= -.20571505E+04  d E =-.205716E+04  mag=     1.9999
   5 F= -.20572156E+04 E0= -.20572122E+04  d E =-.205722E+04  mag=     1.9999
   6 F= -.20571943E+04 E0= -.20571929E+04  d E =-.205719E+04  mag=     1.9997
   7 F= -.20572371E+04 E0= -.20572351E+04  d E =-.205724E+04  mag=     1.9999
   8 F= -.20572075E+04 E0= -.20572070E+04  d E =-.205721E+04  mag=     1.9990
   9 F= -.20572481E+04 E0= -.20572468E+04  d E =-.205725E+04  mag=     1.9999
  10 F= -.20572258E+04 E0= -.20572255E+04  d E =-.205723E+04  mag=     1.9977
  11 F= -.20572499E+04 E0= -.20572491E+04  d E =-.205725E+04  mag=     1.9996
  12 F= -.20572468E+04 E0= -.20572466E+04  d E =-.205725E+04  mag=     1.9971
  13 F= -.20572449E+04 E0= -.20572447E+04  d E =-.205724E+04  mag=     1.9973
  14 F= -.20572437E+04 E0= -.20572434E+04  d E =-.205724E+04  mag=     1.9989
  15 F= -.20571582E+04 E0= -.20571570E+04  d E =-.205716E+04  mag=     1.9998
  16 F= -.20572384E+04 E0= -.20572378E+04  d E =-.205724E+04  mag=     1.9995
   1 F= -.20572395E+04 E0= -.20572388E+04  d E =-.131935E-02  mag=     1.9995

       N       E                     dE             d eps       ncg     rms          rms(c)
DAV:   1    -0.205723947659E+04   -0.20572E+04   -0.21643E-04   848   0.302E-02    0.532E-02
DAV:   2    -0.205723948123E+04   -0.46381E-05   -0.58050E-05   740   0.269E-02    0.505E-02
DAV:   3    -0.205723948273E+04   -0.15018E-05   -0.30356E-05   740   0.121E-02
   1 F= -.20572395E+04 E0= -.20572388E+04  d E =-.131935E-02  mag=     1.9995

  free  energy   TOTEN  =     -2057.23948273 eV
  energy  without entropy=    -2057.23816338  energy(sigma->0) =    -2057.23882305
```

It started from PET-MAD's structure, with the bonds round one or two ions bent to hold the extra charge, slightly shaken. In 18 steps F fell by 2.21 eV, E0 ended at −2057.2388 eV, and the largest force ended at 0.247 eV/Å. The cell's moment is 2.00 μB. The relaxation and the second sampling of k took 141 min of wall time on 16 CPU cores.

Its atoms are O 1 to 48, Pt 49 to 63 and Po 64 to 79. These are the relaxed atoms nearest to the defect, and any others that moved far or hold much spin, with the moments that VASP found in their spheres.

| Atom | From the defect (Å) | Offset x, y, z (Å) | Moved (Å) | Moment (μB) |
|---|---|---|---|---|
| O12 | 1.92 | −1.09 −0.17 1.57 | 0.16 | 0.01 |
| O44 | 1.92 | 1.10 0.17 −1.57 | 0.16 | 0.01 |
| O14 | 2.13 | 0.75 1.74 0.98 | 0.17 | 0.12 |
| O28 | 2.14 | −0.75 −1.75 −0.98 | 0.17 | 0.11 |
| Po77 | 3.10 | 0.36 −1.49 −2.69 | 0.24 | 0.00 |
| Po64 | 3.10 | −0.35 1.49 2.69 | 0.24 | 0.00 |
| Po71 | 3.18 | 1.92 −1.57 1.99 | 0.04 | 0.00 |
| Po74 | 3.18 | −1.92 1.57 −1.99 | 0.04 | 0.00 |
| Pt55 | 3.27 | 0.01 3.27 0.00 | 0.10 | 0.21 |
| Pt62 | 3.28 | −0.01 −3.28 −0.01 | 0.12 | 0.20 |
| O21 | 3.48 | 1.11 0.06 3.30 | 0.06 | 0.01 |
| O29 | 3.49 | −1.10 −0.05 −3.31 | 0.05 | 0.01 |
| Po67 | 3.59 | −2.56 −1.52 2.00 | 0.13 | 0.01 |
| Po78 | 3.59 | 2.56 1.52 −2.00 | 0.12 | 0.01 |
| Pt53 | 6.33 | 0.01 6.33 0.00 | 0.01 | 0.21 |

VASP's levels round the last filled one were these, in eV.

```
 spin component 1
 k-point     1 :       0.2300   -0.2300   -0.2500
  band No.  band energies     occupation
    343       5.2975      1.00000
    344       5.3102      1.00000
    345       5.3377      1.00000
    346       5.3669      1.00000
    347       5.4457      1.00000
    348       5.5075      0.99976
    349       7.5631      0.00000
    350       7.6520      0.00000
    351       7.6729      0.00000
    352       7.7135      0.00000
    353       7.7442      0.00000
    354       7.7902      0.00000
 spin component 2
 k-point     1 :       0.2300   -0.2300   -0.2500
  band No.  band energies     occupation
    341       5.3113      1.00000
    342       5.3253      1.00000
    343       5.3664      1.00000
    344       5.3757      1.00000
    345       5.4524      1.00000
    346       5.5275      0.98120
    347       5.5863      0.01904
    348       5.6870      0.00000
    349       7.5892      0.00000
    350       7.6779      0.00000
    351       7.7075      0.00000
    352       7.7335      0.00000
```

The mean potential at the atoms differs from the perfect cell's so that +0.233 eV is added to each, and the perfect cell's highest filled level, 5.835 eV, is taken away. The shares are from VASP's projections on the atoms.

| Spin | Band | Level (eV) | Filling | Atoms spanned | Largest shares |
|---|---|---|---|---|---|
| up | 348 | −0.09 | 1.00 | 43.1 | Pt61 4%, Pt58 4%, Pt59 4% |
| up | 349 | 1.96 | 0.00 | 39.2 | Pt53 8%, Pt62 4%, Pt55 4% |
| down | 346 | −0.07 | 0.98 | 16.4 | Pt58 15%, Pt61 13%, O35 6% |
| down | 347 | −0.02 | 0.02 | 42.2 | Pt58 5%, Pt61 5%, Pt63 4% |

The orbital that holds the hole, or part of it, spans 42.2 atoms and lies near the valence band's edge, so the hole has gone to the band. From this start the defect doesn't localise that carrier, so this isn't counted as a charge state of its own. The carrier is taken as free, which leaves out any weaker binding.

##### Charge −1

VASP printed this energy after each step of the relaxation, in eV, and then these last iterations.

```
   1 F= -.20491305E+04 E0= -.20491305E+04  d E =-.100167E-05  mag=     1.0001
   1 F= -.20511120E+04 E0= -.20511111E+04  d E =-.205111E+04  mag=    -0.9991
   2 F= -.20512229E+04 E0= -.20512201E+04  d E =-.205122E+04  mag=    -0.9977
   3 F= -.20515849E+04 E0= -.20515811E+04  d E =-.205158E+04  mag=    -0.9844
   4 F= -.20515621E+04 E0= -.20515586E+04  d E =-.205156E+04  mag=    -0.9749
   5 F= -.20516366E+04 E0= -.20516337E+04  d E =-.205164E+04  mag=    -0.9976
   6 F= -.20516528E+04 E0= -.20516528E+04  d E =-.205165E+04  mag=    -1.0084
   7 F= -.20516661E+04 E0= -.20516661E+04  d E =-.205167E+04  mag=    -0.9974
   8 F= -.20516715E+04 E0= -.20516715E+04  d E =-.205167E+04  mag=    -1.0005
   9 F= -.20516769E+04 E0= -.20516769E+04  d E =-.205168E+04  mag=    -1.0020
  10 F= -.20516762E+04 E0= -.20516762E+04  d E =-.205168E+04  mag=    -1.0007
  11 F= -.20516788E+04 E0= -.20516788E+04  d E =-.205168E+04  mag=    -1.0010
  12 F= -.20516785E+04 E0= -.20516785E+04  d E =-.205168E+04  mag=    -1.0019
  13 F= -.20516795E+04 E0= -.20516795E+04  d E =-.205168E+04  mag=    -1.0005
   1 F= -.20516789E+04 E0= -.20516789E+04  d E =-.111490E-11  mag=    -1.0000

       N       E                     dE             d eps       ncg     rms          rms(c)
...
DAV:   4    -0.205168269436E+04    0.16531E-02   -0.12458E-01  2144   0.101E+00    0.137E+00
DAV:   5    -0.205167833499E+04    0.43594E-02   -0.50483E-02  1768   0.613E-01    0.487E-01
DAV:   6    -0.205167931321E+04   -0.97822E-03   -0.11037E-02  2072   0.292E-01    0.551E-01
DAV:   7    -0.205167913412E+04    0.17910E-03   -0.25064E-03  1696   0.120E-01    0.360E-01
DAV:   8    -0.205167896148E+04    0.17264E-03   -0.80980E-04  1280   0.125E-01    0.144E-01
DAV:   9    -0.205167890078E+04    0.60698E-04   -0.29377E-04   872   0.807E-02
   1 F= -.20516789E+04 E0= -.20516789E+04  d E =-.111490E-11  mag=    -1.0000

  free  energy   TOTEN  =     -2051.67890078 eV
  energy  without entropy=    -2051.67890078  energy(sigma->0) =    -2051.67890078
```

It has 3 holes more than the nominal charges would give. It started from the perfect crystal's positions, with the bonds round one or two ions bent to hold the extra charge, slightly shaken. In 15 steps F fell by 2.55 eV, E0 ended at −2051.6789 eV, and the largest force ended at 0.042 eV/Å. The cell's moment is −1.00 μB. The relaxation and the second sampling of k took 53 min of wall time on 16 CPU cores.

Its atoms are O 1 to 48, Pt 49 to 63 and Po 64 to 79. These are the relaxed atoms nearest to the defect, and any others that moved far or hold much spin, with the moments that VASP found in their spheres.

| Atom | From the defect (Å) | Offset x, y, z (Å) | Moved (Å) | Moment (μB) |
|---|---|---|---|---|
| O12 | 1.91 | −1.07 −0.17 1.57 | 0.18 | 0.00 |
| O44 | 1.91 | 1.08 0.17 −1.57 | 0.18 | 0.00 |
| O28 | 2.15 | −0.75 −1.76 −0.98 | 0.18 | −0.09 |
| O14 | 2.15 | 0.75 1.77 0.98 | 0.19 | −0.11 |
| Po77 | 3.10 | 0.35 −1.50 −2.69 | 0.24 | 0.00 |
| Po64 | 3.11 | −0.35 1.50 2.70 | 0.23 | 0.00 |
| Po71 | 3.18 | 1.91 −1.57 1.99 | 0.04 | 0.00 |
| Po74 | 3.18 | −1.91 1.57 −2.00 | 0.04 | 0.00 |
| Pt62 | 3.30 | −0.01 −3.30 −0.01 | 0.14 | −0.17 |
| Pt55 | 3.31 | 0.02 3.31 0.01 | 0.14 | −0.20 |
| O21 | 3.48 | 1.11 0.07 3.30 | 0.06 | 0.00 |
| O29 | 3.48 | −1.11 −0.06 −3.30 | 0.06 | 0.00 |
| Po67 | 3.57 | −2.55 −1.52 1.99 | 0.14 | 0.00 |
| Po78 | 3.58 | 2.55 1.52 −1.99 | 0.13 | 0.00 |
| Pt53 | 6.33 | 0.00 6.33 0.00 | 0.01 | −0.22 |

VASP's levels round the last filled one were these, in eV.

```
 spin component 1
 k-point     1 :       0.2300   -0.2300   -0.2500
  band No.  band energies     occupation
    342       5.3414      1.00000
    343       5.3747      1.00000
    344       5.3984      1.00000
    345       5.4576      1.00000
    346       5.5324      1.00000
    347       5.5618      1.00000
    348       5.7543      0.00000
    349       7.5964      0.00000
    350       7.6813      0.00000
    351       7.7130      0.00000
    352       7.7396      0.00000
    353       7.7693      0.00000
 spin component 2
 k-point     1 :       0.2300   -0.2300   -0.2500
  band No.  band energies     occupation
    343       5.3419      1.00000
    344       5.3562      1.00000
    345       5.3883      1.00000
    346       5.4193      1.00000
    347       5.4883      1.00000
    348       5.5488      1.00000
    349       7.5761      0.00000
    350       7.6661      0.00000
    351       7.6899      0.00000
    352       7.7317      0.00000
    353       7.7554      0.00000
    354       7.8052      0.00000
```

The mean potential at the atoms differs from the perfect cell's so that +0.199 eV is added to each, and the perfect cell's highest filled level, 5.835 eV, is taken away. The shares are from VASP's projections on the atoms.

| Spin | Band | Level (eV) | Filling | Atoms spanned | Largest shares |
|---|---|---|---|---|---|
| up | 347 | −0.07 | 1.00 | 42.2 | Pt58 5%, Pt61 5%, Pt63 4% |
| up | 348 | 0.12 | 0.00 | 7.1 | Pt53 22%, Pt55 21%, Pt62 18% |
| down | 348 | −0.09 | 1.00 | 41.6 | Pt58 5%, Pt61 5%, Pt63 4% |
| down | 349 | 1.94 | 0.00 | 35.3 | Pt53 10%, Pt55 4%, Pt62 4% |

VASP's potentials at the atoms were these, in eV.

```
       1 -73.8307       2 -73.8245       3 -73.7825       4 -73.8827       5 -73.3322
       6 -73.3363       7 -73.1610       8 -73.2512       9 -73.3204      10 -73.3122
      11 -73.3530      12 -72.5848      13 -73.7526      14 -73.0170      15 -73.8880
      16 -73.7535      17 -73.3304      18 -73.3141      19 -73.3534      20 -73.3864
      21 -73.4255      22 -73.3347      23 -73.1627      24 -73.2709      25 -73.8878
      26 -73.7539      27 -73.7475      28 -72.9527      29 -73.4294      30 -73.2700
      31 -73.3159      32 -73.2750      33 -73.3337      34 -73.4015      35 -73.0642
      36 -73.3904      37 -73.7840      38 -73.8757      39 -73.8341      40 -73.8254
      41 -73.3249      42 -73.4045      43 -73.0755      44 -72.5805      45 -73.3405
      46 -73.2676      47 -73.3164      48 -73.2616      49 -73.3038      50 -73.3284
      51 -73.3446      52 -73.2600      53 -73.8163      54 -73.3305      55 -73.7316
      56 -73.3307      57 -73.3045      58 -73.2243      59 -73.2069      60 -73.3311
      61 -73.2327      62 -73.6566      63 -73.2589      64-102.6616      65-102.8991
      66-102.8550      67-102.7582      68-102.8388      69-102.9433      70-102.8754
      71-102.9730      72-102.9443      73-102.8388      74-102.9713      75-102.8709
      76-102.8978      77-102.6481      78-102.7539      79-102.8587
```

The point-charge model gives +0.072 eV for the images. Beyond 5.58 Å the 29 far atoms' potentials differ from the model's by +0.216 V, with a scatter of 0.123 V. So E_corr = 0.072 − (−1)(0.216) = +0.288 eV.

E_defect − E_perfect = −2051.6789 − (−2110.6589) = 58.980 eV.

With the second sampling of k the same atoms gave this.

```
   1 F= -.20516785E+04 E0= -.20516785E+04  d E =-.208703E-11  mag=    -1.0008
```

There the difference is −2051.6785 − (−2110.6564) = 58.978 eV. The error bar is √(0.002² + 0.123² + 0.001²), which is rounded to 0.13 eV.

Against the pure elements, with E_F = 0, E_f = 58.980 + (0.288) + (−51.349) + (−1)(5.691) = 2.23 ± 0.13 eV. It becomes 2.23 + (0.04) = 2.27 eV when fixed by the rival phases.

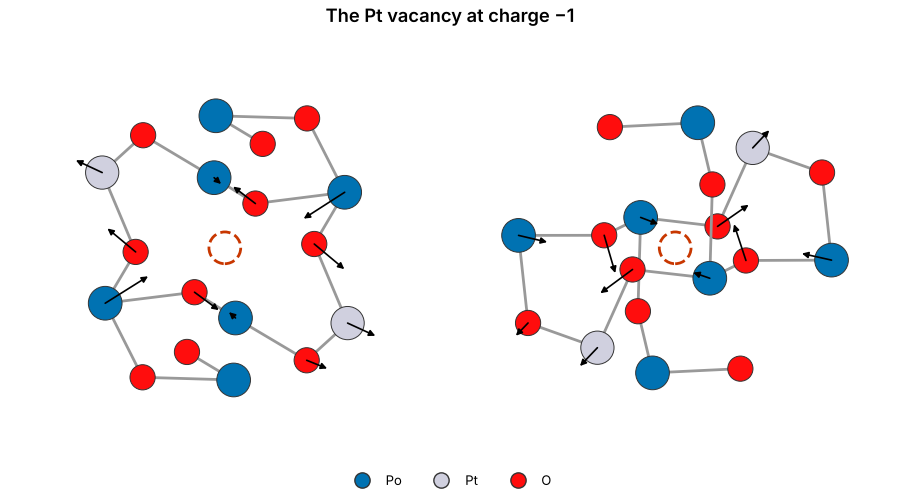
The relaxed atoms within 3.8 Å of the Pt vacancy at charge −1, in two views. The dashed ring is the site that was emptied. An arrow starts at an atom's new place and shows the move that brought it there, 5 times enlarged, where that is over 0.1 Å.

##### Charge −2

VASP printed this energy after each step of the relaxation, in eV, and then these last iterations.

```
   1 F= -.20432959E+04 E0= -.20432959E+04  d E =-.515929E-12  mag=     0.0004
   1 F= -.20456744E+04 E0= -.20456744E+04  d E =-.204567E+04  mag=    -0.0001
   2 F= -.20457296E+04 E0= -.20457296E+04  d E =-.204573E+04  mag=    -0.0000
   3 F= -.20459936E+04 E0= -.20459936E+04  d E =-.204599E+04  mag=    -0.0000
   4 F= -.20459704E+04 E0= -.20459704E+04  d E =-.204597E+04  mag=    -0.0001
   5 F= -.20460401E+04 E0= -.20460401E+04  d E =-.204604E+04  mag=     0.0000
   6 F= -.20460342E+04 E0= -.20460342E+04  d E =-.204603E+04  mag=    -0.0000
   7 F= -.20460437E+04 E0= -.20460437E+04  d E =-.204604E+04  mag=    -0.0000
   8 F= -.20460422E+04 E0= -.20460422E+04  d E =-.204604E+04  mag=     0.0000
   9 F= -.20460445E+04 E0= -.20460445E+04  d E =-.204604E+04  mag=    -0.0000
   1 F= -.20460442E+04 E0= -.20460442E+04  d E =-.132021E-38  mag=     0.0000

       N       E                     dE             d eps       ncg     rms          rms(c)
DAV:   1    -0.204608528904E+04   -0.20461E+04   -0.25564E+00  1650   0.363E+00    0.195E+00
DAV:   2    -0.204605534646E+04    0.29943E-01   -0.18974E-01  1860   0.136E+00    0.132E+00
DAV:   3    -0.204604641591E+04    0.89306E-02   -0.25478E-02  1800   0.557E-01    0.897E-01
DAV:   4    -0.204604399535E+04    0.24206E-02   -0.23754E-02  2280   0.514E-01    0.310E-01
DAV:   5    -0.204604410887E+04   -0.11352E-03   -0.58417E-03  2190   0.223E-01    0.358E-01
DAV:   6    -0.204604417320E+04   -0.64323E-04   -0.10704E-03  1470   0.842E-02
   1 F= -.20460442E+04 E0= -.20460442E+04  d E =-.132021E-38  mag=     0.0000

  free  energy   TOTEN  =     -2046.04417320 eV
  energy  without entropy=    -2046.04417320  energy(sigma->0) =    -2046.04417320
```

It has 2 holes more than the nominal charges would give. It started from the perfect crystal's positions, with the bonds round one or two ions bent to hold the extra charge, slightly shaken. In 11 steps F fell by 2.75 eV, E0 ended at −2046.0442 eV, and the largest force ended at 0.044 eV/Å. The cell's moment is 0.00 μB. The relaxation and the second sampling of k took 16 min of wall time on 60 CPU cores.

Its atoms are O 1 to 48, Pt 49 to 63 and Po 64 to 79. These are the relaxed atoms nearest to the defect, and any others that moved far or hold much spin, with the moments that VASP found in their spheres.

| Atom | From the defect (Å) | Offset x, y, z (Å) | Moved (Å) | Moment (μB) |
|---|---|---|---|---|
| O12 | 1.96 | −1.13 −0.18 1.59 | 0.14 | 0.00 |
| O44 | 1.96 | 1.13 0.18 −1.59 | 0.14 | 0.00 |
| O14 | 2.09 | 0.76 1.66 1.02 | 0.10 | 0.00 |
| O28 | 2.10 | −0.76 −1.66 −1.02 | 0.10 | 0.00 |
| Po64 | 3.10 | −0.35 1.48 2.70 | 0.24 | 0.00 |
| Po77 | 3.10 | 0.35 −1.49 −2.70 | 0.24 | 0.00 |
| Po74 | 3.15 | −1.89 1.56 −1.98 | 0.07 | 0.00 |
| Po71 | 3.15 | 1.89 −1.56 1.98 | 0.07 | 0.00 |
| Pt55 | 3.18 | −0.01 3.18 −0.03 | 0.03 | 0.00 |
| Pt62 | 3.18 | 0.01 −3.18 0.03 | 0.03 | 0.00 |
| O29 | 3.50 | −1.08 −0.04 −3.33 | 0.03 | 0.00 |
| O21 | 3.50 | 1.09 0.04 3.33 | 0.03 | 0.00 |
| Po67 | 3.62 | −2.59 −1.52 2.02 | 0.10 | 0.00 |
| Po78 | 3.62 | 2.59 1.52 −2.02 | 0.10 | 0.00 |

VASP's levels round the last filled one were these, in eV. The second spin's were the same.

```
 spin component 1
 k-point     1 :       0.2300   -0.2300   -0.2500
  band No.  band energies     occupation
    343       5.3691      1.00000
    344       5.3826      1.00000
    345       5.4653      1.00000
    346       5.5321      1.00000
    347       5.5715      1.00000
    348       5.5911      1.00000
    349       7.6025      0.00000
    350       7.6527      0.00000
    351       7.6884      0.00000
    352       7.7096      0.00000
    353       7.7707      0.00000
    354       7.8020      0.00000
```

The mean potential at the atoms differs from the perfect cell's so that +0.170 eV is added to each, and the perfect cell's highest filled level, 5.835 eV, is taken away. The shares are from VASP's projections on the atoms.

| Band | Level (eV) | Filling | Atoms spanned | Largest shares |
|---|---|---|---|---|
| 348 | −0.07 | 1.00 | 41.8 | Pt55 5%, Pt62 5%, Pt58 4% |
| 349 | 1.94 | 0.00 | 43.1 | Pt53 5%, Pt50 4%, Pt54 4% |

VASP's potentials at the atoms were these, in eV.

```
       1 -73.8123       2 -73.8502       3 -73.7791       4 -73.7879       5 -73.3580
       6 -73.3176       7 -73.1839       8 -73.2400       9 -73.3344      10 -73.3221
      11 -73.4013      12 -72.5517      13 -73.7757      14 -72.5427      15 -73.8480
      16 -73.7821      17 -73.3315      18 -73.3216      19 -73.4011      20 -73.3857
      21 -73.4077      22 -73.3205      23 -73.1865      24 -73.2769      25 -73.8462
      26 -73.7766      27 -73.7724      28 -72.5413      29 -73.4082      30 -73.2490
      31 -73.2950      32 -73.2769      33 -73.3292      34 -73.3917      35 -73.0112
      36 -73.3819      37 -73.7793      38 -73.7864      39 -73.8133      40 -73.8565
      41 -73.3380      42 -73.3938      43 -73.0084      44 -72.5531      45 -73.3546
      46 -73.2524      47 -73.2974      48 -73.2405      49 -73.3336      50 -73.3558
      51 -73.3923      52 -73.2858      53 -73.2865      54 -73.3569      55 -73.1897
      56 -73.3615      57 -73.3340      58 -73.1933      59 -73.2327      60 -73.3600
      61 -73.1941      62 -73.1887      63 -73.2865      64-102.5524      65-102.9477
      66-102.8826      67-102.7381      68-102.8843      69-102.9774      70-102.9328
      71-102.9874      72-102.9719      73-102.8910      74-102.9850      75-102.9276
      76-102.9453      77-102.5556      78-102.7426      79-102.8782
```

The point-charge model gives +0.289 eV for the images. Beyond 5.58 Å the 29 far atoms' potentials differ from the model's by +0.184 V, with a scatter of 0.080 V. So E_corr = 0.289 − (−2)(0.184) = +0.657 eV.

E_defect − E_perfect = −2046.0442 − (−2110.6589) = 64.615 eV.

With the second sampling of k the same atoms gave this.

```
   1 F= -.20460441E+04 E0= -.20460441E+04  d E =-.158641E-32  mag=     0.0000
```

There the difference is −2046.0441 − (−2110.6564) = 64.612 eV. The error bar is √(0.002² + 0.160² + 0.001²), which is rounded to 0.16 eV.

Against the pure elements, with E_F = 0, E_f = 64.615 + (0.657) + (−51.349) + (−2)(5.691) = 2.54 ± 0.16 eV. It becomes 2.54 + (0.04) = 2.59 eV when fixed by the rival phases.

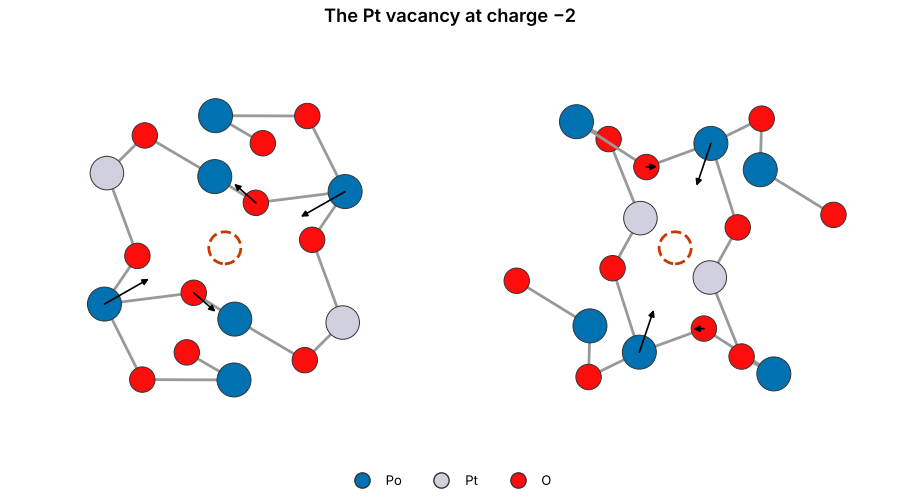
The relaxed atoms within 3.8 Å of the Pt vacancy at charge −2, in two views. The dashed ring is the site that was emptied. An arrow starts at an atom's new place and shows the move that brought it there, 5 times enlarged, where that is over 0.1 Å.

##### Charge −3

VASP printed this energy after each step of the relaxation, in eV, and then these last iterations.

```
   1 F= -.20362796E+04 E0= -.20362792E+04  d E =-.732477E-03  mag=    -0.9924
   1 F= -.20381435E+04 E0= -.20381432E+04  d E =-.203814E+04  mag=    -1.0013
   2 F= -.20382810E+04 E0= -.20382808E+04  d E =-.203828E+04  mag=    -0.9891
   3 F= -.20384317E+04 E0= -.20384316E+04  d E =-.203843E+04  mag=    -0.9917
   4 F= -.20384381E+04 E0= -.20384379E+04  d E =-.203844E+04  mag=    -0.9970
   5 F= -.20384770E+04 E0= -.20384769E+04  d E =-.203848E+04  mag=    -0.9917
   6 F= -.20384729E+04 E0= -.20384727E+04  d E =-.203847E+04  mag=    -0.9922
   7 F= -.20384826E+04 E0= -.20384825E+04  d E =-.203848E+04  mag=    -0.9929
   8 F= -.20384814E+04 E0= -.20384813E+04  d E =-.203848E+04  mag=    -0.9927
   9 F= -.20384833E+04 E0= -.20384832E+04  d E =-.203848E+04  mag=    -0.9926
   1 F= -.20384830E+04 E0= -.20384829E+04  d E =-.298814E-03  mag=    -0.9930

       N       E                     dE             d eps       ncg     rms          rms(c)
...
DAV:   2    -0.203850389645E+04    0.42702E-01   -0.31160E-01  1768   0.166E+00    0.159E+00
DAV:   3    -0.203848611864E+04    0.17778E-01   -0.43997E-02  1808   0.764E-01    0.111E+00
DAV:   4    -0.203848320953E+04    0.29091E-02   -0.55244E-02  2192   0.693E-01    0.442E-01
DAV:   5    -0.203848275038E+04    0.45914E-03   -0.14307E-02  2320   0.374E-01    0.515E-01
DAV:   6    -0.203848295047E+04   -0.20009E-03   -0.29889E-03  1536   0.168E-01    0.271E-01
DAV:   7    -0.203848303493E+04   -0.84452E-04   -0.13491E-03  1552   0.125E-01
   1 F= -.20384830E+04 E0= -.20384829E+04  d E =-.298814E-03  mag=    -0.9930

  free  energy   TOTEN  =     -2038.48303493 eV
  energy  without entropy=    -2038.48273611  energy(sigma->0) =    -2038.48288552
```

It started from the perfect crystal's positions, with the bonds round one or two ions bent to hold the extra charge, slightly shaken. In 11 steps F fell by 2.20 eV, E0 ended at −2038.4829 eV, and the largest force ended at 0.041 eV/Å. The cell's moment is −0.99 μB. The relaxation and the second sampling of k took 32 min of wall time on 16 CPU cores.

Its atoms are O 1 to 48, Pt 49 to 63 and Po 64 to 79. These are the relaxed atoms nearest to the defect, and any others that moved far or hold much spin, with the moments that VASP found in their spheres.

| Atom | From the defect (Å) | Offset x, y, z (Å) | Moved (Å) | Moment (μB) |
|---|---|---|---|---|
| O12 | 1.98 | −1.16 −0.18 1.59 | 0.13 | 0.00 |
| O44 | 1.98 | 1.17 0.17 −1.59 | 0.13 | 0.00 |
| O28 | 2.08 | −0.74 −1.66 −1.02 | 0.08 | 0.00 |
| O14 | 2.08 | 0.74 1.66 1.02 | 0.08 | 0.00 |
| Po64 | 3.10 | −0.37 1.48 2.70 | 0.24 | −0.01 |
| Po77 | 3.10 | 0.37 −1.49 −2.70 | 0.24 | −0.01 |
| Po71 | 3.13 | 1.86 −1.57 1.97 | 0.09 | −0.02 |
| Po74 | 3.13 | −1.86 1.57 −1.97 | 0.08 | −0.02 |
| Pt62 | 3.18 | 0.01 −3.18 0.03 | 0.03 | −0.03 |
| Pt55 | 3.18 | −0.01 3.18 −0.03 | 0.03 | −0.03 |
| O21 | 3.50 | 1.07 0.04 3.33 | 0.03 | 0.00 |
| O29 | 3.50 | −1.07 −0.05 −3.33 | 0.03 | 0.00 |
| Po67 | 3.65 | −2.63 −1.52 2.02 | 0.07 | −0.01 |
| Po78 | 3.65 | 2.63 1.52 −2.02 | 0.07 | −0.01 |

VASP's levels round the last filled one were these, in eV.

```
 spin component 1
 k-point     1 :       0.2300   -0.2300   -0.2500
  band No.  band energies     occupation
    343       5.3718      1.00000
    344       5.3937      1.00000
    345       5.4644      1.00000
    346       5.5281      1.00000
    347       5.5776      1.00000
    348       5.6147      1.00000
    349       7.5958      0.00352
    350       7.6543      0.00000
    351       7.6888      0.00000
    352       7.7101      0.00000
    353       7.7769      0.00000
    354       7.8069      0.00000
 spin component 2
 k-point     1 :       0.2300   -0.2300   -0.2500
  band No.  band energies     occupation
    344       5.3848      1.00000
    345       5.4539      1.00000
    346       5.5193      1.00000
    347       5.5664      1.00000
    348       5.6049      1.00000
    349       7.5195      0.99648
    350       7.6223      0.00000
    351       7.6574      0.00000
    352       7.6663      0.00000
    353       7.7335      0.00000
    354       7.7689      0.00000
    355       7.8227      0.00000
```

The mean potential at the atoms differs from the perfect cell's so that +0.146 eV is added to each, and the perfect cell's highest filled level, 5.835 eV, is taken away. The shares are from VASP's projections on the atoms.

| Spin | Band | Level (eV) | Filling | Atoms spanned | Largest shares |
|---|---|---|---|---|---|
| up | 348 | −0.07 | 1.00 | 41.7 | Pt55 5%, Pt62 5%, Pt61 4% |
| up | 349 | 1.91 | 0.00 | 43.1 | Pt53 4%, Pt55 4%, Pt62 4% |
| down | 349 | 1.83 | 1.00 | 42.1 | Pt53 5%, Pt51 4%, Pt62 4% |
| down | 350 | 1.93 | 0.00 | 42.5 | Pt51 6%, Po66 4%, Po79 4% |

The defect, or an ion beside it, has given up one or more of the electrons that its nominal charge would keep. The orbital that holds the electron, or part of it, spans 42.1 atoms and lies near the conduction band's edge, so the electron has gone to the band. From this start the defect doesn't localise that carrier, so this isn't counted as a charge state of its own. The carrier is taken as free, which leaves out any weaker binding.

##### Charge −4

VASP printed this energy after each step of the relaxation, in eV, and then these last iterations.

```
   1 F= -.20292736E+04 E0= -.20292699E+04  d E =-.741465E-02
   1 F= -.20305932E+04 E0= -.20305918E+04  d E =-.203059E+04
   2 F= -.20308193E+04 E0= -.20308191E+04  d E =-.203082E+04
   3 F= -.20308852E+04 E0= -.20308852E+04  d E =-.203089E+04
   4 F= -.20309130E+04 E0= -.20309130E+04  d E =-.203091E+04
   5 F= -.20309231E+04 E0= -.20309231E+04  d E =-.203092E+04
   6 F= -.20309265E+04 E0= -.20309265E+04  d E =-.203093E+04
   7 F= -.20309273E+04 E0= -.20309273E+04  d E =-.203093E+04
   8 F= -.20309284E+04 E0= -.20309284E+04  d E =-.203093E+04
   9 F= -.20309286E+04 E0= -.20309286E+04  d E =-.203093E+04
  10 F= -.20309289E+04 E0= -.20309289E+04  d E =-.203093E+04
   1 F= -.20309289E+04 E0= -.20309289E+04  d E =-.182783E-04

       N       E                     dE             d eps       ncg     rms          rms(c)
...
DAV:   2    -0.203093747900E+04    0.16058E-01   -0.13540E-01   888   0.111E+00    0.130E+00
DAV:   3    -0.203092965527E+04    0.78237E-02   -0.19181E-02   864   0.523E-01    0.873E-01
DAV:   4    -0.203092942206E+04    0.23322E-03   -0.31416E-02  1104   0.494E-01    0.417E-01
DAV:   5    -0.203092893224E+04    0.48982E-03   -0.80082E-03  1112   0.266E-01    0.390E-01
DAV:   6    -0.203092896759E+04   -0.35348E-04   -0.22648E-03   688   0.108E-01    0.224E-01
DAV:   7    -0.203092891143E+04    0.56160E-04   -0.30774E-04   408   0.739E-02
   1 F= -.20309289E+04 E0= -.20309289E+04  d E =-.182783E-04

  free  energy   TOTEN  =     -2030.92891143 eV
  energy  without entropy=    -2030.92889315  energy(sigma->0) =    -2030.92890229
```

It started from the perfect crystal's positions, slightly shaken. In 12 steps F fell by 1.66 eV, E0 ended at −2030.9289 eV, and the largest force ended at 0.029 eV/Å. Its electrons are even in number, and this run had no unpaired spins. The relaxation and the second sampling of k took 22 min of wall time on 16 CPU cores.

Its atoms are O 1 to 48, Pt 49 to 63 and Po 64 to 79. These are the relaxed atoms nearest to the defect, and any others that moved far.

| Atom | From the defect (Å) | Offset x, y, z (Å) | Moved (Å) |
|---|---|---|---|
| O12 | 1.99 | −1.19 −0.17 1.59 | 0.11 |
| O44 | 2.00 | 1.20 0.17 −1.59 | 0.11 |
| O14 | 2.07 | 0.72 1.65 1.03 | 0.07 |
| O28 | 2.08 | −0.72 −1.65 −1.03 | 0.07 |
| Po64 | 3.11 | −0.39 1.48 2.70 | 0.24 |
| Po77 | 3.11 | 0.40 −1.49 −2.70 | 0.24 |
| Po74 | 3.12 | −1.83 1.58 −1.97 | 0.11 |
| Po71 | 3.12 | 1.84 −1.58 1.97 | 0.11 |
| Pt55 | 3.18 | −0.01 3.18 −0.03 | 0.04 |
| Pt62 | 3.18 | 0.01 −3.18 0.03 | 0.04 |
| O29 | 3.50 | −1.05 −0.05 −3.33 | 0.03 |
| O21 | 3.50 | 1.05 0.05 3.33 | 0.03 |
| Po67 | 3.67 | −2.66 −1.53 2.02 | 0.06 |
| Po78 | 3.67 | 2.66 1.53 −2.02 | 0.06 |

VASP's levels round the last filled one were these, in eV.

```
 k-point     1 :       0.2300   -0.2300   -0.2500
  band No.  band energies     occupation
    344       5.3980      2.00000
    345       5.4507      2.00000
    346       5.5118      2.00000
    347       5.5665      2.00000
    348       5.6296      2.00000
    349       7.5136      1.99984
    350       7.6203      0.00016
    351       7.6585      0.00000
    352       7.6677      0.00000
    353       7.7372      0.00000
    354       7.7719      0.00000
    355       7.8172      0.00000
```

The mean potential at the atoms differs from the perfect cell's so that +0.122 eV is added to each, and the perfect cell's highest filled level, 5.835 eV, is taken away. The shares are from VASP's projections on the atoms.

| Band | Level (eV) | Filling | Atoms spanned | Largest shares |
|---|---|---|---|---|
| 349 | 1.80 | 1.00 | 43 | Pt53 5%, Pt55 4%, Pt62 4% |
| 350 | 1.91 | 0.00 | 39.4 | Pt51 8%, Po66 4%, Po79 4% |

The defect, or an ion beside it, has given up one or more of the electrons that its nominal charge would keep. The orbital that holds the electron, or part of it, spans 43 atoms and lies near the conduction band's edge, so the electron has gone to the band. From this start the defect doesn't localise that carrier, so this isn't counted as a charge state of its own. The carrier is taken as free, which leaves out any weaker binding.

##### Its transition levels

Its lowest states cross where E_F = (2.54 − (2.23))/1 = 0.31 eV, from −1 to −2.

#### The Pt interstitial, from void 5

##### Charge +4

VASP printed this energy after each step of the relaxation, in eV, and then these last iterations.

```
   1 F= -.21834007E+04 E0= -.21834006E+04  d E =-.977820E-04
   1 F= -.21835167E+04 E0= -.21835167E+04  d E =-.218352E+04
   2 F= -.21838639E+04 E0= -.21838639E+04  d E =-.218386E+04
   3 F= -.21840275E+04 E0= -.21840275E+04  d E =-.218403E+04
   4 F= -.21838201E+04 E0= -.21838201E+04  d E =-.218382E+04
   5 F= -.21841172E+04 E0= -.21841172E+04  d E =-.218412E+04
   6 F= -.21841954E+04 E0= -.21841954E+04  d E =-.218420E+04
   7 F= -.21842285E+04 E0= -.21842285E+04  d E =-.218423E+04
   8 F= -.21842357E+04 E0= -.21842357E+04  d E =-.218424E+04
   9 F= -.21842414E+04 E0= -.21842414E+04  d E =-.218424E+04
  10 F= -.21842418E+04 E0= -.21842418E+04  d E =-.218424E+04
  11 F= -.21842433E+04 E0= -.21842433E+04  d E =-.218424E+04
  12 F= -.21842433E+04 E0= -.21842433E+04  d E =-.218424E+04
  13 F= -.21842439E+04 E0= -.21842439E+04  d E =-.218424E+04
   1 F= -.21842439E+04 E0= -.21842439E+04  d E =-.959257E-06

       N       E                     dE             d eps       ncg     rms          rms(c)
DAV:   1    -0.218426423728E+04   -0.21843E+04   -0.14553E+00   816   0.280E+00    0.150E+00
DAV:   2    -0.218425054951E+04    0.13688E-01   -0.12451E-01   912   0.110E+00    0.108E+00
DAV:   3    -0.218424540183E+04    0.51477E-02   -0.17028E-02   856   0.457E-01    0.706E-01
DAV:   4    -0.218424390618E+04    0.14957E-02   -0.19790E-02   992   0.482E-01    0.319E-01
DAV:   5    -0.218424379557E+04    0.11061E-03   -0.65158E-03  1088   0.221E-01    0.309E-01
DAV:   6    -0.218424386447E+04   -0.68895E-04   -0.11444E-03   688   0.834E-02
   1 F= -.21842439E+04 E0= -.21842439E+04  d E =-.959257E-06

  free  energy   TOTEN  =     -2184.24386447 eV
  energy  without entropy=    -2184.24386351  energy(sigma->0) =    -2184.24386399
```

It started from PET-MAD's structure, slightly shaken. In 15 steps F fell by 0.84 eV, E0 ended at −2184.2439 eV, and the largest force ended at 0.034 eV/Å. Its electrons are even in number, and this run had no unpaired spins. The relaxation and the second sampling of k took 20 min of wall time on 16 CPU cores.

Its atoms are O 1 to 48, Pt 49 to 65 and Po 66 to 81. These are the relaxed atoms nearest to the defect, and any others that moved far.

| Atom | From the defect (Å) | Offset x, y, z (Å) | Moved (Å) |
|---|---|---|---|
| Pt65 (the defect's) | 0.00 | 0.00 0.00 0.00 |  |
| O35 | 1.98 | −1.49 1.27 0.27 | 0.71 |
| O13 | 2.02 | 1.71 −0.98 −0.46 | 0.11 |
| O46 | 2.11 | 1.15 0.39 1.72 | 0.31 |
| Pt58 | 2.74 | −2.23 0.66 −1.45 | 0.03 |
| Po68 | 2.77 | −2.01 −1.06 1.59 | 0.22 |
| Po79 | 2.79 | 0.49 2.69 0.58 | 0.44 |
| Pt62 | 2.90 | 2.42 0.64 −1.46 | 0.09 |
| O5 | 2.91 | −1.14 −2.67 0.23 | 0.17 |
| O1 | 3.13 | −2.96 −0.93 −0.41 | 0.02 |
| O43 | 3.30 | 1.17 0.61 −3.03 | 0.05 |
| O20 | 3.41 | 1.32 −2.50 1.91 | 0.09 |
| Po72 | 3.42 | 2.86 −1.07 1.54 | 0.23 |
| O28 | 3.45 | −0.58 2.33 2.47 | 0.12 |

VASP's levels round the last filled one were these, in eV.

```
 k-point     1 :       0.2300   -0.2300   -0.2500
  band No.  band energies     occupation
    350       5.7147      2.00000
    351       5.7419      2.00000
    352       5.7731      2.00000
    353       5.7951      2.00000
    354       5.8306      2.00000
    355       5.8858      1.99999
    356       6.0128      0.00001
    357       6.8716      0.00000
    358       7.9193      0.00000
    359       7.9846      0.00000
    360       8.0314      0.00000
    361       8.0650      0.00000
```

The mean potential at the atoms differs from the perfect cell's so that −0.098 eV is added to each, and the perfect cell's highest filled level, 5.835 eV, is taken away. The shares are from VASP's projections on the atoms.

| Band | Level (eV) | Filling | Atoms spanned | Largest shares |
|---|---|---|---|---|
| 355 | −0.05 | 1.00 | 30.6 | Pt50 7%, Pt59 7%, Pt54 6% |
| 356 | 0.08 | 0.00 | 42.4 | Pt49 5%, Pt50 4%, Pt59 4% |
| 357 | 0.94 | 0.00 | 5.6 | Pt65 35%, Pt58 20%, O46 11% |

The defect, or an ion beside it, has taken one or more electrons from the host, each of which leaves a hole. The orbital that holds the hole, or part of it, spans 42.4 atoms and lies near the valence band's edge, so the hole has gone to the band. From this start the defect doesn't localise that carrier, so this isn't counted as a charge state of its own. The carrier is taken as free, which leaves out any weaker binding.

##### Charge +3

VASP printed this energy after each step of the relaxation, in eV, and then these last iterations.

```
   1 F= -.21772730E+04 E0= -.21772711E+04  d E =-.377660E-02  mag=     0.8463
   1 F= -.21775004E+04 E0= -.21775001E+04  d E =-.217750E+04  mag=     0.9858
   2 F= -.21778224E+04 E0= -.21778219E+04  d E =-.217782E+04  mag=     0.9746
   3 F= -.21779529E+04 E0= -.21779524E+04  d E =-.217795E+04  mag=     0.9634
   4 F= -.21780119E+04 E0= -.21780115E+04  d E =-.217801E+04  mag=     0.9764
   5 F= -.21780770E+04 E0= -.21780765E+04  d E =-.217808E+04  mag=     0.9747
   6 F= -.21780919E+04 E0= -.21780915E+04  d E =-.217809E+04  mag=     0.9762
   7 F= -.21782257E+04 E0= -.21782253E+04  d E =-.217823E+04  mag=     0.9771
   8 F= -.21782191E+04 E0= -.21782187E+04  d E =-.217822E+04  mag=     0.9757
   9 F= -.21782410E+04 E0= -.21782405E+04  d E =-.217824E+04  mag=     0.9768
  10 F= -.21782390E+04 E0= -.21782385E+04  d E =-.217824E+04  mag=     0.9760
  11 F= -.21782432E+04 E0= -.21782428E+04  d E =-.217824E+04  mag=     0.9758
  12 F= -.21782427E+04 E0= -.21782422E+04  d E =-.217824E+04  mag=     0.9753
  13 F= -.21782440E+04 E0= -.21782436E+04  d E =-.217824E+04  mag=     0.9760
   1 F= -.21782437E+04 E0= -.21782433E+04  d E =-.875649E-03  mag=     0.9763

       N       E                     dE             d eps       ncg     rms          rms(c)
...
DAV:   2    -0.217826153388E+04    0.37893E-01   -0.31947E-01  1808   0.174E+00    0.172E+00
DAV:   3    -0.217824609496E+04    0.15439E-01   -0.46466E-02  1744   0.737E-01    0.110E+00
DAV:   4    -0.217824417800E+04    0.19170E-02   -0.50419E-02  2328   0.701E-01    0.505E-01
DAV:   5    -0.217824350852E+04    0.66949E-03   -0.12016E-02  2192   0.330E-01    0.448E-01
DAV:   6    -0.217824373693E+04   -0.22842E-03   -0.31176E-03  1384   0.139E-01    0.276E-01
DAV:   7    -0.217824368940E+04    0.47534E-04   -0.67653E-04  1168   0.119E-01
   1 F= -.21782437E+04 E0= -.21782433E+04  d E =-.875649E-03  mag=     0.9763

  free  energy   TOTEN  =     -2178.24368940 eV
  energy  without entropy=    -2178.24281375  energy(sigma->0) =    -2178.24325157
```

It started from PET-MAD's structure, with the bonds round one or two ions bent to hold the extra charge, slightly shaken. In 15 steps F fell by 0.97 eV, E0 ended at −2178.2432 eV, and the largest force ended at 0.038 eV/Å. The cell's moment is 0.98 μB. The relaxation and the second sampling of k took 64 min of wall time on 16 CPU cores.

Its atoms are O 1 to 48, Pt 49 to 65 and Po 66 to 81. These are the relaxed atoms nearest to the defect, and any others that moved far or hold much spin, with the moments that VASP found in their spheres.

| Atom | From the defect (Å) | Offset x, y, z (Å) | Moved (Å) | Moment (μB) |
|---|---|---|---|---|
| Pt65 (the defect's) | 0.00 | 0.00 0.00 0.00 |  | 0.02 |
| O35 | 1.98 | −1.49 1.28 0.27 | 0.72 | 0.00 |
| O13 | 2.02 | 1.71 −0.98 −0.45 | 0.10 | 0.00 |
| O46 | 2.11 | 1.16 0.39 1.72 | 0.32 | 0.00 |
| Pt58 | 2.73 | −2.22 0.66 −1.45 | 0.03 | 0.01 |
| Po68 | 2.76 | −1.99 −1.06 1.60 | 0.23 | 0.00 |
| Po79 | 2.80 | 0.50 2.69 0.58 | 0.44 | 0.00 |
| Pt62 | 2.90 | 2.42 0.64 −1.45 | 0.08 | 0.04 |
| O5 | 2.91 | −1.13 −2.67 0.24 | 0.17 | 0.01 |
| O1 | 3.12 | −2.95 −0.93 −0.41 | 0.02 | 0.00 |
| O43 | 3.31 | 1.18 0.61 −3.03 | 0.05 | 0.01 |
| O20 | 3.42 | 1.33 −2.50 1.91 | 0.09 | 0.01 |
| Po72 | 3.43 | 2.87 −1.06 1.54 | 0.22 | 0.00 |
| O28 | 3.44 | −0.57 2.33 2.47 | 0.12 | 0.00 |

VASP's levels round the last filled one were these, in eV.

```
 spin component 1
 k-point     1 :       0.2300   -0.2300   -0.2500
  band No.  band energies     occupation
    351       5.7541      1.00000
    352       5.7831      1.00000
    353       5.8041      1.00000
    354       5.8426      1.00000
    355       5.8975      1.00000
    356       5.9876      0.98812
    357       6.8672      0.00000
    358       7.9224      0.00000
    359       7.9830      0.00000
    360       8.0307      0.00000
    361       8.0646      0.00000
    362       8.1225      0.00000
 spin component 2
 k-point     1 :       0.2300   -0.2300   -0.2500
  band No.  band energies     occupation
    350       5.7528      1.00000
    351       5.7785      1.00000
    352       5.8083      1.00000
    353       5.8355      1.00000
    354       5.8762      1.00000
    355       5.9218      1.00000
    356       6.0515      0.01188
    357       6.8785      0.00000
    358       7.9321      0.00000
    359       7.9931      0.00000
    360       8.0417      0.00000
    361       8.0747      0.00000
```

The mean potential at the atoms differs from the perfect cell's so that −0.131 eV is added to each, and the perfect cell's highest filled level, 5.835 eV, is taken away. The shares are from VASP's projections on the atoms.

| Spin | Band | Level (eV) | Filling | Atoms spanned | Largest shares |
|---|---|---|---|---|---|
| up | 356 | 0.02 | 0.99 | 43 | Pt49 5%, Pt50 4%, Pt52 4% |
| up | 357 | 0.90 | 0.00 | 5.6 | Pt65 34%, Pt58 20%, O46 11% |
| down | 355 | −0.04 | 1.00 | 29.8 | Pt50 8%, Pt59 7%, Pt54 6% |
| down | 356 | 0.09 | 0.01 | 40.6 | Pt49 5%, Pt50 5%, Pt59 4% |
| down | 357 | 0.91 | 0.00 | 5.6 | Pt65 34%, Pt58 20%, O46 11% |

The defect, or an ion beside it, has taken one or more electrons from the host, each of which leaves a hole. The orbital that holds the hole, or part of it, spans 40.6 atoms and lies near the valence band's edge, so the hole has gone to the band. From this start the defect doesn't localise that carrier, so this isn't counted as a charge state of its own. The carrier is taken as free, which leaves out any weaker binding.

##### Charge +2

VASP printed this energy after each step of the relaxation, in eV, and then these last iterations.

```
   1 F= -.21714361E+04 E0= -.21714359E+04  d E =-.452470E-03
   1 F= -.21715316E+04 E0= -.21715316E+04  d E =-.217153E+04
   2 F= -.21718187E+04 E0= -.21718187E+04  d E =-.217182E+04
   3 F= -.21720034E+04 E0= -.21720034E+04  d E =-.217200E+04
   4 F= -.21717431E+04 E0= -.21717431E+04  d E =-.217174E+04
   5 F= -.21720777E+04 E0= -.21720777E+04  d E =-.217208E+04
   6 F= -.21721574E+04 E0= -.21721574E+04  d E =-.217216E+04
   7 F= -.21721854E+04 E0= -.21721854E+04  d E =-.217219E+04
   8 F= -.21721966E+04 E0= -.21721966E+04  d E =-.217220E+04
   9 F= -.21722001E+04 E0= -.21722001E+04  d E =-.217220E+04
  10 F= -.21722014E+04 E0= -.21722014E+04  d E =-.217220E+04
  11 F= -.21722027E+04 E0= -.21722027E+04  d E =-.217220E+04
  12 F= -.21722032E+04 E0= -.21722032E+04  d E =-.217220E+04
  13 F= -.21722037E+04 E0= -.21722037E+04  d E =-.217220E+04
   1 F= -.21722036E+04 E0= -.21722036E+04  d E =-.759654E-26

       N       E                     dE             d eps       ncg     rms          rms(c)
...
DAV:   2    -0.217221437967E+04    0.18262E-01   -0.15472E-01   896   0.109E+00    0.121E+00
DAV:   3    -0.217220547635E+04    0.89033E-02   -0.17602E-02   896   0.480E-01    0.821E-01
DAV:   4    -0.217220367477E+04    0.18016E-02   -0.30928E-02  1096   0.609E-01    0.276E-01
DAV:   5    -0.217220355724E+04    0.11752E-03   -0.88435E-03  1120   0.284E-01    0.429E-01
DAV:   6    -0.217220367723E+04   -0.11999E-03   -0.18532E-03   688   0.989E-02    0.261E-01
DAV:   7    -0.217220362025E+04    0.56979E-04   -0.28606E-04   416   0.845E-02
   1 F= -.21722036E+04 E0= -.21722036E+04  d E =-.759654E-26

  free  energy   TOTEN  =     -2172.20362025 eV
  energy  without entropy=    -2172.20362025  energy(sigma->0) =    -2172.20362025
```

It has 2 electrons more than the nominal charges would give. It started from PET-MAD's structure, slightly shaken. In 15 steps F fell by 0.77 eV, E0 ended at −2172.2036 eV, and the largest force ended at 0.023 eV/Å. Its electrons are even in number, and this run had no unpaired spins. The relaxation and the second sampling of k took 30 min of wall time on 16 CPU cores.

Its atoms are O 1 to 48, Pt 49 to 65 and Po 66 to 81. These are the relaxed atoms nearest to the defect, and any others that moved far.

| Atom | From the defect (Å) | Offset x, y, z (Å) | Moved (Å) |
|---|---|---|---|
| Pt65 (the defect's) | 0.00 | 0.00 0.00 0.00 |  |
| O35 | 1.98 | −1.48 1.28 0.26 | 0.73 |
| O13 | 2.02 | 1.71 −0.98 −0.46 | 0.09 |
| O46 | 2.10 | 1.17 0.39 1.71 | 0.32 |
| Pt58 | 2.72 | −2.21 0.65 −1.45 | 0.03 |
| Po68 | 2.76 | −1.98 −1.08 1.60 | 0.24 |
| Po79 | 2.80 | 0.52 2.69 0.57 | 0.45 |
| Pt62 | 2.90 | 2.42 0.64 −1.46 | 0.07 |
| O5 | 2.91 | −1.13 −2.67 0.23 | 0.18 |
| O1 | 3.12 | −2.94 −0.94 −0.42 | 0.03 |
| O43 | 3.32 | 1.19 0.61 −3.04 | 0.04 |
| O20 | 3.41 | 1.33 −2.51 1.89 | 0.09 |
| O28 | 3.43 | −0.56 2.33 2.46 | 0.12 |
| Po72 | 3.43 | 2.88 −1.06 1.54 | 0.22 |

VASP's levels round the last filled one were these, in eV.

```
 k-point     1 :       0.2300   -0.2300   -0.2500
  band No.  band energies     occupation
    351       5.7943      2.00000
    352       5.8217      2.00000
    353       5.8447      2.00000
    354       5.8928      2.00000
    355       5.9353      2.00000
    356       6.0287      2.00000
    357       6.8980      0.00000
    358       7.9333      0.00000
    359       7.9912      0.00000
    360       8.0445      0.00000
    361       8.0784      0.00000
    362       8.1368      0.00000
```

The mean potential at the atoms differs from the perfect cell's so that −0.162 eV is added to each, and the perfect cell's highest filled level, 5.835 eV, is taken away. The shares are from VASP's projections on the atoms.

| Band | Level (eV) | Filling | Atoms spanned | Largest shares |
|---|---|---|---|---|
| 356 | 0.03 | 1.00 | 40.7 | Pt49 5%, Pt50 5%, Pt52 4% |
| 357 | 0.90 | 0.00 | 5.7 | Pt65 34%, Pt58 20%, O46 11% |

VASP's potentials at the atoms were these, in eV.

```
       1 -73.3015       2 -73.3086       3 -73.2945       4 -73.3352       5 -72.8985
       6 -72.8822       7 -72.8317       8 -73.1692       9 -72.8280      10 -73.0228
      11 -72.9422      12 -72.8938      13 -74.3725      14 -73.3341      15 -73.3683
      16 -73.3652      17 -73.0854      18 -72.8258      19 -72.8579      20 -72.8857
      21 -72.8876      22 -72.9071      23 -72.9660      24 -72.8065      25 -73.2305
      26 -73.3068      27 -73.3899      28 -73.2301      29 -73.3198      30 -72.8358
      31 -73.0583      32 -72.9157      33 -72.8793      34 -72.8930      35 -73.5775
      36 -72.8887      37 -73.2663      38 -73.2954      39 -73.4120      40 -73.1893
      41 -72.8579      42 -72.8213      43 -72.8661      44 -73.2927      45 -72.8240
      46 -73.6076      47 -72.9129      48 -72.8705      49 -72.8078      50 -72.7555
      51 -72.8701      52 -72.7875      53 -72.8878      54 -72.8206      55 -72.8471
      56 -72.9445      57 -72.9764      58 -73.7861      59 -72.8549      60 -72.8597
      61 -72.8273      62 -72.9974      63 -72.9066      64 -73.0872      65 -73.3542
      66-102.3602      67-102.3019      68-102.3969      69-102.3369      70-102.3227
      71-102.3620      72-102.5875      73-102.2849      74-102.3384      75-102.4203
      76-102.3916      77-102.3915      78-102.3315      79-102.5786      80-102.3829
      81-102.3356
```

The point-charge model gives +0.289 eV for the images. Beyond 5.58 Å the 32 far atoms' potentials differ from the model's by −0.190 V, with a scatter of 0.067 V. So E_corr = 0.289 − (+2)(−0.190) = +0.668 eV.

E_defect − E_perfect = −2172.2036 − (−2110.6589) = −61.545 eV.

With the second sampling of k the same atoms gave this.

```
   1 F= -.21721899E+04 E0= -.21721899E+04  d E =-.538627E-38
```

There the difference is −2172.1899 − (−2110.6564) = −61.533 eV. The error bar is √(0.011² + 0.135² + 0.000²), which is rounded to 0.14 eV.

Against the pure elements, with E_F = 0, E_f = −61.545 + (0.668) − (−51.349) + (+2)(5.691) = 1.85 ± 0.14 eV. It becomes 1.85 − (0.04) = 1.81 eV when fixed by the rival phases.

##### Its transition levels

Only charge +2 counts as a state of its own, so no level is found.

#### The Pt-on-Po antisite, on site Po1

##### Charge +2

VASP printed this energy after each step of the relaxation, in eV, and then these last iterations.

```
   1 F= -.21099423E+04 E0= -.21099344E+04  d E =-.157200E-01
   1 F= -.21109477E+04 E0= -.21109457E+04  d E =-.211095E+04
   2 F= -.21110055E+04 E0= -.21110055E+04  d E =-.211101E+04
   3 F= -.21112554E+04 E0= -.21112553E+04  d E =-.211126E+04
   4 F= -.21112237E+04 E0= -.21112236E+04  d E =-.211122E+04
   5 F= -.21113086E+04 E0= -.21113085E+04  d E =-.211131E+04
   6 F= -.21113026E+04 E0= -.21113025E+04  d E =-.211130E+04
   7 F= -.21113164E+04 E0= -.21113164E+04  d E =-.211132E+04
   8 F= -.21113138E+04 E0= -.21113138E+04  d E =-.211131E+04
   9 F= -.21113180E+04 E0= -.21113179E+04  d E =-.211132E+04
   1 F= -.21113177E+04 E0= -.21113177E+04  d E =-.149404E-03

       N       E                     dE             d eps       ncg     rms          rms(c)
...
DAV:   3    -0.211132502106E+04    0.14294E-01   -0.11110E-01   848   0.890E-01    0.140E+00
DAV:   4    -0.211132019283E+04    0.48282E-02   -0.61268E-02   984   0.685E-01    0.941E-01
DAV:   5    -0.211131809794E+04    0.20949E-02   -0.38041E-02  1008   0.534E-01    0.470E-01
DAV:   6    -0.211131754173E+04    0.55621E-03   -0.10732E-02   960   0.276E-01    0.367E-01
DAV:   7    -0.211131771278E+04   -0.17105E-03   -0.23916E-03   816   0.132E-01    0.279E-01
DAV:   8    -0.211131774917E+04   -0.36385E-04   -0.14047E-03   656   0.110E-01
   1 F= -.21113177E+04 E0= -.21113177E+04  d E =-.149404E-03

  free  energy   TOTEN  =     -2111.31774917 eV
  energy  without entropy=    -2111.31759976  energy(sigma->0) =    -2111.31767446
```

It started from the perfect crystal's positions, slightly shaken. In 11 steps F fell by 1.38 eV, E0 ended at −2111.3177 eV, and the largest force ended at 0.040 eV/Å. Its electrons are even in number, and this run had no unpaired spins. The relaxation and the second sampling of k took 22 min of wall time on 16 CPU cores.

Its atoms are O 1 to 48, Pt 49 to 65 and Po 66 to 80. These are the relaxed atoms nearest to the defect, and any others that moved far.

| Atom | From the defect (Å) | Offset x, y, z (Å) | Moved (Å) |
|---|---|---|---|
| Pt65 (the defect's) | 0.00 | 0.00 0.00 0.00 | 0.26 |
| O9 | 2.01 | 1.07 −1.54 0.70 | 0.20 |
| O31 | 2.01 | 1.07 1.55 0.70 | 0.20 |
| O2 | 2.02 | 1.02 0.00 −1.74 | 0.16 |
| O18 | 2.10 | −0.98 1.51 −1.07 | 0.18 |
| O48 | 2.10 | −0.98 −1.51 −1.07 | 0.18 |
| Pt51 | 3.13 | 0.23 1.55 −2.71 | 0.09 |
| Pt57 | 3.13 | 0.23 −1.55 −2.71 | 0.09 |
| Pt54 | 3.40 | −2.08 1.56 2.19 | 0.07 |
| Pt64 | 3.40 | −2.08 −1.56 2.19 | 0.07 |
| Pt52 | 3.58 | 2.37 −1.55 2.19 | 0.08 |
| Pt58 | 3.58 | 2.37 1.56 2.19 | 0.08 |
| O1 | 3.65 | 1.68 0.00 3.23 | 0.07 |
| O15 | 3.65 | −1.39 3.16 1.20 | 0.05 |

VASP's levels round the last filled one were these, in eV.

```
 k-point     1 :       0.2300   -0.2300   -0.2500
  band No.  band energies     occupation
    343       5.4117      2.00000
    344       5.4357      2.00000
    345       5.4428      2.00000
    346       5.4864      2.00000
    347       5.5159      2.00000
    348       5.5918      1.99846
    349       5.6814      0.00154
    350       6.2741      0.00000
    351       7.2632      0.00000
    352       7.7003      0.00000
    353       7.7690      0.00000
    354       7.7847      0.00000
```

The mean potential at the atoms differs from the perfect cell's so that +0.214 eV is added to each, and the perfect cell's highest filled level, 5.835 eV, is taken away. The shares are from VASP's projections on the atoms.

| Band | Level (eV) | Filling | Atoms spanned | Largest shares |
|---|---|---|---|---|
| 348 | −0.03 | 1.00 | 37.3 | Pt52 6%, Pt58 6%, Pt64 4% |
| 349 | 0.06 | 0.00 | 40.2 | Pt52 6%, Pt58 5%, Pt64 4% |
| 350 | 0.65 | 0.00 | 4.3 | Pt65 43%, O2 20%, Pt57 4% |
| 351 | 1.64 | 0.00 | 8.1 | Pt65 33%, O9 5%, O31 5% |

The defect, or an ion beside it, has taken one or more electrons from the host, each of which leaves a hole. The orbital that holds the hole, or part of it, spans 40.2 atoms and lies near the valence band's edge, so the hole has gone to the band. From this start the defect doesn't localise that carrier, so this isn't counted as a charge state of its own. The carrier is taken as free, which leaves out any weaker binding.

##### Charge +1

VASP printed this energy after each step of the relaxation, in eV, and then these last iterations.

```
   1 F= -.21036233E+04 E0= -.21036217E+04  d E =-.319004E-02  mag=     0.9871
   1 F= -.21050483E+04 E0= -.21050476E+04  d E =-.210505E+04  mag=     0.9566
   2 F= -.21052664E+04 E0= -.21052658E+04  d E =-.210527E+04  mag=     0.9610
   3 F= -.21055473E+04 E0= -.21055468E+04  d E =-.210555E+04  mag=     0.9739
   4 F= -.21053882E+04 E0= -.21053878E+04  d E =-.210539E+04  mag=     0.9766
   5 F= -.21056207E+04 E0= -.21056203E+04  d E =-.210562E+04  mag=     0.9802
   6 F= -.21056066E+04 E0= -.21056064E+04  d E =-.210561E+04  mag=     0.9909
   7 F= -.21056497E+04 E0= -.21056495E+04  d E =-.210565E+04  mag=     0.9912
   8 F= -.21056460E+04 E0= -.21056458E+04  d E =-.210565E+04  mag=     0.9903
   9 F= -.21056532E+04 E0= -.21056530E+04  d E =-.210565E+04  mag=     0.9925
  10 F= -.21056506E+04 E0= -.21056505E+04  d E =-.210565E+04  mag=     0.9947
  11 F= -.21056542E+04 E0= -.21056540E+04  d E =-.210565E+04  mag=     0.9954
  12 F= -.21056534E+04 E0= -.21056533E+04  d E =-.210565E+04  mag=     0.9957
  13 F= -.21056544E+04 E0= -.21056543E+04  d E =-.210565E+04  mag=     0.9957
   1 F= -.21056542E+04 E0= -.21056541E+04  d E =-.175832E-03  mag=     0.9964

       N       E                     dE             d eps       ncg     rms          rms(c)
...
DAV:   3    -0.210566440889E+04    0.23249E-01   -0.87885E-02  1800   0.101E+00    0.165E+00
DAV:   4    -0.210565524202E+04    0.91669E-02   -0.84144E-02  2096   0.931E-01    0.103E+00
DAV:   5    -0.210565403374E+04    0.12083E-02   -0.38448E-02  1976   0.653E-01    0.521E-01
DAV:   6    -0.210565426763E+04   -0.23389E-03   -0.13143E-02  1968   0.308E-01    0.595E-01
DAV:   7    -0.210565426950E+04   -0.18748E-05   -0.18619E-03  1536   0.134E-01    0.425E-01
DAV:   8    -0.210565416416E+04    0.10534E-03   -0.81686E-04  1264   0.162E-01
   1 F= -.21056542E+04 E0= -.21056541E+04  d E =-.175832E-03  mag=     0.9964

  free  energy   TOTEN  =     -2105.65416416 eV
  energy  without entropy=    -2105.65398833  energy(sigma->0) =    -2105.65407625
```

It started from the perfect crystal's positions, with the bonds round one or two ions bent to hold the extra charge, slightly shaken. In 15 steps F fell by 2.03 eV, E0 ended at −2105.6541 eV, and the largest force ended at 0.039 eV/Å. The cell's moment is 1.00 μB. The relaxation and the second sampling of k took 19 min of wall time on 16 CPU cores.

Its atoms are O 1 to 48, Pt 49 to 65 and Po 66 to 80. These are the relaxed atoms nearest to the defect, and any others that moved far or hold much spin, with the moments that VASP found in their spheres.

| Atom | From the defect (Å) | Offset x, y, z (Å) | Moved (Å) | Moment (μB) |
|---|---|---|---|---|
| Pt65 (the defect's) | 0.00 | 0.00 0.00 0.00 | 0.26 | 0.03 |
| O9 | 2.01 | 1.08 −1.54 0.70 | 0.19 | 0.08 |
| O31 | 2.01 | 1.08 1.54 0.70 | 0.19 | 0.07 |
| O2 | 2.03 | 1.02 0.00 −1.76 | 0.16 | 0.00 |
| O18 | 2.09 | −0.98 1.51 −1.07 | 0.18 | 0.00 |
| O48 | 2.09 | −0.97 −1.52 −1.07 | 0.18 | 0.00 |
| Pt51 | 3.14 | 0.22 1.55 −2.72 | 0.08 | 0.02 |
| Pt57 | 3.14 | 0.22 −1.56 −2.72 | 0.08 | 0.02 |
| Pt54 | 3.40 | −2.07 1.56 2.20 | 0.07 | 0.03 |
| Pt64 | 3.40 | −2.07 −1.56 2.20 | 0.07 | 0.04 |
| Pt58 | 3.58 | 2.38 1.55 2.19 | 0.08 | 0.09 |
| Pt52 | 3.59 | 2.38 −1.55 2.19 | 0.08 | 0.10 |
| O15 | 3.64 | −1.38 3.15 1.20 | 0.05 | 0.00 |
| O39 | 3.65 | −1.38 −3.16 1.20 | 0.06 | 0.00 |

VASP's levels round the last filled one were these, in eV.

```
 spin component 1
 k-point     1 :       0.2300   -0.2300   -0.2500
  band No.  band energies     occupation
    344       5.4311      1.00000
    345       5.4364      1.00000
    346       5.4913      1.00000
    347       5.5042      1.00000
    348       5.5846      1.00000
    349       5.6561      0.99815
    350       6.2612      0.00000
    351       7.2530      0.00000
    352       7.7186      0.00000
    353       7.7759      0.00000
    354       7.7911      0.00000
    355       7.8247      0.00000
 spin component 2
 k-point     1 :       0.2300   -0.2300   -0.2500
  band No.  band energies     occupation
    343       5.4470      1.00000
    344       5.4815      1.00000
    345       5.4946      1.00000
    346       5.5420      1.00000
    347       5.5783      1.00000
    348       5.6443      0.99991
    349       5.7380      0.00194
    350       6.2642      0.00000
    351       7.2801      0.00000
    352       7.7283      0.00000
    353       7.7863      0.00000
    354       7.7995      0.00000
```

The mean potential at the atoms differs from the perfect cell's so that +0.180 eV is added to each, and the perfect cell's highest filled level, 5.835 eV, is taken away. The shares are from VASP's projections on the atoms.

| Spin | Band | Level (eV) | Filling | Atoms spanned | Largest shares |
|---|---|---|---|---|---|
| up | 349 | 0.00 | 1.00 | 42.7 | Pt50 4%, Pt49 4%, Pt64 4% |
| up | 350 | 0.61 | 0.00 | 4.3 | Pt65 43%, O2 20%, Pt57 4% |
| up | 351 | 1.60 | 0.00 | 8 | Pt65 33%, O9 5%, O31 5% |
| down | 348 | −0.01 | 1.00 | 39.6 | Pt52 6%, Pt58 5%, Pt62 4% |
| down | 349 | 0.08 | 0.00 | 25.3 | Pt52 11%, Pt58 9%, O9 6% |
| down | 350 | 0.61 | 0.00 | 4.5 | Pt65 42%, O2 20%, Pt57 4% |
| down | 351 | 1.63 | 0.00 | 8.3 | Pt65 32%, O9 5%, O31 5% |

The defect, or an ion beside it, has taken one or more electrons from the host, each of which leaves a hole. The orbital that holds the hole, or part of it, spans 25.3 atoms and lies near the valence band's edge, so the hole has gone to the band. From this start the defect doesn't localise that carrier, so this isn't counted as a charge state of its own. The carrier is taken as free, which leaves out any weaker binding.

##### Charge 0

VASP printed this energy after each step of the relaxation, in eV, and then these last iterations.

```
   1 F= -.20997584E+04 E0= -.20997584E+04  d E =-.273390E-42
   1 F= -.20996457E+04 E0= -.20996457E+04  d E =-.209965E+04
   2 F= -.20999121E+04 E0= -.20999121E+04  d E =-.209991E+04
   3 F= -.20999116E+04 E0= -.20999116E+04  d E =-.209991E+04
   4 F= -.20999322E+04 E0= -.20999322E+04  d E =-.209993E+04
   5 F= -.20999296E+04 E0= -.20999296E+04  d E =-.209993E+04
   6 F= -.20999358E+04 E0= -.20999358E+04  d E =-.209994E+04
   7 F= -.20999355E+04 E0= -.20999355E+04  d E =-.209994E+04
   8 F= -.20999362E+04 E0= -.20999362E+04  d E =-.209994E+04
   1 F= -.20999360E+04 E0= -.20999360E+04  d E =-.512360E-29

       N       E                     dE             d eps       ncg     rms          rms(c)
DAV:   1    -0.209994974897E+04   -0.20999E+04   -0.10404E+00   848   0.238E+00    0.130E+00
DAV:   2    -0.209994109317E+04    0.86558E-02   -0.77674E-02   904   0.904E-01    0.860E-01
DAV:   3    -0.209993705634E+04    0.40368E-02   -0.10414E-02   800   0.428E-01    0.551E-01
DAV:   4    -0.209993614524E+04    0.91110E-03   -0.12630E-02  1016   0.405E-01    0.291E-01
DAV:   5    -0.209993599736E+04    0.14787E-03   -0.34730E-03   896   0.173E-01    0.226E-01
DAV:   6    -0.209993604571E+04   -0.48346E-04   -0.12519E-03   696   0.794E-02
   1 F= -.20999360E+04 E0= -.20999360E+04  d E =-.512360E-29

  free  energy   TOTEN  =     -2099.93604571 eV
  energy  without entropy=    -2099.93604571  energy(sigma->0) =    -2099.93604571
```

It has 2 electrons more than the nominal charges would give. It started from PET-MAD's structure, slightly shaken. In 10 steps F fell by 0.18 eV, E0 ended at −2099.9360 eV, and the largest force ended at 0.025 eV/Å. Its electrons are even in number, and this run had no unpaired spins. The relaxation and the second sampling of k took 15 min of wall time on 16 CPU cores.

Its atoms are O 1 to 48, Pt 49 to 65 and Po 66 to 80. These are the relaxed atoms nearest to the defect, and any others that moved far.

| Atom | From the defect (Å) | Offset x, y, z (Å) | Moved (Å) |
|---|---|---|---|
| Pt65 (the defect's) | 0.00 | 0.00 0.00 0.00 | 0.28 |
| O31 | 2.02 | 1.09 1.54 0.70 | 0.17 |
| O9 | 2.02 | 1.09 −1.54 0.70 | 0.17 |
| O2 | 2.03 | 1.01 0.00 −1.76 | 0.15 |
| O18 | 2.10 | −0.99 1.51 −1.06 | 0.16 |
| O48 | 2.10 | −0.98 −1.52 −1.06 | 0.16 |
| Pt51 | 3.14 | 0.21 1.56 −2.71 | 0.06 |
| Pt57 | 3.14 | 0.21 −1.56 −2.71 | 0.06 |
| Pt54 | 3.42 | −2.09 1.56 2.22 | 0.05 |
| Pt64 | 3.42 | −2.09 −1.56 2.22 | 0.05 |
| Pt58 | 3.61 | 2.38 1.55 2.22 | 0.08 |
| Pt52 | 3.61 | 2.38 −1.55 2.22 | 0.08 |
| O15 | 3.65 | −1.39 3.15 1.21 | 0.04 |
| O39 | 3.66 | −1.39 −3.15 1.22 | 0.05 |

VASP's levels round the last filled one were these, in eV.

```
 k-point     1 :       0.2300   -0.2300   -0.2500
  band No.  band energies     occupation
    344       5.4802      2.00000
    345       5.5022      2.00000
    346       5.5347      2.00000
    347       5.5688      2.00000
    348       5.6416      2.00000
    349       5.7016      2.00000
    350       6.3009      0.00000
    351       7.2614      0.00000
    352       7.7247      0.00000
    353       7.7767      0.00000
    354       7.7898      0.00000
    355       7.8190      0.00000
```

The mean potential at the atoms differs from the perfect cell's so that +0.150 eV is added to each, and the perfect cell's highest filled level, 5.835 eV, is taken away. The shares are from VASP's projections on the atoms.

| Band | Level (eV) | Filling | Atoms spanned | Largest shares |
|---|---|---|---|---|
| 349 | 0.02 | 1.00 | 33.5 | Pt52 8%, Pt58 7%, Pt64 5% |
| 350 | 0.62 | 0.00 | 4.3 | Pt65 43%, O2 19%, Pt57 4% |
| 351 | 1.58 | 0.00 | 8 | Pt65 33%, O9 5%, O31 5% |

E_defect − E_perfect = −2099.9360 − (−2110.6589) = 10.723 eV.

With the second sampling of k the same atoms gave this.

```
   1 F= -.20999310E+04 E0= -.20999310E+04  d E =-.779805E-40
```

There the difference is −2099.9310 − (−2110.6564) = 10.725 eV. The error bar is √(0.003² + 0.000²), which is rounded to 0.01 eV.

Against the pure elements, with E_F = 0, E_f = 10.723 + (−59.029) − (−51.349) = 3.04 ± 0.01 eV. It becomes 3.04 + (−1.40) − (0.04) = 1.60 eV when fixed by the rival phases.

##### Its transition levels

Only charge 0 counts as a state of its own, so no level is found.

#### The O vacancy, on site O2

##### Charge +2

VASP printed this energy after each step of the relaxation, in eV, and then these last iterations.

```
   1 F= -.21130002E+04 E0= -.21130001E+04  d E =-.993652E-04
   1 F= -.21131579E+04 E0= -.21131579E+04  d E =-.211316E+04
   2 F= -.21133880E+04 E0= -.21133880E+04  d E =-.211339E+04
   3 F= -.21134169E+04 E0= -.21134168E+04  d E =-.211342E+04
   4 F= -.21134785E+04 E0= -.21134785E+04  d E =-.211348E+04
   5 F= -.21135170E+04 E0= -.21135169E+04  d E =-.211352E+04
   6 F= -.21135376E+04 E0= -.21135376E+04  d E =-.211354E+04
   7 F= -.21136031E+04 E0= -.21136030E+04  d E =-.211360E+04
   8 F= -.21136229E+04 E0= -.21136229E+04  d E =-.211362E+04
   9 F= -.21136429E+04 E0= -.21136429E+04  d E =-.211364E+04
  10 F= -.21136467E+04 E0= -.21136467E+04  d E =-.211365E+04
  11 F= -.21136507E+04 E0= -.21136507E+04  d E =-.211365E+04
  12 F= -.21136507E+04 E0= -.21136507E+04  d E =-.211365E+04
  13 F= -.21136519E+04 E0= -.21136519E+04  d E =-.211365E+04
   1 F= -.21136518E+04 E0= -.21136518E+04  d E =-.234830E-04

       N       E                     dE             d eps       ncg     rms          rms(c)
...
DAV:   4    -0.211365252735E+04    0.50429E-02   -0.58778E-02  1088   0.752E-01    0.637E-01
DAV:   5    -0.211365203236E+04    0.49498E-03   -0.17017E-02  1056   0.346E-01    0.522E-01
DAV:   6    -0.211365196051E+04    0.71855E-04   -0.63505E-03   672   0.205E-01    0.335E-01
DAV:   7    -0.211365204452E+04   -0.84010E-04   -0.26447E-03   936   0.145E-01    0.276E-01
DAV:   8    -0.211365186551E+04    0.17900E-03   -0.38347E-04   408   0.966E-02    0.141E-01
DAV:   9    -0.211365182334E+04    0.42176E-04   -0.15386E-03   752   0.113E-01
   1 F= -.21136518E+04 E0= -.21136518E+04  d E =-.234830E-04

  free  energy   TOTEN  =     -2113.65182334 eV
  energy  without entropy=    -2113.65179985  energy(sigma->0) =    -2113.65181159
```

It started from the perfect crystal's positions, slightly shaken. In 15 steps F fell by 0.65 eV, E0 ended at −2113.6518 eV, and the largest force ended at 0.037 eV/Å. Its electrons are even in number, and this run had no unpaired spins. The relaxation and the second sampling of k took 21 min of wall time on 16 CPU cores.

Its atoms are O 1 to 47, Pt 48 to 63 and Po 64 to 79. These are the relaxed atoms nearest to the defect, and any others that moved far.

| Atom | From the defect (Å) | Offset x, y, z (Å) | Moved (Å) |
|---|---|---|---|
| Pt63 | 1.66 | −0.90 −0.15 −1.39 | 0.44 |
| Po65 | 1.74 | 1.12 −1.32 0.18 | 0.46 |
| O37 | 2.33 | −1.69 1.51 −0.54 | 0.27 |
| Po78 | 2.41 | −0.86 1.76 1.40 | 0.14 |
| O8 | 2.51 | 1.94 0.35 1.55 | 0.46 |
| O40 | 2.72 | 0.26 −1.50 2.25 | 0.14 |
| O43 | 2.89 | −2.28 0.14 1.77 | 0.03 |
| O39 | 3.12 | −0.39 −1.69 −2.59 | 0.20 |
| O1 | 3.17 | 2.62 1.66 −0.62 | 0.06 |
| O46 | 3.18 | 0.03 −3.18 −0.07 | 0.16 |
| O23 | 3.30 | 0.04 3.30 0.04 | 0.06 |
| Pt48 | 3.43 | 0.98 0.05 3.29 | 0.11 |
| Po77 | 3.52 | −3.16 −1.49 0.47 | 0.04 |
| Pt51 | 3.69 | 3.32 0.05 −1.61 | 0.05 |

VASP's levels round the last filled one were these, in eV.

```
 k-point     1 :       0.2300   -0.2300   -0.2500
  band No.  band energies     occupation
    343       5.4759      2.00000
    344       5.4968      2.00000
    345       5.5274      2.00000
    346       5.5349      2.00000
    347       5.5842      2.00000
    348       5.6359      1.99979
    349       5.7408      0.00021
    350       7.4123      0.00000
    351       7.6443      0.00000
    352       7.7589      0.00000
    353       7.8134      0.00000
    354       7.8620      0.00000
```

The mean potential at the atoms differs from the perfect cell's so that +0.113 eV is added to each, and the perfect cell's highest filled level, 5.835 eV, is taken away. The shares are from VASP's projections on the atoms.

| Band | Level (eV) | Filling | Atoms spanned | Largest shares |
|---|---|---|---|---|
| 348 | −0.09 | 1.00 | 31 | Pt50 8%, Pt61 5%, Pt62 5% |
| 349 | 0.02 | 0.00 | 40.2 | Pt50 6%, Pt55 4%, Pt61 4% |
| 350 | 1.69 | 0.00 | 13.2 | Pt63 22%, Po65 11%, Pt50 5% |

The defect, or an ion beside it, has taken one or more electrons from the host, each of which leaves a hole. The orbital that holds the hole, or part of it, spans 40.2 atoms and lies near the valence band's edge, so the hole has gone to the band. From this start the defect doesn't localise that carrier, so this isn't counted as a charge state of its own. The carrier is taken as free, which leaves out any weaker binding.

##### Charge +1

VASP printed this energy after each step of the relaxation, in eV, and then these last iterations.

```
   1 F= -.21072884E+04 E0= -.21072884E+04  d E =-.266534E-19  mag=     0.9999
   1 F= -.21075171E+04 E0= -.21075171E+04  d E =-.210752E+04  mag=     1.0002
   2 F= -.21076682E+04 E0= -.21076682E+04  d E =-.210767E+04  mag=     1.0001
   3 F= -.21077098E+04 E0= -.21077098E+04  d E =-.210771E+04  mag=     1.0001
   4 F= -.21077593E+04 E0= -.21077593E+04  d E =-.210776E+04  mag=     0.9999
   5 F= -.21078133E+04 E0= -.21078133E+04  d E =-.210781E+04  mag=     1.0001
   6 F= -.21077955E+04 E0= -.21077954E+04  d E =-.210780E+04  mag=     0.9974
   7 F= -.21078773E+04 E0= -.21078772E+04  d E =-.210788E+04  mag=     0.9962
   8 F= -.21078863E+04 E0= -.21078862E+04  d E =-.210789E+04  mag=     0.9937
   9 F= -.21079194E+04 E0= -.21079192E+04  d E =-.210792E+04  mag=     0.9915
  10 F= -.21079191E+04 E0= -.21079189E+04  d E =-.210792E+04  mag=     0.9907
  11 F= -.21079258E+04 E0= -.21079256E+04  d E =-.210793E+04  mag=     0.9910
  12 F= -.21079249E+04 E0= -.21079247E+04  d E =-.210792E+04  mag=     0.9911
  13 F= -.21079267E+04 E0= -.21079265E+04  d E =-.210793E+04  mag=     0.9910
   1 F= -.21079265E+04 E0= -.21079264E+04  d E =-.366658E-03  mag=     0.9911

       N       E                     dE             d eps       ncg     rms          rms(c)
...
DAV:   4    -0.210792737112E+04    0.41285E-02   -0.80904E-02  2296   0.861E-01    0.791E-01
DAV:   5    -0.210792677281E+04    0.59831E-03   -0.23228E-02  2008   0.402E-01    0.707E-01
DAV:   6    -0.210792662605E+04    0.14675E-03   -0.73040E-03  1432   0.197E-01    0.431E-01
DAV:   7    -0.210792670626E+04   -0.80206E-04   -0.24233E-03  1920   0.159E-01    0.272E-01
DAV:   8    -0.210792648292E+04    0.22333E-03   -0.62856E-04  1136   0.104E-01    0.880E-02
DAV:   9    -0.210792653486E+04   -0.51934E-04   -0.12523E-03  1608   0.778E-02
   1 F= -.21079265E+04 E0= -.21079264E+04  d E =-.366658E-03  mag=     0.9911

  free  energy   TOTEN  =     -2107.92653486 eV
  energy  without entropy=    -2107.92616820  energy(sigma->0) =    -2107.92635153
```

It started from the perfect crystal's positions, slightly shaken. In 15 steps F fell by 0.64 eV, E0 ended at −2107.9264 eV, and the largest force ended at 0.038 eV/Å. The cell's moment is 0.99 μB. The relaxation and the second sampling of k took 44 min of wall time on 16 CPU cores.

Its atoms are O 1 to 47, Pt 48 to 63 and Po 64 to 79. These are the relaxed atoms nearest to the defect, and any others that moved far or hold much spin, with the moments that VASP found in their spheres.

| Atom | From the defect (Å) | Offset x, y, z (Å) | Moved (Å) | Moment (μB) |
|---|---|---|---|---|
| Pt63 | 1.65 | −0.89 −0.15 −1.39 | 0.44 | 0.03 |
| Po65 | 1.74 | 1.12 −1.32 0.18 | 0.47 | 0.01 |
| O37 | 2.34 | −1.69 1.52 −0.54 | 0.26 | 0.00 |
| Po78 | 2.40 | −0.85 1.75 1.39 | 0.13 | 0.00 |
| O8 | 2.50 | 1.93 0.36 1.55 | 0.48 | 0.01 |
| O40 | 2.72 | 0.27 −1.50 2.25 | 0.14 | 0.01 |
| O43 | 2.88 | −2.28 0.13 1.76 | 0.02 | 0.00 |
| O39 | 3.11 | −0.39 −1.69 −2.59 | 0.20 | 0.00 |
| O1 | 3.17 | 2.63 1.66 −0.62 | 0.06 | 0.00 |
| O46 | 3.18 | 0.02 −3.18 −0.06 | 0.15 | 0.01 |
| O23 | 3.30 | 0.03 3.30 0.05 | 0.06 | 0.01 |
| Pt48 | 3.43 | 0.99 0.05 3.29 | 0.11 | 0.03 |
| Po77 | 3.53 | −3.16 −1.50 0.46 | 0.04 | 0.01 |
| Pt51 | 3.69 | 3.32 0.05 −1.61 | 0.05 | 0.03 |

VASP's levels round the last filled one were these, in eV.

```
 spin component 1
 k-point     1 :       0.2300   -0.2300   -0.2500
  band No.  band energies     occupation
    344       5.5038      1.00000
    345       5.5345      1.00000
    346       5.5419      1.00000
    347       5.5887      1.00000
    348       5.6458      1.00000
    349       5.7131      0.99558
    350       7.4101      0.00000
    351       7.6399      0.00000
    352       7.7608      0.00000
    353       7.8158      0.00000
    354       7.8642      0.00000
    355       7.9062      0.00000
 spin component 2
 k-point     1 :       0.2300   -0.2300   -0.2500
  band No.  band energies     occupation
    343       5.5148      1.00000
    344       5.5338      1.00000
    345       5.5634      1.00000
    346       5.5829      1.00000
    347       5.6216      1.00000
    348       5.6766      1.00000
    349       5.7871      0.00442
    350       7.4314      0.00000
    351       7.6515      0.00000
    352       7.7735      0.00000
    353       7.8263      0.00000
    354       7.8751      0.00000
```

The mean potential at the atoms differs from the perfect cell's so that +0.080 eV is added to each, and the perfect cell's highest filled level, 5.835 eV, is taken away. The shares are from VASP's projections on the atoms.

| Spin | Band | Level (eV) | Filling | Atoms spanned | Largest shares |
|---|---|---|---|---|---|
| up | 349 | −0.04 | 1.00 | 40.8 | Pt50 5%, Pt55 5%, Pt56 4% |
| up | 350 | 1.65 | 0.00 | 13.3 | Pt63 22%, Po65 11%, Pt50 5% |
| down | 348 | −0.08 | 1.00 | 26.8 | Pt50 11%, Pt61 6%, Pt49 5% |
| down | 349 | 0.03 | 0.00 | 34.8 | Pt50 9%, Pt55 4%, Pt61 4% |
| down | 350 | 1.68 | 0.00 | 13.7 | Pt63 22%, Po65 10%, Pt50 5% |

The defect, or an ion beside it, has taken one or more electrons from the host, each of which leaves a hole. The orbital that holds the hole, or part of it, spans 34.8 atoms and lies near the valence band's edge, so the hole has gone to the band. From this start the defect doesn't localise that carrier, so this isn't counted as a charge state of its own. The carrier is taken as free, which leaves out any weaker binding.

##### Charge 0

VASP printed this energy after each step of the relaxation, in eV, and then these last iterations.

```
   1 F= -.21019335E+04 E0= -.21019335E+04  d E =-.124123E-29
   1 F= -.21019278E+04 E0= -.21019278E+04  d E =-.210193E+04
   2 F= -.21021165E+04 E0= -.21021165E+04  d E =-.210212E+04
   3 F= -.21021196E+04 E0= -.21021196E+04  d E =-.210212E+04
   4 F= -.21021449E+04 E0= -.21021449E+04  d E =-.210214E+04
   5 F= -.21021422E+04 E0= -.21021422E+04  d E =-.210214E+04
   6 F= -.21021509E+04 E0= -.21021509E+04  d E =-.210215E+04
   7 F= -.21021503E+04 E0= -.21021503E+04  d E =-.210215E+04
   8 F= -.21021522E+04 E0= -.21021522E+04  d E =-.210215E+04
   1 F= -.21021521E+04 E0= -.21021521E+04  d E =-.240629E-20
   1 F= -.21021307E+04 E0= -.21021307E+04  d E =-.319066E-22
   1 F= -.21021518E+04 E0= -.21021518E+04  d E =-.111857E-20

       N       E                     dE             d eps       ncg     rms          rms(c)
...
DAV:   6    -0.210215530897E+04    0.37469E-02   -0.13730E-01   880   0.101E+00    0.135E+00
DAV:   7    -0.210215431510E+04    0.99387E-03   -0.43883E-02  1064   0.740E-01    0.107E+00
DAV:   8    -0.210215220901E+04    0.21061E-02   -0.31042E-02  1072   0.542E-01    0.354E-01
DAV:   9    -0.210215218074E+04    0.28266E-04   -0.90980E-03   816   0.221E-01    0.325E-01
DAV:  10    -0.210215177864E+04    0.40210E-03   -0.29124E-03   960   0.148E-01    0.335E-01
DAV:  11    -0.210215182078E+04   -0.42144E-04   -0.81164E-04   632   0.794E-02
   1 F= -.21021518E+04 E0= -.21021518E+04  d E =-.111857E-20

  free  energy   TOTEN  =     -2102.15182078 eV
  energy  without entropy=    -2102.15182078  energy(sigma->0) =    -2102.15182078
```

It has 2 electrons more than the nominal charges would give. It started from PET-MAD's structure, slightly shaken. In 12 steps F fell by 0.22 eV, E0 ended at −2102.1518 eV, and the largest force ended at 0.051 eV/Å. Its electrons are even in number, and this run had no unpaired spins. The relaxation and the second sampling of k took 23 min of wall time on 16 CPU cores.

Its atoms are O 1 to 47, Pt 48 to 63 and Po 64 to 79. These are the relaxed atoms nearest to the defect, and any others that moved far.

| Atom | From the defect (Å) | Offset x, y, z (Å) | Moved (Å) |
|---|---|---|---|
| Pt63 | 1.65 | −0.89 −0.14 −1.38 | 0.44 |
| Po65 | 1.75 | 1.13 −1.33 0.18 | 0.46 |
| O37 | 2.35 | −1.71 1.52 −0.54 | 0.24 |
| Po78 | 2.37 | −0.84 1.73 1.38 | 0.12 |
| O8 | 2.50 | 1.93 0.36 1.54 | 0.49 |
| O40 | 2.72 | 0.27 −1.50 2.25 | 0.14 |
| O43 | 2.88 | −2.27 0.12 1.76 | 0.02 |
| O39 | 3.11 | −0.39 −1.69 −2.58 | 0.20 |
| O1 | 3.18 | 2.64 1.65 −0.63 | 0.06 |
| O46 | 3.18 | 0.01 −3.18 −0.05 | 0.13 |
| O23 | 3.29 | 0.03 3.29 0.05 | 0.05 |
| Pt48 | 3.44 | 0.99 0.05 3.29 | 0.11 |
| Po77 | 3.52 | −3.15 −1.50 0.46 | 0.04 |
| Pt53 | 3.70 | −1.12 3.15 −1.59 | 0.12 |

VASP's levels round the last filled one were these, in eV.

```
 k-point     1 :       0.2300   -0.2300   -0.2500
  band No.  band energies     occupation
    344       5.5459      2.00000
    345       5.5707      2.00000
    346       5.5902      2.00000
    347       5.6266      2.00000
    348       5.6897      2.00000
    349       5.7630      2.00000
    350       7.4369      0.00000
    351       7.6468      0.00000
    352       7.7749      0.00000
    353       7.8299      0.00000
    354       7.8742      0.00000
    355       7.9158      0.00000
```

The mean potential at the atoms differs from the perfect cell's so that +0.049 eV is added to each, and the perfect cell's highest filled level, 5.835 eV, is taken away. The shares are from VASP's projections on the atoms.

| Band | Level (eV) | Filling | Atoms spanned | Largest shares |
|---|---|---|---|---|
| 349 | −0.02 | 1.00 | 34.3 | Pt50 9%, Pt55 4%, Pt61 4% |
| 350 | 1.65 | 0.00 | 13.3 | Pt63 23%, Po65 10%, Pt50 5% |
| 351 | 1.86 | 0.00 | 32.1 | Po78 11%, Po65 6%, Po69 4% |

E_defect − E_perfect = −2102.1518 − (−2110.6589) = 8.507 eV.

With the second sampling of k the same atoms gave this.

```
   1 F= -.21021775E+04 E0= -.21021775E+04  d E =-.632117E-29
```

There the difference is −2102.1775 − (−2110.6564) = 8.479 eV. The error bar is √(0.028² + 0.001²), which is rounded to 0.03 eV.

Against the pure elements, with E_F = 0, E_f = 8.507 + (−5.676) = 2.83 ± 0.03 eV. It becomes 2.83 + (−1.05) = 1.78 eV when fixed by the rival phases.

##### Its transition levels

Only charge 0 counts as a state of its own, so no level is found.

#### The O interstitial, from void 5

##### Charge 0

VASP printed this energy after each step of the relaxation, in eV, and then these last iterations.

```
   1 F= -.21141531E+04 E0= -.21141531E+04  d E =-.280006E-37  mag=     0.0006
   1 F= -.21146701E+04 E0= -.21146701E+04  d E =-.211467E+04  mag=    -0.0001
   2 F= -.21150628E+04 E0= -.21150628E+04  d E =-.211506E+04  mag=     0.0000
   3 F= -.21151548E+04 E0= -.21151548E+04  d E =-.211515E+04  mag=     0.0001
   4 F= -.21151817E+04 E0= -.21151817E+04  d E =-.211518E+04  mag=     0.0001
   5 F= -.21152047E+04 E0= -.21152047E+04  d E =-.211520E+04  mag=     0.0000
   6 F= -.21152071E+04 E0= -.21152071E+04  d E =-.211521E+04  mag=    -0.0000
   7 F= -.21152132E+04 E0= -.21152132E+04  d E =-.211521E+04  mag=    -0.0000
   8 F= -.21152133E+04 E0= -.21152133E+04  d E =-.211521E+04  mag=     0.0000
   9 F= -.21152151E+04 E0= -.21152151E+04  d E =-.211522E+04  mag=    -0.0000
   1 F= -.21152153E+04 E0= -.21152153E+04  d E =-.742164E-31  mag=    -0.0000

       N       E                     dE             d eps       ncg     rms          rms(c)
...
DAV:   2    -0.211523022787E+04    0.24290E-01   -0.21672E-01  1856   0.127E+00    0.129E+00
DAV:   3    -0.211521752319E+04    0.12705E-01   -0.29943E-02  1712   0.559E-01    0.869E-01
DAV:   4    -0.211521570322E+04    0.18200E-02   -0.40236E-02  2336   0.584E-01    0.397E-01
DAV:   5    -0.211521524006E+04    0.46316E-03   -0.98339E-03  2288   0.275E-01    0.392E-01
DAV:   6    -0.211521537806E+04   -0.13800E-03   -0.22536E-03  1376   0.124E-01    0.233E-01
DAV:   7    -0.211521530042E+04    0.77641E-04   -0.68260E-04  1168   0.106E-01
   1 F= -.21152153E+04 E0= -.21152153E+04  d E =-.742164E-31  mag=    -0.0000

  free  energy   TOTEN  =     -2115.21530042 eV
  energy  without entropy=    -2115.21530042  energy(sigma->0) =    -2115.21530042
```

It has 2 holes more than the nominal charges would give. It started from PET-MAD's structure, with the bonds round one or two ions bent to hold the extra charge, slightly shaken. In 11 steps F fell by 1.06 eV, E0 ended at −2115.2153 eV, and the largest force ended at 0.051 eV/Å. The cell's moment is 0.00 μB. The relaxation and the second sampling of k took 30 min of wall time on 16 CPU cores.

Its atoms are O 1 to 49, Pt 50 to 65 and Po 66 to 81. These are the relaxed atoms nearest to the defect, and any others that moved far or hold much spin, with the moments that VASP found in their spheres.

| Atom | From the defect (Å) | Offset x, y, z (Å) | Moved (Å) | Moment (μB) |
|---|---|---|---|---|
| O49 (the defect's) | 0.00 | 0.00 0.00 0.00 |  | 0.00 |
| Pt63 | 1.95 | 1.88 −0.52 0.06 | 0.08 | 0.00 |
| Po79 | 2.31 | −0.16 1.12 2.01 | 0.13 | 0.00 |
| O43 | 2.39 | 1.26 −1.00 −1.77 | 0.80 | 0.00 |
| O35 | 2.60 | −1.86 −0.13 1.80 | 0.48 | 0.00 |
| O27 | 2.60 | −2.11 1.18 −0.98 | 0.11 | 0.00 |
| O13 | 2.66 | 1.21 −2.13 1.05 | 0.11 | 0.00 |
| Pt59 | 2.81 | −2.78 −0.42 0.04 | 0.08 | 0.00 |
| Po66 | 2.86 | −0.65 −2.02 −1.93 | 0.16 | 0.00 |
| O39 | 2.93 | 2.55 1.11 −0.91 | 0.09 | 0.00 |
| O45 | 3.27 | 0.69 2.80 −1.55 | 0.04 | 0.00 |
| Pt65 | 3.30 | 1.87 2.72 0.08 | 0.05 | 0.00 |
| O46 | 3.42 | 0.66 −0.66 3.29 | 0.22 | 0.00 |
| Po81 | 3.43 | 1.54 1.13 −2.85 | 0.05 | 0.00 |

VASP's levels round the last filled one were these, in eV. The second spin's were the same.

```
 spin component 1
 k-point     1 :       0.2300   -0.2300   -0.2500
  band No.  band energies     occupation
    350       5.6671      1.00000
    351       5.6786      1.00000
    352       5.7175      1.00000
    353       5.7686      1.00000
    354       5.8333      1.00000
    355       5.9243      1.00000
    356       6.8245      0.00000
    357       7.8432      0.00000
    358       7.9285      0.00000
    359       7.9732      0.00000
    360       8.0176      0.00000
    361       8.0497      0.00000
```

The mean potential at the atoms differs from the perfect cell's so that −0.035 eV is added to each, and the perfect cell's highest filled level, 5.835 eV, is taken away. The shares are from VASP's projections on the atoms.

| Band | Level (eV) | Filling | Atoms spanned | Largest shares |
|---|---|---|---|---|
| 355 | 0.05 | 1.00 | 29.5 | Pt62 10%, Pt64 8%, Pt65 5% |
| 356 | 0.95 | 0.00 | 4.3 | Pt63 41%, O49 23%, O47 7% |

E_defect − E_perfect = −2115.2153 − (−2110.6589) = −4.556 eV.

With the second sampling of k the same atoms gave this.

```
   1 F= -.21152189E+04 E0= -.21152189E+04  d E =-.797410E-14  mag=     0.0000
```

There the difference is −2115.2189 − (−2110.6564) = −4.562 eV. The error bar is √(0.006² + 0.002²), which is rounded to 0.01 eV.

Against the pure elements, with E_F = 0, E_f = −4.556 − (−5.676) = 1.12 ± 0.01 eV. It becomes 1.12 − (−1.05) = 2.17 eV when fixed by the rival phases.

##### Charge −1

VASP printed this energy after each step of the relaxation, in eV, and then these last iterations.

```
   1 F= -.21080820E+04 E0= -.21080820E+04  d E =-.121363E-19  mag=     1.0000
   1 F= -.21080756E+04 E0= -.21080756E+04  d E =-.210808E+04  mag=     1.0068
   2 F= -.21086529E+04 E0= -.21086529E+04  d E =-.210865E+04  mag=     1.0009
   3 F= -.21086938E+04 E0= -.21086938E+04  d E =-.210869E+04  mag=     1.0011
   4 F= -.21087333E+04 E0= -.21087333E+04  d E =-.210873E+04  mag=     1.0002
   5 F= -.21087378E+04 E0= -.21087378E+04  d E =-.210874E+04  mag=     0.9995
   6 F= -.21087476E+04 E0= -.21087476E+04  d E =-.210875E+04  mag=     1.0002
   7 F= -.21087488E+04 E0= -.21087488E+04  d E =-.210875E+04  mag=     1.0007
   8 F= -.21087515E+04 E0= -.21087515E+04  d E =-.210875E+04  mag=     1.0006
   9 F= -.21087515E+04 E0= -.21087515E+04  d E =-.210875E+04  mag=     1.0000
  10 F= -.21087522E+04 E0= -.21087522E+04  d E =-.210875E+04  mag=     0.9999
   1 F= -.21087521E+04 E0= -.21087521E+04  d E =-.573472E-11  mag=     1.0000
   1 F= -.21086827E+04 E0= -.21086827E+04  d E =-.135104E-28  mag=     1.0000
   1 F= -.21087515E+04 E0= -.21087515E+04  d E =-.101889E-37  mag=     1.0000

       N       E                     dE             d eps       ncg     rms          rms(c)
...
DAV:   8    -0.210875258726E+04    0.12544E-01   -0.14211E-01  2408   0.109E+00    0.673E-01
DAV:   9    -0.210875430843E+04   -0.17212E-02   -0.30315E-02  1712   0.354E-01    0.738E-01
DAV:  10    -0.210875240908E+04    0.18993E-02   -0.76849E-03  2096   0.258E-01    0.424E-01
DAV:  11    -0.210875161571E+04    0.79337E-03   -0.37059E-03  1520   0.142E-01    0.169E-01
DAV:  12    -0.210875148699E+04    0.12872E-03   -0.23515E-03  1824   0.969E-02    0.630E-02
DAV:  13    -0.210875149921E+04   -0.12227E-04   -0.32844E-04   880   0.470E-02
   1 F= -.21087515E+04 E0= -.21087515E+04  d E =-.101889E-37  mag=     1.0000

  free  energy   TOTEN  =     -2108.75149921 eV
  energy  without entropy=    -2108.75149921  energy(sigma->0) =    -2108.75149921
```

It has 1 hole more than the nominal charges would give. It started from PET-MAD's structure, with the bonds round one or two ions bent to hold the extra charge, slightly shaken. In 14 steps F fell by 0.67 eV, E0 ended at −2108.7515 eV, and the largest force ended at 0.054 eV/Å. The cell's moment is 1.00 μB. The relaxation and the second sampling of k took 41 min of wall time on 16 CPU cores.

Its atoms are O 1 to 49, Pt 50 to 65 and Po 66 to 81. These are the relaxed atoms nearest to the defect, and any others that moved far or hold much spin, with the moments that VASP found in their spheres.

| Atom | From the defect (Å) | Offset x, y, z (Å) | Moved (Å) | Moment (μB) |
|---|---|---|---|---|
| O49 (the defect's) | 0.00 | 0.00 0.00 0.00 |  | 0.31 |
| Po79 | 2.11 | −0.13 0.93 1.89 | 0.18 | 0.00 |
| Pt63 | 2.12 | 2.02 −0.67 −0.03 | 0.13 | 0.37 |
| O43 | 2.49 | 1.26 −1.10 −1.84 | 0.75 | 0.03 |
| O27 | 2.57 | −2.12 1.03 −1.04 | 0.15 | 0.01 |
| O35 | 2.59 | −1.89 −0.26 1.75 | 0.53 | 0.01 |
| O13 | 2.76 | 1.28 −2.25 0.97 | 0.11 | 0.00 |
| Pt59 | 2.85 | −2.79 −0.57 −0.02 | 0.12 | 0.01 |
| Po66 | 2.98 | −0.60 −2.13 −1.99 | 0.17 | 0.00 |
| O39 | 2.98 | 2.63 0.99 −0.99 | 0.05 | 0.00 |
| O45 | 3.20 | 0.73 2.67 −1.60 | 0.06 | 0.00 |
| Pt65 | 3.22 | 1.92 2.58 0.02 | 0.05 | 0.00 |
| O29 | 3.33 | −1.49 2.57 1.49 | 0.10 | 0.00 |
| O46 | 3.38 | 0.62 −0.87 3.20 | 0.32 | 0.00 |
| O42 | 4.61 | 3.19 −0.31 −3.31 | 0.31 | 0.01 |

VASP's levels round the last filled one were these, in eV.

```
 spin component 1
 k-point     1 :       0.2300   -0.2300   -0.2500
  band No.  band energies     occupation
    351       5.6846      1.00000
    352       5.7276      1.00000
    353       5.7881      1.00000
    354       5.8284      1.00000
    355       6.0350      1.00000
    356       6.1482      1.00000
    357       7.8652      0.00000
    358       7.9323      0.00000
    359       7.9705      0.00000
    360       7.9959      0.00000
    361       8.0464      0.00000
    362       8.0857      0.00000
 spin component 2
 k-point     1 :       0.2300   -0.2300   -0.2500
  band No.  band energies     occupation
    350       5.6770      1.00000
    351       5.7198      1.00000
    352       5.7360      1.00000
    353       5.8048      1.00000
    354       5.8341      1.00000
    355       6.0884      1.00000
    356       7.1846      0.00000
    357       7.8901      0.00000
    358       7.9497      0.00000
    359       7.9777      0.00000
    360       8.0076      0.00000
    361       8.0601      0.00000
```

The mean potential at the atoms differs from the perfect cell's so that −0.059 eV is added to each, and the perfect cell's highest filled level, 5.835 eV, is taken away. The shares are from VASP's projections on the atoms.

| Spin | Band | Level (eV) | Filling | Atoms spanned | Largest shares |
|---|---|---|---|---|---|
| up | 355 | 0.14 | 1.00 | 14.9 | Pt62 15%, Pt64 12%, O49 10% |
| up | 356 | 0.25 | 1.00 | 7.3 | Pt63 30%, O49 19%, O47 4% |
| up | 357 | 1.97 | 0.00 | 28.8 | Pt63 13%, Pt53 5%, Pt65 3% |
| down | 355 | 0.19 | 1.00 | 12 | Pt62 18%, Pt64 14%, O28 13% |
| down | 356 | 1.29 | 0.00 | 5 | Pt63 38%, O49 22%, Po70 5% |

VASP's potentials at the atoms were these, in eV.

```
       1 -73.5438       2 -73.5372       3 -73.5038       4 -73.5076       5 -73.0385
       6 -73.0502       7 -72.9730       8 -73.1208       9 -73.0499      10 -73.0401
      11 -73.0616      12 -72.9443      13 -73.6602      14 -73.4701      15 -73.4694
      16 -73.4580      17 -72.9793      18 -73.0665      19 -73.0743      20 -73.1466
      21 -73.0962      22 -73.0494      23 -72.8760      24 -73.0148      25 -73.4654
      26 -73.5074      27 -73.5526      28 -72.7144      29 -73.0140      30 -73.0665
      31 -73.1076      32 -72.9904      33 -72.9827      34 -73.0428      35 -73.0565
      36 -73.1095      37 -73.4800      38 -73.4380      39 -73.6454      40 -73.5693
      41 -73.0537      42 -73.0485      43 -73.1498      44 -72.5243      45 -73.0223
      46 -72.9134      47 -73.2007      48 -73.1637      49 -71.7597      50 -73.0674
      51 -73.0164      52 -73.0601      53 -73.0232      54 -73.0154      55 -73.0280
      56 -73.0032      57 -73.0747      58 -73.0339      59 -72.9760      60 -72.9466
      61 -73.0176      62 -72.8326      63 -73.7826      64 -72.8787      65 -72.9754
      66-102.6583      67-102.6606      68-102.6295      69-102.5780      70-102.5439
      71-102.6231      72-102.6549      73-102.6102      74-102.6177      75-102.5027
      76-102.5902      77-102.6533      78-102.6406      79-102.1299      80-102.4417
      81-102.7071
```

The point-charge model gives +0.072 eV for the images. Beyond 5.58 Å the 31 far atoms' potentials differ from the model's by −0.086 V, with a scatter of 0.059 V. So E_corr = 0.072 − (−1)(−0.086) = −0.013 eV.

E_defect − E_perfect = −2108.7515 − (−2110.6589) = 1.907 eV.

With the second sampling of k the same atoms gave this.

```
   1 F= -.21087547E+04 E0= -.21087547E+04  d E =-.839470E-15  mag=     1.0000
```

There the difference is −2108.7547 − (−2110.6564) = 1.902 eV. The error bar is √(0.006² + 0.059² + 0.001²), which is rounded to 0.06 eV.

Against the pure elements, with E_F = 0, E_f = 1.907 + (−0.013) − (−5.676) + (−1)(5.691) = 1.88 ± 0.06 eV. It becomes 1.88 − (−1.05) = 2.93 eV when fixed by the rival phases.

##### Charge −2

VASP printed this energy after each step of the relaxation, in eV, and then these last iterations.

```
   1 F= -.21005747E+04 E0= -.21005747E+04  d E =-.245200E-24
   1 F= -.21013829E+04 E0= -.21013829E+04  d E =-.210138E+04
   2 F= -.21016970E+04 E0= -.21016970E+04  d E =-.210170E+04
   3 F= -.21018488E+04 E0= -.21018488E+04  d E =-.210185E+04
   4 F= -.21018931E+04 E0= -.21018931E+04  d E =-.210189E+04
   5 F= -.21019277E+04 E0= -.21019277E+04  d E =-.210193E+04
   6 F= -.21019404E+04 E0= -.21019404E+04  d E =-.210194E+04
   7 F= -.21019475E+04 E0= -.21019475E+04  d E =-.210195E+04
   8 F= -.21019498E+04 E0= -.21019498E+04  d E =-.210195E+04
   9 F= -.21019513E+04 E0= -.21019513E+04  d E =-.210195E+04
  10 F= -.21019514E+04 E0= -.21019514E+04  d E =-.210195E+04
  11 F= -.21019519E+04 E0= -.21019519E+04  d E =-.210195E+04
   1 F= -.21019518E+04 E0= -.21019518E+04  d E =-.124794E-12

       N       E                     dE             d eps       ncg     rms          rms(c)
...
DAV:   2    -0.210196457040E+04    0.21947E-01   -0.17615E-01   904   0.118E+00    0.137E+00
DAV:   3    -0.210195368821E+04    0.10882E-01   -0.22531E-02   872   0.587E-01    0.947E-01
DAV:   4    -0.210195207308E+04    0.16151E-02   -0.42271E-02  1152   0.685E-01    0.377E-01
DAV:   5    -0.210195181073E+04    0.26235E-03   -0.10782E-02  1088   0.297E-01    0.509E-01
DAV:   6    -0.210195189880E+04   -0.88068E-04   -0.29606E-03   744   0.125E-01    0.270E-01
DAV:   7    -0.210195176615E+04    0.13264E-03   -0.66889E-04   560   0.113E-01
   1 F= -.21019518E+04 E0= -.21019518E+04  d E =-.124794E-12

  free  energy   TOTEN  =     -2101.95176615 eV
  energy  without entropy=    -2101.95176615  energy(sigma->0) =    -2101.95176615
```

At this charge every ion could keep its nominal one. It started from PET-MAD's structure, slightly shaken. In 13 steps F fell by 1.38 eV, E0 ended at −2101.9518 eV, and the largest force ended at 0.055 eV/Å. Its electrons are even in number, and this run had no unpaired spins. The relaxation and the second sampling of k took 24 min of wall time on 16 CPU cores.

Its atoms are O 1 to 49, Pt 50 to 65 and Po 66 to 81. These are the relaxed atoms nearest to the defect, and any others that moved far.

| Atom | From the defect (Å) | Offset x, y, z (Å) | Moved (Å) |
|---|---|---|---|
| O49 (the defect's) | 0.00 | 0.00 0.00 0.00 |  |
| Po79 | 1.98 | −0.11 0.74 1.84 | 0.22 |
| Pt63 | 2.33 | 2.17 −0.86 −0.09 | 0.25 |
| O27 | 2.52 | −2.13 0.85 −1.05 | 0.19 |
| O43 | 2.57 | 1.28 −1.23 −1.86 | 0.72 |
| O35 | 2.62 | −1.88 −0.46 1.76 | 0.55 |
| Pt59 | 2.89 | −2.79 −0.75 −0.01 | 0.14 |
| O13 | 2.91 | 1.35 −2.41 0.93 | 0.14 |
| O39 | 3.02 | 2.71 0.84 −1.02 | 0.08 |
| Po66 | 3.08 | −0.57 −2.28 −1.99 | 0.19 |
| O45 | 3.08 | 0.79 2.51 −1.61 | 0.09 |
| Pt65 | 3.11 | 1.97 2.40 0.02 | 0.06 |
| O29 | 3.20 | −1.47 2.41 1.49 | 0.11 |
| Po81 | 3.42 | 1.62 0.83 −2.90 | 0.07 |
| O46 | 3.42 | 0.62 −1.08 3.19 | 0.37 |
| O42 | 4.66 | 3.28 −0.43 −3.29 | 0.40 |
| O34 | 5.22 | −3.96 −1.06 3.23 | 0.33 |

VASP's levels round the last filled one were these, in eV.

```
 k-point     1 :       0.2300   -0.2300   -0.2500
  band No.  band energies     occupation
    351       5.7229      2.00000
    352       5.7603      2.00000
    353       5.8031      2.00000
    354       5.8392      2.00000
    355       6.2261      2.00000
    356       6.4448      2.00000
    357       7.8658      0.00000
    358       7.9263      0.00000
    359       7.9554      0.00000
    360       7.9898      0.00000
    361       8.0536      0.00000
    362       8.0819      0.00000
```

The mean potential at the atoms differs from the perfect cell's so that −0.078 eV is added to each, and the perfect cell's highest filled level, 5.835 eV, is taken away. The shares are from VASP's projections on the atoms.

| Band | Level (eV) | Filling | Atoms spanned | Largest shares |
|---|---|---|---|---|
| 355 | 0.31 | 1.00 | 8.9 | Pt62 19%, O28 18%, Pt64 16% |
| 356 | 0.53 | 1.00 | 5.2 | Pt63 36%, O49 23%, O26 5% |
| 357 | 1.95 | 0.00 | 42.4 | Pt53 7%, Pt63 5%, Pt65 4% |

VASP's potentials at the atoms were these, in eV.

```
       1 -73.5553       2 -73.5424       3 -73.5201       4 -73.5345       5 -73.0560
       6 -73.0855       7 -73.0316       8 -73.0787       9 -73.0732      10 -73.0360
      11 -73.0849      12 -72.9814      13 -73.6388      14 -73.4995      15 -73.4821
      16 -73.4371      17 -72.9781      18 -73.0712      19 -73.0411      20 -73.1447
      21 -73.1066      22 -73.0650      23 -72.8735      24 -72.8423      25 -73.4854
      26 -73.1548      27 -73.5415      28 -72.4361      29 -72.9857      30 -73.0635
      31 -73.1123      32 -73.0096      33 -72.9064      34 -73.0539      35 -73.0279
      36 -73.1258      37 -73.4791      38 -73.4400      39 -73.5918      40 -73.5508
      41 -73.0432      42 -73.0541      43 -73.1745      44 -72.4548      45 -73.0504
      46 -72.8694      47 -73.0846      48 -73.1950      49 -71.1383      50 -73.0261
      51 -73.0605      52 -73.0921      53 -73.0525      54 -73.0354      55 -73.0565
      56 -73.0333      57 -73.0637      58 -73.0578      59 -72.9940      60 -72.9143
      61 -73.0302      62 -72.8371      63 -73.1305      64 -72.8551      65 -72.9644
      66-102.7339      67-102.6572      68-102.6353      69-102.6380      70-102.3541
      71-102.6690      72-102.6705      73-102.5791      74-102.6603      75-102.5324
      76-102.6216      77-102.6859      78-102.6825      79-101.8380      80-102.4515
      81-102.7242
```

The point-charge model gives +0.289 eV for the images. Beyond 5.58 Å the 28 far atoms' potentials differ from the model's by −0.109 V, with a scatter of 0.107 V. So E_corr = 0.289 − (−2)(−0.109) = +0.071 eV.

E_defect − E_perfect = −2101.9518 − (−2110.6589) = 8.707 eV.

With the second sampling of k the same atoms gave this.

```
   1 F= -.21019546E+04 E0= -.21019546E+04  d E =-.187059E-31
```

There the difference is −2101.9546 − (−2110.6564) = 8.702 eV. The error bar is √(0.005² + 0.214² + 0.002²), which is rounded to 0.22 eV.

Against the pure elements, with E_F = 0, E_f = 8.707 + (0.071) − (−5.676) + (−2)(5.691) = 3.07 ± 0.22 eV. It becomes 3.07 − (−1.05) = 4.12 eV when fixed by the rival phases.

##### Its transition levels

Its lowest states cross where E_F = (1.88 − (1.12))/1 = 0.76 eV, from 0 to −1 and E_F = (3.07 − (1.88))/1 = 1.19 eV, from −1 to −2.

### Self-trapping

A carrier can trap itself in the perfect crystal, if the ions' relaxation pays for its confinement. To test that, it's added to the perfect supercell and started on one ion of the kind that makes up its band's edge, which needn't be the best site.

#### An added hole

VASP printed this energy after each step of the relaxation, in eV, and then these last iterations.

```
   1 F= -.21159060E+04 E0= -.21159052E+04  d E =-.159494E-02  mag=     0.9962
   1 F= -.21162554E+04 E0= -.21162547E+04  d E =-.211626E+04  mag=     0.9582
   2 F= -.21163947E+04 E0= -.21163940E+04  d E =-.211639E+04  mag=     0.9542
   3 F= -.21164831E+04 E0= -.21164824E+04  d E =-.211648E+04  mag=     0.9586
   4 F= -.21164947E+04 E0= -.21164940E+04  d E =-.211649E+04  mag=     0.9600
   5 F= -.21165037E+04 E0= -.21165030E+04  d E =-.211650E+04  mag=     0.9555
   6 F= -.21165051E+04 E0= -.21165044E+04  d E =-.211651E+04  mag=     0.9595
   7 F= -.21165064E+04 E0= -.21165057E+04  d E =-.211651E+04  mag=     0.9582
   8 F= -.21165065E+04 E0= -.21165058E+04  d E =-.211651E+04  mag=     0.9590
   9 F= -.21165071E+04 E0= -.21165065E+04  d E =-.211651E+04  mag=     0.9586
   1 F= -.21165071E+04 E0= -.21165064E+04  d E =-.139388E-02  mag=     0.9592

       N       E                     dE             d eps       ncg     rms          rms(c)
...
DAV:   2    -0.211651610420E+04    0.18957E-01   -0.16422E-01  1792   0.123E+00    0.122E+00
DAV:   3    -0.211650852817E+04    0.75760E-02   -0.18661E-02  1680   0.546E-01    0.843E-01
DAV:   4    -0.211650717310E+04    0.13551E-02   -0.32441E-02  2304   0.635E-01    0.339E-01
DAV:   5    -0.211650700574E+04    0.16736E-03   -0.81985E-03  2240   0.261E-01    0.457E-01
DAV:   6    -0.211650719745E+04   -0.19171E-03   -0.12988E-03  1344   0.116E-01    0.290E-01
DAV:   7    -0.211650705102E+04    0.14643E-03   -0.38968E-04   824   0.122E-01
   1 F= -.21165071E+04 E0= -.21165064E+04  d E =-.139388E-02  mag=     0.9592

  free  energy   TOTEN  =     -2116.50705102 eV
  energy  without entropy=    -2116.50565714  energy(sigma->0) =    -2116.50635408
```

It started from the perfect crystal's positions, with the bonds round one or two ions bent to hold the extra charge, slightly shaken. In 11 steps F fell by 0.60 eV, E0 ended at −2116.5064 eV, and the largest force ended at 0.050 eV/Å. The cell's moment is 0.96 μB. The relaxation and the second sampling of k took 42 min of wall time on 16 CPU cores.

Its atoms are O 1 to 48, Pt 49 to 64 and Po 65 to 80. None ended more than 0.02 Å from its place in the perfect crystal.

VASP's levels round the last filled one were these, in eV.

```
 spin component 1
 k-point     1 :       0.2300   -0.2300   -0.2500
  band No.  band energies     occupation
    347       5.5618      1.00000
    348       5.5625      1.00000
    349       5.5741      1.00000
    350       5.5748      1.00000
    351       5.6965      1.00000
    352       5.8006      0.97958
    353       7.7931      0.00000
    354       7.9106      0.00000
    355       7.9124      0.00000
    356       7.9307      0.00000
    357       7.9318      0.00000
    358       7.9324      0.00000
 spin component 2
 k-point     1 :       0.2300   -0.2300   -0.2500
  band No.  band energies     occupation
    346       5.5359      1.00000
    347       5.5874      1.00000
    348       5.5881      1.00000
    349       5.6047      1.00000
    350       5.6055      1.00000
    351       5.7118      1.00000
    352       5.8584      0.02042
    353       7.8023      0.00000
    354       7.9218      0.00000
    355       7.9236      0.00000
    356       7.9422      0.00000
    357       7.9431      0.00000
```

The mean potential at the atoms differs from the perfect cell's so that +0.034 eV is added to each, and the perfect cell's highest filled level, 5.835 eV, is taken away. The shares are from VASP's projections on the atoms.

| Spin | Band | Level (eV) | Filling | Atoms spanned | Largest shares |
|---|---|---|---|---|---|
| up | 352 | 0.00 | 0.98 | 46.8 | Pt50 3%, Pt51 3%, Pt57 3% |
| up | 353 | 1.99 | 0.00 | 48.7 | Pt49 3%, Pt52 3%, Pt56 3% |
| down | 351 | −0.09 | 1.00 | 36.3 | Pt49 4%, Pt64 4%, Pt61 4% |
| down | 352 | 0.06 | 0.02 | 46.6 | Pt49 3%, Pt50 3%, Pt51 3% |

The orbital that holds the hole, or part of it, spans 46.6 atoms and lies near the valence band's edge, so the hole has gone to the band. It didn't trap itself from this one start, though another start might find a trapped state.

#### An added electron

VASP printed this energy after each step of the relaxation, in eV, and then these last iterations.

```
   1 F= -.21022963E+04 E0= -.21022963E+04  d E =-.221220E-04  mag=     1.0017
   1 F= -.21024566E+04 E0= -.21024565E+04  d E =-.210246E+04  mag=     0.9966
   2 F= -.21027381E+04 E0= -.21027381E+04  d E =-.210274E+04  mag=     0.9974
   3 F= -.21027865E+04 E0= -.21027863E+04  d E =-.210279E+04  mag=     0.9896
   4 F= -.21028592E+04 E0= -.21028589E+04  d E =-.210286E+04  mag=     0.9842
   5 F= -.21028627E+04 E0= -.21028624E+04  d E =-.210286E+04  mag=     0.9835
   6 F= -.21028788E+04 E0= -.21028785E+04  d E =-.210288E+04  mag=     0.9840
   7 F= -.21028772E+04 E0= -.21028769E+04  d E =-.210288E+04  mag=     0.9842
   8 F= -.21028819E+04 E0= -.21028816E+04  d E =-.210288E+04  mag=     0.9834
   9 F= -.21028813E+04 E0= -.21028810E+04  d E =-.210288E+04  mag=     0.9837
  10 F= -.21028824E+04 E0= -.21028821E+04  d E =-.210288E+04  mag=     0.9837
   1 F= -.21028820E+04 E0= -.21028816E+04  d E =-.634535E-03  mag=     0.9836

       N       E                     dE             d eps       ncg     rms          rms(c)
DAV:   1    -0.210291040250E+04   -0.21029E+04   -0.21715E+00  1792   0.387E+00    0.173E+00
DAV:   2    -0.210289193853E+04    0.18464E-01   -0.16891E-01  1824   0.122E+00    0.126E+00
DAV:   3    -0.210288384788E+04    0.80907E-02   -0.18212E-02  1784   0.558E-01    0.877E-01
DAV:   4    -0.210288184400E+04    0.20039E-02   -0.32138E-02  2400   0.660E-01    0.310E-01
DAV:   5    -0.210288186265E+04   -0.18656E-04   -0.86414E-03  2240   0.278E-01    0.488E-01
DAV:   6    -0.210288196112E+04   -0.98465E-04   -0.14058E-03  1440   0.109E-01
   1 F= -.21028820E+04 E0= -.21028816E+04  d E =-.634535E-03  mag=     0.9836

  free  energy   TOTEN  =     -2102.88196112 eV
  energy  without entropy=    -2102.88132658  energy(sigma->0) =    -2102.88164385
```

It started from the perfect crystal's positions, with the bonds round one or two ions bent to hold the extra charge, slightly shaken. In 12 steps F fell by 0.59 eV, E0 ended at −2102.8816 eV, and the largest force ended at 0.046 eV/Å. The cell's moment is 0.98 μB. The relaxation and the second sampling of k took 42 min of wall time on 16 CPU cores.

Its atoms are O 1 to 48, Pt 49 to 64 and Po 65 to 80. None ended more than 0.04 Å from its place in the perfect crystal.

VASP's levels round the last filled one were these, in eV.

```
 spin component 1
 k-point     1 :       0.2300   -0.2300   -0.2500
  band No.  band energies     occupation
    348       5.5980      1.00000
    349       5.6132      1.00000
    350       5.6137      1.00000
    351       5.7168      1.00000
    352       5.8526      1.00000
    353       7.7410      0.99179
    354       7.8908      0.00000
    355       7.8928      0.00000
    356       7.9117      0.00000
    357       7.9135      0.00000
    358       7.9142      0.00000
    359       7.9157      0.00000
 spin component 2
 k-point     1 :       0.2300   -0.2300   -0.2500
  band No.  band energies     occupation
    347       5.6052      1.00000
    348       5.6059      1.00000
    349       5.6207      1.00000
    350       5.6211      1.00000
    351       5.7247      1.00000
    352       5.8620      1.00000
    353       7.8088      0.00821
    354       7.9212      0.00000
    355       7.9233      0.00000
    356       7.9429      0.00000
    357       7.9446      0.00000
    358       7.9525      0.00000
```

The mean potential at the atoms differs from the perfect cell's so that −0.023 eV is added to each, and the perfect cell's highest filled level, 5.835 eV, is taken away. The shares are from VASP's projections on the atoms.

| Spin | Band | Level (eV) | Filling | Atoms spanned | Largest shares |
|---|---|---|---|---|---|
| up | 353 | 1.88 | 0.99 | 47.6 | Pt49 3%, Pt52 3%, Pt56 3% |
| up | 354 | 2.03 | 0.00 | 51.8 | Pt51 4%, Pt59 4%, Pt55 3% |
| down | 352 | 0.00 | 1.00 | 46.2 | Pt50 3%, Pt59 3%, Pt55 3% |
| down | 353 | 1.95 | 0.01 | 47 | Pt49 3%, Pt52 3%, Pt56 3% |

The orbital that holds the electron, or part of it, spans 47.6 atoms and lies near the conduction band's edge, so the electron has gone to the band. It didn't trap itself from this one start, though another start might find a trapped state.

### All the formation energies

| Defect | Charge | fixed by the rival phases (eV) | Error bar (eV) |
|---|---|---|---|
| Po vacancy | −1 | 4.38 | 0.10 |
| Po vacancy | −2 | 4.96 | 0.25 |
| Po interstitial | +2 | 2.88 | 0.12 |
| Po interstitial | +1 | 4.35 | 0.06 |
| Po interstitial | 0 | 5.96 | 0.01 |
| Po-on-Pt antisite | 0 | 2.69 | 0.01 |
| Po-on-Pt antisite | −2 | 5.95 | 0.12 |
| Pt vacancy | −1 | 2.27 | 0.13 |
| Pt vacancy | −2 | 2.59 | 0.16 |
| Pt interstitial | +2 | 1.81 | 0.14 |
| Pt-on-Po antisite | 0 | 1.60 | 0.01 |
| O vacancy | 0 | 1.78 | 0.03 |
| O interstitial | 0 | 2.17 | 0.01 |
| O interstitial | −1 | 2.93 | 0.06 |
| O interstitial | −2 | 4.12 | 0.22 |

These are for a Fermi level at the valence band's top, and each grows by its charge times the Fermi level.

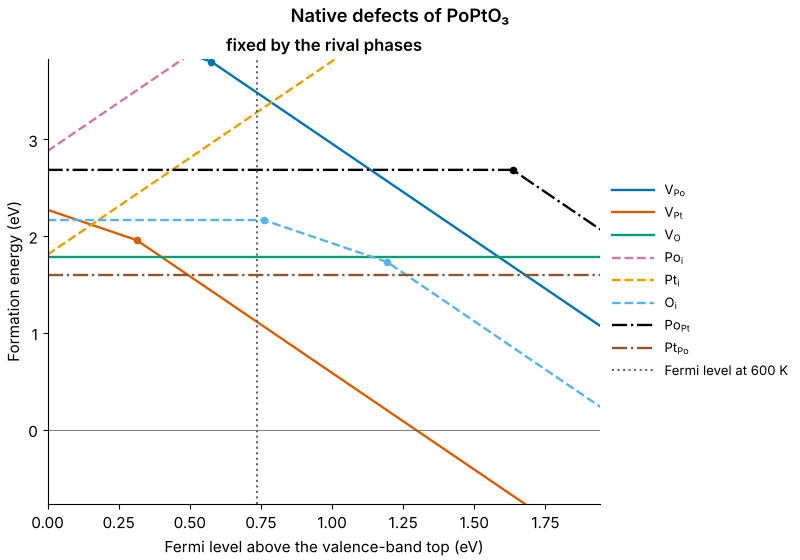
Each defect's formation energy against the Fermi level, in the lowest of the charge states that gave an energy, at the chemical potentials that the neighbouring phases fix. A line's slope is the charge, and a dot is a transition level. Vacancies (V) are solid, interstitials (i) dashed and antisites dash-dotted. The dotted line is the Fermi level at which the undoped crystal is neutral at 600 K. Lines above 3.8 eV or below −0.8 eV are cut off.

| Defect | Transition levels (eV above the valence band's top) |
|---|---|
| Po vacancy | (−1/−2) at 0.58 ± 0.27 |
| Po interstitial | (+2/+1) at 1.47 ± 0.13; (+1/0) at 1.62 ± 0.06 |
| Po-on-Pt antisite | (0/−2) at 1.63 ± 0.06 |
| Pt vacancy | (−1/−2) at 0.31 ± 0.20 |
| Pt interstitial | +2 throughout, of the charges tried |
| Pt-on-Po antisite | 0 throughout, of the charges tried |
| O vacancy | 0 throughout, of the charges tried |
| O interstitial | (0/−1) at 0.76 ± 0.06; (−1/−2) at 1.19 ± 0.22 |

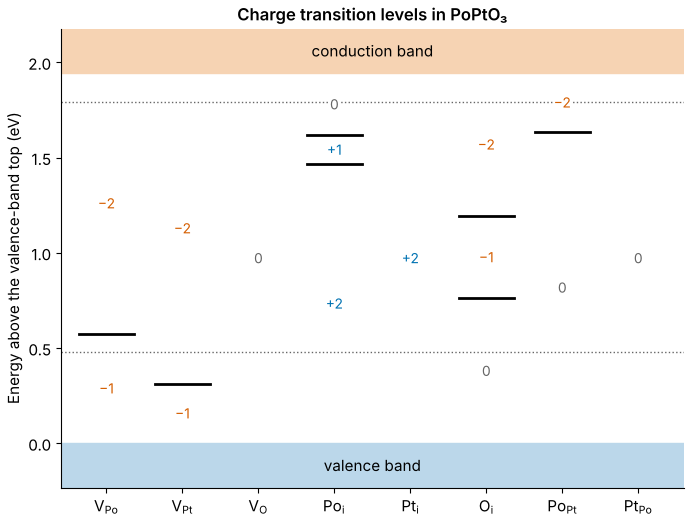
Each defect's transition levels in the gap, as black bars, with the charge that it takes for a Fermi level between them. Only some charges were tried, so a level can be missing, most of all for a dear defect. A defect without a bar keeps one of those charges across the gap, and a range too narrow for a label has none. The band edges are HSE06's, and the dotted lines are those of r²SCAN+rVV10.

### Disorder that keeps the composition

A set of defects that changes neither the composition nor the charge has an energy that depends on no chemical potential or band edge. Its members are far apart, and take the cheapest of their calculated charges that cancel, one for each kind. Where a charge gave no energy, that can force unlikely ones, and the sum is only an upper bound. In its error bar their changes with k add with their signs.

| Set | Defects | Their E_f against the pure elements (eV) | Sum (eV) | For each defect (eV) |
|---|---|---|---|---|
| O Frenkel pair | O vacancy at 0, O interstitial at 0 | (2.83) + (1.12) | 3.95 ± 0.04 | 1.98 |
| Po–Pt exchange | Po-on-Pt antisite at 0, Pt-on-Po antisite at 0 | (1.24) + (3.04) | 4.29 ± 0.01 | 2.14 |
| Pt Frenkel pair | Pt vacancy at −2, Pt interstitial at +2 | (2.54) + (1.85) | 4.40 ± 0.21 | 2.20 |
| Po Frenkel pair | Po vacancy at −2, Po interstitial at +2 | (6.36) + (1.48) | 7.84 ± 0.28 | 3.92 |

### A larger supercell

The error bars leave out the supercell's size, so the leading defects were relaxed again in 200 atoms, a cell with edges of 14.90, 14.90 and 15.15 Å. Only the directions in which it grew are tested. Each started from the smaller cell's displacements, with the k-point (0.230, −0.230, −0.250).

The perfect supercell's runs took 5 min of wall time on 60 CPU cores. VASP's last iterations for it, and its energy in eV, were these.

```
       N       E                     dE             d eps       ncg     rms          rms(c)
...
DAV:   3    -0.527612980275E+04    0.96699E-01   -0.21309E+00  2595   0.183E+00    0.805E+00
DAV:   4    -0.527612508011E+04    0.47226E-02   -0.19307E-01  2220   0.725E-01    0.616E+00
DAV:   5    -0.527611729129E+04    0.77888E-02   -0.15881E-01  2430   0.591E-01    0.235E+00
DAV:   6    -0.527611688326E+04    0.40803E-03   -0.25401E-02  2760   0.288E-01    0.103E+00
DAV:   7    -0.527611661072E+04    0.27255E-03   -0.58255E-03  1965   0.120E-01    0.168E-01
DAV:   8    -0.527611637035E+04    0.24037E-03   -0.34767E-03  1845   0.872E-02
   1 F= -.52761164E+04 E0= -.52761164E+04  d E =-.135587E-28

  free  energy   TOTEN  =     -5276.11637035 eV
  energy  without entropy=    -5276.11637035  energy(sigma->0) =    -5276.11637035
```

It printed this electrostatic potential at each atom, as an electron's energy in eV. Its atoms are O 1 to 120, Pt 121 to 160 and Po 161 to 200.

```
       1 -73.5710       2 -73.5591       3 -73.5670       4 -73.5578       5 -73.1037
       6 -73.0993       7 -73.1034       8 -73.1009       9 -73.1035      10 -73.0985
      11 -73.1024      12 -73.1028      13 -73.5695      14 -73.5586      15 -73.5700
      16 -73.5600      17 -73.1040      18 -73.0999      19 -73.1017      20 -73.1005
      21 -73.1034      22 -73.1010      23 -73.1041      24 -73.1014      25 -73.5665
      26 -73.5572      27 -73.5694      28 -73.5585      29 -73.1059      30 -73.0998
      31 -73.1024      32 -73.1000      33 -73.1031      34 -73.0990      35 -73.1042
      36 -73.1025      37 -73.5671      38 -73.5610      39 -73.5723      40 -73.5607
      41 -73.1051      42 -73.1003      43 -73.1030      44 -73.1010      45 -73.1020
      46 -73.0977      47 -73.1039      48 -73.1016      49 -73.5695      50 -73.5612
      51 -73.5672      52 -73.5595      53 -73.1045      54 -73.1022      55 -73.1035
      56 -73.0994      57 -73.1038      58 -73.1004      59 -73.1012      60 -73.1009
      61 -73.5706      62 -73.5611      63 -73.5690      64 -73.5570      65 -73.1055
      66 -73.1010      67 -73.1025      68 -73.1008      69 -73.1018      70 -73.0982
      71 -73.1034      72 -73.1025      73 -73.5700      74 -73.5564      75 -73.5669
      76 -73.5574      77 -73.1038      78 -73.1013      79 -73.1022      80 -73.1016
      81 -73.1041      82 -73.0996      83 -73.1038      84 -73.1011      85 -73.5681
      86 -73.5579      87 -73.5697      88 -73.5587      89 -73.1032      90 -73.1006
      91 -73.1037      92 -73.1003      93 -73.1041      94 -73.0984      95 -73.1025
      96 -73.1008      97 -73.5703      98 -73.5575      99 -73.5682     100 -73.5623
     101 -73.1043     102 -73.1016     103 -73.1026     104 -73.0997     105 -73.1028
     106 -73.0991     107 -73.1024     108 -73.1027     109 -73.5708     110 -73.5601
     111 -73.5685     112 -73.5611     113 -73.1035     114 -73.1011     115 -73.1023
     116 -73.1003     117 -73.1033     118 -73.0982     119 -73.1028     120 -73.1029
     121 -73.0502     122 -73.0546     123 -73.0470     124 -73.0561     125 -73.0503
     126 -73.0548     127 -73.0469     128 -73.0560     129 -73.0503     130 -73.0547
     131 -73.0470     132 -73.0561     133 -73.0502     134 -73.0547     135 -73.0470
     136 -73.0561     137 -73.0505     138 -73.0547     139 -73.0468     140 -73.0561
     141 -73.0502     142 -73.0547     143 -73.0469     144 -73.0562     145 -73.0501
     146 -73.0546     147 -73.0467     148 -73.0562     149 -73.0503     150 -73.0548
     151 -73.0469     152 -73.0562     153 -73.0502     154 -73.0546     155 -73.0468
     156 -73.0562     157 -73.0503     158 -73.0546     159 -73.0469     160 -73.0560
     161-102.6395     162-102.6393     163-102.6373     164-102.6374     165-102.6394
     166-102.6397     167-102.6375     168-102.6373     169-102.6400     170-102.6391
     171-102.6369     172-102.6375     173-102.6394     174-102.6392     175-102.6371
     176-102.6376     177-102.6395     178-102.6392     179-102.6372     180-102.6377
     181-102.6391     182-102.6399     183-102.6373     184-102.6378     185-102.6393
     186-102.6396     187-102.6374     188-102.6375     189-102.6390     190-102.6391
     191-102.6371     192-102.6376     193-102.6392     194-102.6397     195-102.6373
     196-102.6377     197-102.6392     198-102.6395     199-102.6372     200-102.6374
```

#### The Pt vacancy at −2

VASP's energies, step by step, were these.

```
   1 F= -.52109850E+04 E0= -.52109850E+04  d E =-.432599E-13  mag=     0.0005
   1 F= -.52109587E+04 E0= -.52109587E+04  d E =-.521096E+04  mag=    -0.0000
   2 F= -.52111466E+04 E0= -.52111466E+04  d E =-.521115E+04  mag=    -0.0000
   3 F= -.52111615E+04 E0= -.52111615E+04  d E =-.521116E+04  mag=     0.0000
   4 F= -.52111879E+04 E0= -.52111879E+04  d E =-.521119E+04  mag=     0.0000
   5 F= -.52111882E+04 E0= -.52111882E+04  d E =-.521119E+04  mag=     0.0000
   6 F= -.52111944E+04 E0= -.52111944E+04  d E =-.521119E+04  mag=    -0.0000
   7 F= -.52111934E+04 E0= -.52111934E+04  d E =-.521119E+04  mag=    -0.0000
   8 F= -.52111956E+04 E0= -.52111956E+04  d E =-.521120E+04  mag=    -0.0000
   1 F= -.52111953E+04 E0= -.52111953E+04  d E =-.247627E-37  mag=    -0.0000

  free  energy   TOTEN  =     -5211.19530302 eV
  energy  without entropy=    -5211.19530302  energy(sigma->0) =    -5211.19530302
```

Its potentials at the atoms were these. Its atoms are O 1 to 120, Pt 121 to 159 and Po 160 to 199.

```
       1 -73.6788       2 -73.6657       3 -73.6387       4 -73.6840       5 -73.2131
       6 -73.0727       7 -73.2005       8 -73.1753       9 -73.1739      10 -73.2322
      11 -73.1588      12 -73.2044      13 -73.6471      14 -73.6837      15 -73.6455
      16 -73.6856      17 -73.1807      18 -73.2334      19 -72.8387      20 -73.0672
      21 -73.1814      22 -73.2268      23 -73.1919      24 -73.0663      25 -73.6879
      26 -73.6600      27 -73.6830      28 -73.5886      29 -73.1884      30 -73.2380
      31 -73.2146      32 -73.2243      33 -73.2315      34 -73.2035      35 -73.2679
      36 -73.1412      37 -73.6392      38 -73.6863      39 -73.6791      40 -73.6645
      41 -73.1753      42 -73.2287      43 -73.2015      44 -73.2043      45 -73.2164
      46 -73.1961      47 -73.2014      48 -73.1756      49 -73.6834      50 -73.6605
      51 -73.6843      52 -73.6597      53 -73.2001      54 -73.1939      55 -73.2257
      56 -73.2421      57 -73.1991      58 -73.1387      59 -73.0226      60 -73.2428
      61 -73.6846      62 -73.6664      63 -73.6207      64 -73.7136      65 -73.2285
      66 -73.1358      67 -73.0210      68 -73.2120      69 -73.1468      70 -73.1917
      71 -73.2258      72 -72.3684      73 -73.6857      74 -73.5897      75 -73.6880
      76 -73.6602      77 -73.2340      78 -73.1955      79 -73.2011      80 -73.1412
      81 -73.1904      82 -73.2272      83 -73.2009      84 -73.2244      85 -73.6451
      86 -72.3195      87 -73.6648      88 -73.7034      89 -73.2182      90 -73.2042
      91 -73.2687      92 -73.2356      93 -73.2274      94 -73.2386      95 -73.2151
      96 -73.1716      97 -73.6681      98 -73.7015      99 -73.6451     100 -72.3181
     101 -73.2270     102 -73.2241     103 -73.1927     104 -73.1719     105 -73.2197
     106 -73.2342     107 -72.8384     108 -73.2330     109 -73.6199     110 -73.7184
     111 -73.6847     112 -73.6669     113 -73.1468     114 -73.2346     115 -73.1600
     116 -72.3659     117 -73.2274     118 -73.0739     119 -73.2009     120 -73.2135
     121 -73.1586     122 -73.0403     123 -73.1929     124 -73.1743     125 -73.1542
     126 -73.1029     127 -73.2075     128 -73.1668     129 -73.1863     130 -73.2107
     131 -73.1931     132 -73.1754     133 -73.1405     134 -73.1759     135 -73.1775
     136 -73.1752     137 -73.1399     138 -73.1440     139 -72.9645     140 -73.1682
     141 -73.1858     142 -73.1437     143 -73.1768     144 -73.0724     145 -73.1542
     146 -73.1762     147 -73.1041     148 -73.1766     149 -73.2033     150 -73.2110
     151 -73.2076     152 -73.1909     153 -73.1590     154 -73.1036     155 -73.1048
     156 -73.1916     157 -73.0411     158 -72.9645     159 -73.0723     160-102.7811
     161-102.7416     162-102.7612     163-102.7311     164-102.7533     165-102.7530
     166-102.6930     167-102.6928     168-102.7160     169-102.7934     170-102.7723
     171-102.7746     172-102.7426     173-102.7806     174-102.7314     175-102.7628
     176-102.7615     177-102.7619     178-102.7817     179-102.7833     180-102.3125
     181-102.7582     182-102.7706     183-102.5252     184-102.7950     185-102.7166
     186-102.7752     187-102.7724     188-102.7670     189-102.8090     190-102.7872
     191-102.7921     192-102.8080     193-102.7678     194-102.7922     195-102.7863
     196-102.7584     197-102.3124     198-102.5254     199-102.7717
```

The difference from the perfect cell is −5211.1953 − (−5276.1164) = 64.921 eV, and E_corr = 0.220 − (−2)(0.085) = +0.389 eV. So the formation energy changes by (65.311) − (65.272) = +0.04 eV. The relaxation took 99 min of wall time on 60 CPU cores.

#### The Pt vacancy at −1

VASP's energies, step by step, were these.

```
   1 F= -.52166755E+04 E0= -.52166718E+04  d E =-.733405E-02  mag=    -1.0000
   1 F= -.52166302E+04 E0= -.52166270E+04  d E =-.521663E+04  mag=    -0.9965
   2 F= -.52169065E+04 E0= -.52169036E+04  d E =-.521691E+04  mag=    -0.9968
   3 F= -.52169317E+04 E0= -.52169290E+04  d E =-.521693E+04  mag=    -0.9922
   4 F= -.52169675E+04 E0= -.52169650E+04  d E =-.521697E+04  mag=    -0.9844
   5 F= -.52169706E+04 E0= -.52169682E+04  d E =-.521697E+04  mag=    -0.9780
   6 F= -.52169749E+04 E0= -.52169725E+04  d E =-.521697E+04  mag=    -0.9767
   7 F= -.52169749E+04 E0= -.52169724E+04  d E =-.521697E+04  mag=    -0.9768
   8 F= -.52169771E+04 E0= -.52169746E+04  d E =-.521698E+04  mag=    -0.9677
   1 F= -.52169769E+04 E0= -.52169744E+04  d E =-.490604E-02  mag=    -0.9549

  free  energy   TOTEN  =     -5216.97685534 eV
  energy  without entropy=    -5216.97194929  energy(sigma->0) =    -5216.97440231
```

Its potentials at the atoms were these. Its atoms are O 1 to 120, Pt 121 to 159 and Po 160 to 199.

```
       1 -73.6696       2 -73.6715       3 -73.6380       4 -73.6838       5 -73.2142
       6 -73.1097       7 -73.2089       8 -73.1794       9 -73.1882      10 -73.2262
      11 -73.1675      12 -73.2106      13 -73.6687      14 -73.7046      15 -73.6767
      16 -73.6953      17 -73.1957      18 -73.2442      19 -72.9029      20 -73.0817
      21 -73.2010      22 -73.2199      23 -73.1943      24 -73.0948      25 -73.7011
      26 -73.6664      27 -73.6849      28 -73.6550      29 -73.2023      30 -73.2356
      31 -73.2028      32 -73.2187      33 -73.2298      34 -73.1929      35 -73.2543
      36 -73.1448      37 -73.6338      38 -73.6807      39 -73.6704      40 -73.6712
      41 -73.1829      42 -73.2274      43 -73.2048      44 -73.2052      45 -73.2133
      46 -73.2146      47 -73.2098      48 -73.1791      49 -73.6758      50 -73.6555
      51 -73.6752      52 -73.6573      53 -73.2097      54 -73.2063      55 -73.2189
      56 -73.2442      57 -73.2072      58 -73.1746      59 -73.0174      60 -73.2399
      61 -73.6759      62 -73.6600      63 -73.6361      64 -73.7058      65 -73.2183
      66 -73.1710      67 -73.0163      68 -73.2057      69 -73.1538      70 -73.2071
      71 -73.2201      72 -72.4247      73 -73.6821      74 -73.6378      75 -73.6935
      76 -73.6615      77 -73.2257      78 -73.2126      79 -73.2069      80 -73.1464
      81 -73.2011      82 -73.2286      83 -73.2059      84 -73.2159      85 -73.6657
      86 -72.7018      87 -73.6941      88 -73.6911      89 -73.2096      90 -73.1941
      91 -73.2554      92 -73.2270      93 -73.2530      94 -73.2344      95 -73.2029
      96 -73.1939      97 -73.7007      98 -73.6908      99 -73.6628     100 -72.6073
     101 -73.2519     102 -73.2207     103 -73.1974     104 -73.1972     105 -73.2105
     106 -73.2399     107 -72.8919     108 -73.2252     109 -73.6314     110 -73.7058
     111 -73.6732     112 -73.6606     113 -73.1535     114 -73.2280     115 -73.1721
     116 -72.4095     117 -73.2167     118 -73.0944     119 -73.2039     120 -73.2084
     121 -73.1705     122 -73.0515     123 -73.1814     124 -73.1759     125 -73.1554
     126 -73.1647     127 -73.1964     128 -73.1768     129 -73.1856     130 -73.2013
     131 -73.1804     132 -73.1718     133 -73.2121     134 -73.1800     135 -73.1939
     136 -73.1749     137 -73.2357     138 -73.1497     139 -73.3174     140 -73.1761
     141 -73.1845     142 -73.1477     143 -73.1972     144 -73.0911     145 -73.1566
     146 -73.1799     147 -73.1148     148 -73.1709     149 -73.1895     150 -73.1998
     151 -73.1951     152 -73.1887     153 -73.1707     154 -73.1527     155 -73.1140
     156 -73.1901     157 -73.0485     158 -73.2364     159 -73.0872     160-102.7790
     161-102.7340     162-102.7525     163-102.7262     164-102.7455     165-102.7447
     166-102.6987     167-102.7078     168-102.7073     169-102.7721     170-102.7769
     171-102.7602     172-102.7343     173-102.7763     174-102.7212     175-102.7527
     176-102.7699     177-102.7751     178-102.7754     179-102.7736     180-102.4201
     181-102.7530     182-102.7557     183-102.5491     184-102.7725     185-102.7080
     186-102.7584     187-102.7748     188-102.7605     189-102.7876     190-102.7700
     191-102.7993     192-102.7873     193-102.7593     194-102.8009     195-102.7700
     196-102.7528     197-102.3912     198-102.5436     199-102.7558
```

The difference from the perfect cell is −5216.9744 − (−5276.1164) = 59.142 eV, and E_corr = 0.055 − (−1)(0.101) = +0.156 eV. So the formation energy changes by (59.298) − (59.268) = +0.03 eV. The relaxation took 90 min of wall time on 60 CPU cores.

#### The Pt-on-Po antisite at 0

VASP's energies, step by step, were these.

```
   1 F= -.52652096E+04 E0= -.52652096E+04  d E =-.321018E-38
   1 F= -.52651719E+04 E0= -.52651719E+04  d E =-.526517E+04
   2 F= -.52653459E+04 E0= -.52653459E+04  d E =-.526535E+04
   3 F= -.52653256E+04 E0= -.52653256E+04  d E =-.526533E+04
   4 F= -.52653635E+04 E0= -.52653635E+04  d E =-.526536E+04
   5 F= -.52653622E+04 E0= -.52653622E+04  d E =-.526536E+04
   6 F= -.52653659E+04 E0= -.52653659E+04  d E =-.526537E+04
   7 F= -.52653661E+04 E0= -.52653661E+04  d E =-.526537E+04
   8 F= -.52653667E+04 E0= -.52653667E+04  d E =-.526537E+04
   1 F= -.52653667E+04 E0= -.52653667E+04  d E =-.219661E-19

  free  energy   TOTEN  =     -5265.36670183 eV
  energy  without entropy=    -5265.36670183  energy(sigma->0) =    -5265.36670183
```

The difference from the perfect cell is −5265.3667 − (−5276.1164) = 10.750 eV. So the formation energy changes by (10.750) − (10.723) = +0.03 eV. The relaxation took 37 min of wall time on 60 CPU cores.

The tables and diagrams keep the smaller cell's energies, so that all the defects are treated alike.

### Equilibrium

A charge state's concentration is its sites per cm³ times exp(−E_f/kT), held below the number of sites, which a defect's charges share, and the Fermi level is where all charges cancel. Different defects don't compete for a site. Only the chosen site and its equivalents are counted. The entropy of vibrations and of spins is left out, as are clusters of defects. Free carriers follow Boltzmann's statistics in one parabolic valley, whose mass comes from the curvatures along x, y and z at the band's very edge. Those are taken from the calculation that relaxed the crystal. In a band this undercounts the states, and so the carriers, if there are several valleys, other bands near the edge, or a heavy direction between the axes. For holes the inverse masses along x, y and z are 1.669, 2.005 and 4.808, so the mass is (1² × 0.60 × 0.50 × 0.21)^(1/3) = 0.40, where the first factor is the edge's degeneracy. For electrons the inverse masses along x, y and z are 1.315, 2.394 and 1.076, so the mass is (2² × 0.76 × 0.42 × 0.93)^(1/3) = 1.06, where the first factor is the edge's degeneracy. A band then offers 2(2πmkT/h²)^(3/2) states, which at 600 K is 1.8×10¹⁹ cm⁻³ for holes and 7.7×10¹⁹ cm⁻³ for electrons. The temperatures are chosen to show the trend, and aren't a recipe for growth. The crystal may not survive the higher ones.

#### fixed by the rival phases

|  | 450 K | 600 K | 750 K | 900 K | E_f at 600 K (eV) |
|---|---|---|---|---|---|
| Fermi level (eV) | 0.76 | 0.74 | 0.71 | 0.69 |  |
| Pt vacancy at −2 (cm⁻³) | 1.7×10¹⁰ | 5.9×10¹² | 2.1×10¹⁴ | 2.3×10¹⁵ | 1.12 |
| Pt vacancy at −1 (cm⁻³) | 1.7×10⁵ | 1.7×10⁹ | 4.4×10¹¹ | 1.8×10¹³ | 1.54 |
| Pt-on-Po antisite at 0 (cm⁻³) | 1.7×10⁴ | 5.1×10⁸ | 2.5×10¹¹ | 1.5×10¹³ | 1.60 |
| O vacancy at 0 (cm⁻³) | 2.9×10² | 2.9×10⁷ | 2.9×10¹⁰ | 2.9×10¹² | 1.78 |
| O interstitial at 0 (cm⁻³) | under 1 | 1.8×10⁴ | 7.7×10⁷ | 2.0×10¹⁰ | 2.17 |
| O interstitial at −1 (cm⁻³) | under 1 | 1.1×10⁴ | 3.6×10⁷ | 8.0×10⁹ | 2.19 |
| O interstitial at −2 (cm⁻³) | under 1 | 1.5×10⁰ | 2.0×10⁴ | 1.2×10⁷ | 2.65 |
| Po-on-Pt antisite at 0 (cm⁻³) | under 1 | under 1 | 1.2×10⁴ | 1.3×10⁷ | 2.69 |
| Free holes (cm⁻³) | 3.4×10¹⁰ | 1.2×10¹³ | 4.2×10¹⁴ | 4.6×10¹⁵ |  |
| Free electrons (cm⁻³) | 2.9×10⁶ | 5.5×10⁹ | 5.6×10¹¹ | 1.3×10¹³ |  |
| Fermi level after cooling to 300 K (eV) | 0.49 | 0.34 | 0.26 | 0.20 |  |
| Free holes after cooling (cm⁻³) | 3.4×10¹⁰ | 1.0×10¹³ | 2.3×10¹⁴ | 2.3×10¹⁵ |  |
| Free electrons after cooling (cm⁻³) | under 1 | under 1 | under 1 | under 1 |  |

For example, the Pt vacancy at −2 has 1.4×10²² sites per cm³, and at 600 K it costs 1.116 eV, where kT is 0.0517 eV. That gives 5.9×10¹² cm⁻³.

The neutrality was solved again 300 times, with each formation energy drawn independently from its error bar. The middle 68% of those put the Fermi level at 600 K at 0.69 to 0.79 eV and the Pt vacancy at −2 at 1.9×10¹² to 1.5×10¹³ cm⁻³, and after cooling gave 2.2×10¹² to 2.8×10¹³ free holes and under 1 free electrons per cm³.

In cooling, each kind of defect keeps the number that it had when hot, and only its charge changes.

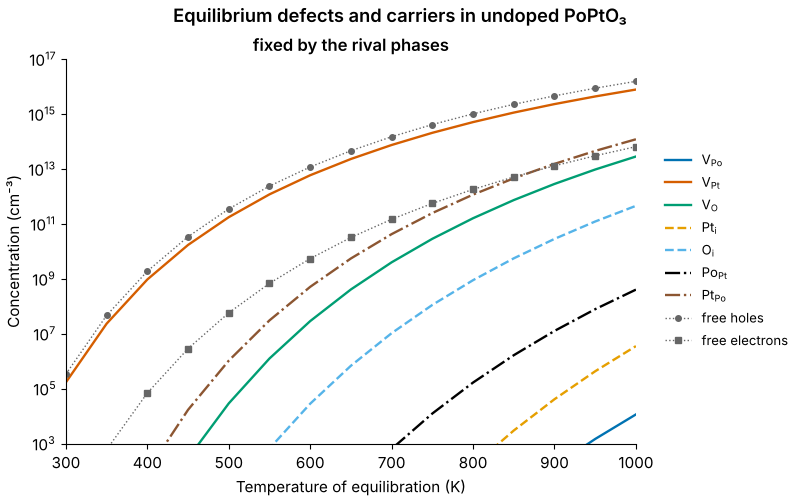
The concentrations of defects, summed over their charge states, and of carriers, if the crystal reaches equilibrium at each temperature. The formation energies and chemical potentials are those at 0 K. Two defects that compensate each other have nearly the same curve, so one can hide the other. What stays below the axis is left out.

#### With the masses of the whole bands

The calculation of the carriers' transport fitted the whole of its own r²SCAN bands, and gave density-of-states masses at 300 K of 0.42 for holes and 1.27 for electrons. Such masses change with the temperature, but held at those values they make 2(2πmkT/h²)^(3/2) at 600 K 1.9×10¹⁹ and 1.0×10²⁰ cm⁻³. Solving the neutrality again with them shows how much the masses matter.

| Condition | Fermi level at 600 K (eV) | Free holes (cm⁻³) | Free electrons (cm⁻³) | Holes after cooling (cm⁻³) | Electrons after cooling (cm⁻³) |
|---|---|---|---|---|---|
| fixed by the rival phases | 0.74 | 1.3×10¹³ | 7.4×10⁹ | 1.1×10¹³ | under 1 |

Everything else here keeps the masses at the edges.

### Limits on doping

Doping moves the Fermi level towards a band, which makes the defects of opposite sign cheaper, and it stops where one of them costs nothing. Each limit is taken at the point of the chemical potentials' region that favours it most, which a linear programme finds, and which can lie between corners. For p-type doping that is Δμ = −1.40 eV for Po, 0.04 eV for Pt and −1.05 eV for O. For n-type doping that is Δμ = −1.40 eV for Po, 0.04 eV for Pt and −1.05 eV for O. No native donor forbids p-type doping under the best conditions: the first, the Pt interstitial at +2, would cost nothing only with the Fermi level 0.90 eV inside the band. Even under the best conditions for n-type doping, the Pt vacancy at −2 costs nothing once the Fermi level rises to 1.29 eV, which is 0.65 eV short of the conduction band. This says nothing of whether a suitable dopant exists.

### Limits

The supercell has 80 atoms. In 200 atoms the energy changed by +0.04 eV for the Pt vacancy at −2, +0.03 eV for the Pt vacancy at −1 and +0.03 eV for the Pt-on-Po antisite at 0. Each kind was calculated on one site, from one start for each charge. Clusters and impurities are left out, so the commonest defect is only that among defects of single atoms. In 1 of the states that count the energy had nearly stopped falling, but a force of over 0.1 eV/Å was left. The error bars cover the k-points, the charge correction and the unfinished relaxation, and leave out the cell's size, the functional and any lower minimum that no start found. The two functionals put the valence and conduction edges 0.48 and 0.15 eV apart. A level's distance from an edge depends on the functional by at least that much, and by more for any that gives a wider gap than HSE06. A level outside the semilocal gap is in the gap only by that shift, and may really be shallow. Charges beyond those listed weren't tried. Semilocal DFT tends to bind holes too weakly.

